# Simulated properties of K2NaCa6Ta6Tl2CuO24, polymorph F1

The nominal charges in K2NaCa6Ta6Tl2CuO24 are K +1, Na +1, Ca +2, Ta +5, Tl +1, Cu +1 and O -2. A structure search gave the polymorphs and their orderings their names. “The learned potential” is the interatomic potential of that search. Our DFT code, like VASP, is a plane-wave DFT code. These logs supplement a report on the compound, whose other calculations supply the inputs that aren't derived here.

F1-1, one ordering of polymorph F1, as relaxed in r²SCAN+rVV10 with no U, in fractional coordinates:
Cm; a 11.018, b 16.248, c 8.133, α 90.0, β 114.1, γ 90.0
K 2a 0.539 0.000 0.858
K 2a 0.951 0.000 0.064
Na 2a 0.392 0.000 0.127
Ca 4b 0.739 0.175 0.222
Ca 4b 0.409 0.180 0.551
Ca 4b 0.575 0.679 0.886
Ta 4b 0.742 0.815 0.722
Ta 4b 0.571 0.688 0.383
Ta 4b 0.406 0.814 0.051
Tl 2a 0.696 0.000 0.514
Tl 2a 0.018 0.000 0.582
Cu 2a 0.223 0.000 0.450
O 4b 0.440 0.606 0.325
O 4b 0.568 0.721 0.150
O 4b 0.582 0.721 0.622
O 4b 0.216 0.109 0.446
O 4b 0.733 0.779 0.484
O 4b 0.747 0.782 0.956
O 4b 0.540 0.894 0.113
O 4b 0.602 0.107 0.655
O 4b 0.878 0.107 0.782
O 4b 0.398 0.779 0.815
O 4b 0.416 0.775 0.290
O 4b 0.269 0.111 0.000
K has 4 O at 2.68–2.77 Å; Na has 4 O at 2.24–2.41 Å; Ca has 6 O at 2.24–2.43 Å; Ta has 6 O at 1.85–2.23 Å; Tl has 2 or 4 O at 2.52–2.87 Å; Cu has 2 O at 1.78 Å.
By those neighbours, no two K share an anion; no two Na share an anion; the Ca polyhedra share edges with one another and form chains; the Ta polyhedra share edges with one another and form chains; no two Tl share an anion; no two Cu share an anion. All the bonds between cations and anions together form a three-dimensional network.

F1-19, an ordering of polymorph F1, as relaxed in r²SCAN+rVV10 with no U, in fractional coordinates:
Cm; a 11.016, b 16.231, c 8.138, α 90.0, β 114.2, γ 90.0
K 2a 0.065 0.000 0.931
K 2a 0.989 0.000 0.401
Na 2a 0.282 0.000 0.371
Ca 4b 0.259 0.176 0.785
Ca 4b 0.588 0.178 0.452
Ca 4b 0.423 0.680 0.117
Ta 4b 0.255 0.815 0.285
Ta 4b 0.429 0.688 0.621
Ta 4b 0.592 0.814 0.955
Tl 2a 0.532 0.000 0.154
Tl 2a 0.611 0.000 0.771
Cu 2a 0.773 0.000 0.561
O 4b 0.561 0.608 0.679
O 4b 0.433 0.722 0.856
O 4b 0.416 0.720 0.382
O 4b 0.786 0.110 0.561
O 4b 0.265 0.779 0.522
O 4b 0.247 0.780 0.048
O 4b 0.456 0.894 0.898
O 4b 0.393 0.109 0.342
O 4b 0.119 0.105 0.231
O 4b 0.598 0.780 0.189
O 4b 0.582 0.779 0.716
O 4b 0.729 0.107 0.012
K has 4 O at 2.69–2.92 Å; Na has 4 O at 2.21–2.40 Å; Ca has 6 O at 2.26–2.45 Å; Ta has 6 O at 1.86–2.23 Å; Tl has 2 or 4 O at 2.54–2.90 Å; Cu has 2 O at 1.78 Å.
By those neighbours, the K polyhedra share edges with one another and form chains; no two Na share an anion; the Ca polyhedra share edges with one another and form chains; the Ta polyhedra share edges with one another and form chains; the Tl polyhedra share edges with one another and form isolated groups; no two Cu share an anion. All the bonds between cations and anions together form a three-dimensional network.

A calculation below may use another cell or other axes, or relax the structure again.

## Charges and bonding of K2NaCa6Ta6Tl2CuO24 in polymorph F1

Values are weighted means over 2 orderings of this polymorph, ordering F1-1 (Cm) (80%) and ordering F1-19 (Cm) (19%), which together stand for 99% of its weight at 300 K. Each one's share includes the orderings that it stands for, which have no DFT of their own.

Bader's analysis divides space at the surfaces across which the electron density has no gradient, so that each nucleus has a basin. The basins were found in the density of all electrons, rebuilt from the projector-augmented waves, with the weights of Yu and Trinkle in critic2. The smooth valence density was then added up in them, since a grid can't resolve the cusps at the nuclei.

### Ordering F1-1 (Cm)

The cell has 42 atoms, and these vectors in Å, which fix the axes x, y and z and all fractional coordinates: a₁ = (-3.3244, 0.0000, 7.4227); a₂ = (5.5089, -8.1239, 0.0070); a₃ = (5.5089, 8.1239, 0.0070). The density is that of r²SCAN+rVV10 in VASP at 600 eV, on a 3×2×2 mesh of k-points, and is tabulated on a grid of 144×180×180 points.

```
       N       E                     dE             d eps       ncg     rms          rms(c)
DAV:   1    -0.769605186870E+03   -0.76961E+03   -0.11802E+01  3296   0.185E+01    0.913E+01
DAV:   2    -0.769593372031E+03    0.11815E-01   -0.17312E+00  3536   0.105E+01    0.591E+01
DAV:   3    -0.770074535167E+03   -0.48116E+00   -0.37479E+00  3448   0.125E+01    0.977E+00
DAV:   4    -0.769545864496E+03    0.52867E+00   -0.14944E+00  3440   0.149E+01    0.113E+00
DAV:   5    -0.769573153605E+03   -0.27289E-01   -0.42314E-01  4184   0.272E+00    0.272E+00
DAV:   6    -0.769566051163E+03    0.71024E-02   -0.82303E-02  3384   0.179E+00    0.724E-01
DAV:   7    -0.769567713022E+03   -0.16619E-02   -0.16863E-02  4104   0.373E-01    0.464E-01
DAV:   8    -0.769567669275E+03    0.43747E-04   -0.12227E-03  3912   0.171E-01    0.934E-02
DAV:   9    -0.769567663624E+03    0.56505E-05   -0.20240E-04  3496   0.661E-02    0.687E-02
DAV:  10    -0.769567662303E+03    0.13218E-05   -0.35406E-05  2464   0.351E-02
   1 F= -.76956766E+03 E0= -.76956766E+03  d E =-.254206E-41
```

This is critic2's table, with the atoms in order of atomic number. Volumes are in bohr³, each of 0.14818 Å³. The last column has the valence electrons in each basin, and the columns cp, ncp and mult, which label the sites, aren't used. Nor are Pop and Lap, the sums of the whole density and its Laplacian, which the cusps spoil.

```
* Integrated atomic properties
# Integrable properties 1 to 4
# Id   cp   ncp   Name  Z   mult     Volume            Pop             Lap          electrons
  1    1    1      O    8   --   1.18300129E+02  9.27486215E+00 -5.07049612E+00  7.26757844E+00
  2    2    2      O    8   --   9.74530221E+01  9.33351458E+00 -2.37265600E+00  7.33964025E+00
  3    3    3      O    8   --   9.47983214E+01  9.33541407E+00 -4.55871671E+00  7.34202511E+00
  4    4    4      O    8   --   1.13881822E+02  9.26230058E+00 -5.49665339E+00  7.25118939E+00
  5    5    1      O    8   --   1.18300129E+02  9.27486215E+00 -5.07049612E+00  7.26757844E+00
  6    6    5      O    8   --   9.41313887E+01  9.34336840E+00 -2.12821022E+00  7.34680503E+00
  7    7    6      O    8   --   1.00372565E+02  9.34131316E+00 -5.86773849E+00  7.34422797E+00
  8    8    7      O    8   --   1.26066390E+02  9.31325249E+00 -4.96908899E-01  7.29765870E+00
  9    9    8      O    8   --   1.20227495E+02  9.27976609E+00 -1.79898864E+00  7.28213510E+00
  10   10   5      O    8   --   9.41313887E+01  9.34336840E+00 -2.12821022E+00  7.34680503E+00
  11   11   6      O    8   --   1.00372565E+02  9.34131316E+00 -5.86773849E+00  7.34422797E+00
  12   12   9      O    8   --   1.15052718E+02  9.25608814E+00 -1.90593308E+00  7.26300152E+00
  13   13   8      O    8   --   1.20227495E+02  9.27976609E+00 -1.79898864E+00  7.28213510E+00
  14   14   10     O    8   --   9.88931708E+01  9.34167246E+00 -3.45199668E-02  7.34462822E+00
  15   15   11     O    8   --   9.58993332E+01  9.33427428E+00 -8.36517834E-01  7.33751728E+00
  16   16   4      O    8   --   1.13881822E+02  9.26230058E+00 -5.49665339E+00  7.25118939E+00
  17   17   12     O    8   --   1.44727154E+02  9.28159820E+00  9.98926073E-02  7.27012734E+00
  18   18   10     O    8   --   9.88931708E+01  9.34167246E+00 -3.45199666E-02  7.34462822E+00
  19   19   11     O    8   --   9.58993332E+01  9.33427428E+00 -8.36517834E-01  7.33751728E+00
  20   20   7      O    8   --   1.26066390E+02  9.31325249E+00 -4.96908898E-01  7.29765870E+00
  21   21   12     O    8   --   1.44727154E+02  9.28159820E+00  9.98926070E-02  7.27012734E+00
  22   22   2      O    8   --   9.74530221E+01  9.33351458E+00 -2.37265600E+00  7.33964025E+00
  23   23   3      O    8   --   9.47983214E+01  9.33541407E+00 -4.55871671E+00  7.34202511E+00
  24   24   9      O    8   --   1.15052718E+02  9.25608814E+00 -1.90593308E+00  7.26300152E+00
  25   25   13     Na   11  --   6.85371939E+01  1.00758473E+01 -1.46817189E+00  6.12541111E+00
  26   26   14     K    19  --   1.57009518E+02  1.80841444E+01 -9.92486895E-01  8.14438686E+00
  27   27   15     K    19  --   1.57293001E+02  1.86231043E+01  8.59669635E-01  8.13406414E+00
  28   28   16     Ca   20  --   8.35918454E+01  1.81912983E+01  1.10669879E+00  8.40288778E+00
  29   29   16     Ca   20  --   8.35918454E+01  1.81912983E+01  1.10669879E+00  8.40288778E+00
  30   30   17     Ca   20  --   8.14399852E+01  1.85323108E+01  3.69641333E-01  8.41031290E+00
  31   31   17     Ca   20  --   8.14399852E+01  1.85323108E+01  3.69641334E-01  8.41031290E+00
  32   32   18     Ca   20  --   8.07869545E+01  1.80400966E+01 -3.75740163E-01  8.41062277E+00
  33   33   18     Ca   20  --   8.07869545E+01  1.80400966E+01 -3.75740163E-01  8.41062277E+00
  34   34   19     Cu   29  --   1.61538979E+02  2.87030134E+01  9.62912799E+00  1.04371630E+01
  35   35   20     Ta   73  --   6.47907770E+01  6.95106087E+01  8.80414263E+00  1.01255876E+01
  36   36   21     Ta   73  --   6.39696421E+01  6.95767598E+01  1.23639354E+01  1.00955396E+01
  37   37   22     Ta   73  --   6.59151057E+01  6.74681477E+01  1.13642646E+00  1.01412107E+01
  38   38   20     Ta   73  --   6.47907770E+01  6.95106087E+01  8.80414263E+00  1.01255876E+01
  39   39   21     Ta   73  --   6.39696421E+01  6.95767598E+01  1.23639354E+01  1.00955396E+01
  40   40   22     Ta   73  --   6.59151057E+01  6.74681477E+01  1.13642646E+00  1.01412107E+01
  41   41   23     Tl   81  --   2.13051005E+02  7.88751758E+01  2.75758833E+00  1.42955086E+01
  42   42   24     Tl   81  --   2.08089395E+02  8.14666378E+01  3.33895748E+00  1.43180742E+01
------------------------------------------------------------------------------------------------
  Sum                            4.48611473E+03  9.81861216E+02 -1.68283165E-11  3.47999999E+02
```

critic2 took 18.4 s, reading the grids included, with 16 threads (AMD EPYC).

The basins hold 348.000 of the cell's 348 valence electrons, and fill 664.77 of its 664.77 Å³. An atom's charge is the valence count that the calculation gives it, less the electrons N in its basin. Its radius is that of a sphere of the basin's volume.

| Site | Atoms | Fractional position | Valence | N | Charge (e) | Volume (Å³) | Radius (Å) |
| --- | --- | --- | --- | --- | --- | --- | --- |
| K1 | 1 | 0.142 0.461 0.461 | 9 | 8.144 | +0.856 | 23.27 | 1.77 |
| K2 | 1 | 0.936 0.049 0.049 | 9 | 8.134 | +0.866 | 23.31 | 1.77 |
| Na | 1 | 0.873 0.608 0.608 | 7 | 6.125 | +0.875 | 10.16 | 1.34 |
| Ca1 | 2 | 0.778 0.086 0.435 | 10 | 8.403 | +1.597 | 12.39 | 1.44 |
| Ca2 | 2 | 0.449 0.411 0.772 | 10 | 8.410 | +1.590 | 12.07 | 1.42 |
| Ca3 | 2 | 0.114 0.746 0.103 | 10 | 8.411 | +1.589 | 11.97 | 1.42 |
| Ta1 | 2 | 0.278 0.443 0.073 | 13 | 10.126 | +2.874 | 9.60 | 1.32 |
| Ta2 | 2 | 0.617 0.740 0.117 | 13 | 10.095 | +2.905 | 9.48 | 1.31 |
| Ta3 | 2 | 0.949 0.780 0.408 | 13 | 10.141 | +2.859 | 9.77 | 1.33 |
| Tl1 | 1 | 0.486 0.304 0.304 | 15 | 14.296 | +0.704 | 31.57 | 1.96 |
| Tl2 | 1 | 0.418 0.982 0.982 | 15 | 14.318 | +0.682 | 30.84 | 1.95 |
| Cu | 1 | 0.550 0.777 0.777 | 11 | 10.437 | +0.563 | 23.94 | 1.79 |
| O1 | 2 | 0.675 0.954 0.166 | 6 | 7.268 | -1.268 | 17.53 | 1.61 |
| O2 | 2 | 0.850 0.711 0.153 | 6 | 7.340 | -1.340 | 14.44 | 1.51 |
| O3 | 2 | 0.378 0.698 0.139 | 6 | 7.342 | -1.342 | 14.05 | 1.50 |
| O4 | 2 | 0.554 0.675 0.894 | 6 | 7.251 | -1.251 | 16.88 | 1.59 |
| O5 | 2 | 0.516 0.488 0.046 | 6 | 7.347 | -1.347 | 13.95 | 1.49 |
| O6 | 2 | 0.044 0.470 0.035 | 6 | 7.344 | -1.344 | 14.87 | 1.53 |
| O7 | 2 | 0.887 0.566 0.354 | 6 | 7.298 | -1.298 | 18.68 | 1.65 |
| O8 | 2 | 0.345 0.291 0.504 | 6 | 7.282 | -1.282 | 17.82 | 1.62 |
| O9 | 2 | 0.218 0.015 0.229 | 6 | 7.263 | -1.263 | 17.05 | 1.60 |
| O10 | 2 | 0.185 0.823 0.382 | 6 | 7.345 | -1.345 | 14.65 | 1.52 |
| O11 | 2 | 0.710 0.808 0.359 | 6 | 7.338 | -1.338 | 14.21 | 1.50 |
| O12 | 2 | 0.000 0.621 0.842 | 6 | 7.270 | -1.270 | 21.45 | 1.72 |

For an error bar the charges were found again in r²SCAN with lighter settings: 500 eV, a 2×1×1 mesh, a grid of 120×144×144 points and no rVV10.

```
* Integrated atomic properties
# Integrable properties 1 to 4
# Id   cp   ncp   Name  Z   mult     Volume            Pop             Lap          electrons
  1    1    1      O    8   --   1.18137094E+02  9.27513974E+00 -2.71694421E+00  7.26787476E+00
  2    2    2      O    8   --   9.74251925E+01  9.38200580E+00  1.08792832E+01  7.33969771E+00
  3    3    3      O    8   --   9.48684646E+01  9.32353050E+00  9.94017272E+00  7.34208606E+00
  4    4    4      O    8   --   1.13662319E+02  9.22594832E+00 -2.99243451E+01  7.24887652E+00
  5    5    1      O    8   --   1.18137094E+02  9.27513974E+00 -2.71694421E+00  7.26787476E+00
  6    6    5      O    8   --   9.41161231E+01  9.33969931E+00  3.54467441E+00  7.34659997E+00
  7    7    6      O    8   --   1.00368195E+02  9.35251733E+00  1.83208490E+00  7.34429814E+00
  8    8    7      O    8   --   1.25893565E+02  9.27427717E+00  2.56661630E-03  7.29624817E+00
  9    9    8      O    8   --   1.19913404E+02  9.26020087E+00 -5.93472896E-01  7.28150942E+00
  10   10   5      O    8   --   9.41161231E+01  9.33969931E+00  3.54467441E+00  7.34659997E+00
  11   11   6      O    8   --   1.00368195E+02  9.35251733E+00  1.83208490E+00  7.34429814E+00
  12   12   9      O    8   --   1.14803652E+02  9.32914924E+00 -4.35168833E-01  7.26135831E+00
  13   13   8      O    8   --   1.19913404E+02  9.26020087E+00 -5.93472896E-01  7.28150942E+00
  14   14   10     O    8   --   9.89137167E+01  9.34334350E+00  6.42282950E+00  7.34503776E+00
  15   15   11     O    8   --   9.59269810E+01  9.32177595E+00 -1.37519900E+00  7.33845341E+00
  16   16   4      O    8   --   1.13662319E+02  9.22594832E+00 -2.99243451E+01  7.24887652E+00
  17   17   12     O    8   --   1.44569839E+02  9.28317454E+00 -2.39430990E+00  7.26868645E+00
  18   18   10     O    8   --   9.89137167E+01  9.34334350E+00  6.42282950E+00  7.34503776E+00
  19   19   11     O    8   --   9.59269810E+01  9.32177595E+00 -1.37519900E+00  7.33845341E+00
  20   20   7      O    8   --   1.25893565E+02  9.27427717E+00  2.56661647E-03  7.29624817E+00
  21   21   12     O    8   --   1.44569839E+02  9.28317454E+00 -2.39430990E+00  7.26868645E+00
  22   22   2      O    8   --   9.74251925E+01  9.38200580E+00  1.08792832E+01  7.33969771E+00
  23   23   3      O    8   --   9.48684646E+01  9.32353050E+00  9.94017272E+00  7.34208606E+00
  24   24   9      O    8   --   1.14803652E+02  9.32914924E+00 -4.35168834E-01  7.26135831E+00
  25   25   13     Na   11  --   6.88249878E+01  1.00690478E+01 -1.12585066E+00  6.12592433E+00
  26   26   14     K    19  --   1.57437258E+02  1.80441232E+01  1.92034941E-01  8.14419036E+00
  27   27   15     K    19  --   1.57635583E+02  1.91615491E+01 -7.24134464E-01  8.13313070E+00
  28   28   16     Ca   20  --   8.36082141E+01  1.77682433E+01 -1.95423761E+00  8.40241909E+00
  29   29   16     Ca   20  --   8.36082141E+01  1.77682433E+01 -1.95423761E+00  8.40241909E+00
  30   30   17     Ca   20  --   8.15344144E+01  1.94160633E+01 -5.22929632E+00  8.40955617E+00
  31   31   17     Ca   20  --   8.15344144E+01  1.94160633E+01 -5.22929632E+00  8.40955617E+00
  32   32   18     Ca   20  --   8.08516256E+01  1.79325860E+01 -5.38191065E+00  8.41023990E+00
  33   33   18     Ca   20  --   8.08516256E+01  1.79325860E+01 -5.38191065E+00  8.41023990E+00
  34   34   19     Cu   29  --   1.61004533E+02  3.57005175E+01  6.15329914E+01  1.04366433E+01
  35   35   20     Ta   73  --   6.49433132E+01  6.55080018E+01 -4.41644569E-01  1.01295759E+01
  36   36   21     Ta   73  --   6.40892699E+01  6.93562534E+01 -1.01018068E+01  1.00974365E+01
  37   37   22     Ta   73  --   6.60456032E+01  6.74470830E+01 -2.66706013E+00  1.01444201E+01
  38   38   20     Ta   73  --   6.49433132E+01  6.55080018E+01 -4.41644569E-01  1.01295759E+01
  39   39   21     Ta   73  --   6.40892699E+01  6.93562534E+01 -1.01018068E+01  1.00974365E+01
  40   40   22     Ta   73  --   6.60456032E+01  6.74470830E+01 -2.66706013E+00  1.01444201E+01
  41   41   23     Tl   81  --   2.13380876E+02  7.54138775E+01  1.22619931E+00  1.42952927E+01
  42   42   24     Tl   81  --   2.08295294E+02  7.69079948E+01  5.76739235E-02  1.43158600E+01
  43    --   --    ??   --  --   1.94225294E-01  2.10911007E-04  2.86549571E-02  2.10893534E-04
------------------------------------------------------------------------------------------------
  Sum                            4.48611473E+03  9.73575307E+02  1.12875542E-11  3.48000001E+02
```

critic2 took 10.5 s, reading the grids included, with 16 threads (AMD EPYC).

Then they were found with those settings in the hybrid HSE06.

```
       N       E                     dE             d eps       ncg     rms          rms(c)
DAV:   1    -0.441912273370E+03   -0.44191E+03   -0.92393E+00  1248   0.129E+01    0.238E+02
DAV:   2    -0.442005338530E+03   -0.93065E-01   -0.10424E+00  1448   0.624E+00    0.242E+02
DAV:   3    -0.441998345680E+03    0.69928E-02   -0.17990E-01  1560   0.177E+00    0.228E+02
DAV:   4    -0.441996459482E+03    0.18862E-02   -0.34914E-02  1336   0.799E-01    0.188E+02
DAV:   5    -0.441998102732E+03   -0.16432E-02   -0.14006E-02  1232   0.392E-01    0.155E+02
DAV:   6    -0.442000026447E+03   -0.19237E-02   -0.37611E-03   736   0.274E-01    0.120E+02
DAV:   7    -0.442001592178E+03   -0.15657E-02   -0.35025E-03   744   0.260E-01    0.969E+01
DAV:   8    -0.442002844538E+03   -0.12524E-02   -0.24445E-03   672   0.254E-01    0.777E+01
DAV:   9    -0.442003736274E+03   -0.89174E-03   -0.16845E-03   576   0.232E-01    0.617E+01
DAV:  10    -0.442004310696E+03   -0.57442E-03   -0.91440E-04   512   0.227E-01    0.473E+01
DAV:  11    -0.442004796427E+03   -0.48573E-03   -0.19333E-03   544   0.219E-01    0.401E+01
DAV:  12    -0.442005131583E+03   -0.33516E-03   -0.75321E-04   488   0.204E-01    0.312E+01
DAV:  13    -0.442005360197E+03   -0.22861E-03   -0.68615E-04   488   0.197E-01    0.246E+01
DAV:  14    -0.442005529266E+03   -0.16907E-03   -0.62379E-04   464   0.189E-01
   1 F= -.44200553E+03 E0= -.44200553E+03  d E =-.335972E-11
```

```
* Integrated atomic properties
# Integrable properties 1 to 4
# Id   cp   ncp   Name  Z   mult     Volume            Pop             Lap          electrons
  1    1    1      O    8   --   1.18455979E+02  9.29549370E+00 -2.47764059E+00  7.28793350E+00
  2    2    2      O    8   --   9.74968945E+01  9.39917569E+00  1.06951667E+01  7.35655768E+00
  3    3    3      O    8   --   9.50049784E+01  9.34157516E+00  9.60463807E+00  7.35978029E+00
  4    4    4      O    8   --   1.14436224E+02  9.24336574E+00 -3.02291840E+01  7.26576162E+00
  5    5    1      O    8   --   1.18455975E+02  9.29549387E+00 -2.47760970E+00  7.28793491E+00
  6    6    5      O    8   --   9.42585549E+01  9.35763732E+00  3.71961822E+00  7.36417366E+00
  7    7    6      O    8   --   1.00407147E+02  9.36940689E+00  1.79588493E+00  7.36085666E+00
  8    8    7      O    8   --   1.25999737E+02  9.29138680E+00  4.48129210E-02  7.31309357E+00
  9    9    8      O    8   --   1.20418216E+02  9.27964127E+00 -7.34613469E-01  7.30078888E+00
  10   10   5      O    8   --   9.42586260E+01  9.35763809E+00  3.71966213E+00  7.36417472E+00
  11   11   6      O    8   --   1.00407154E+02  9.36940762E+00  1.79585850E+00  7.36085751E+00
  12   12   9      O    8   --   1.15138915E+02  9.35000221E+00 -4.91000620E-01  7.28190325E+00
  13   13   8      O    8   --   1.20418300E+02  9.27964181E+00 -7.34631350E-01  7.30078912E+00
  14   14   10     O    8   --   9.89877845E+01  9.36012129E+00  6.24251493E+00  7.36148078E+00
  15   15   11     O    8   --   9.60150237E+01  9.33884746E+00 -1.37324632E+00  7.35523859E+00
  16   16   4      O    8   --   1.14436160E+02  9.24336585E+00 -3.02291685E+01  7.26576180E+00
  17   17   12     O    8   --   1.45154449E+02  9.30014545E+00 -1.92319358E+00  7.28566419E+00
  18   18   10     O    8   --   9.89877603E+01  9.36012257E+00  6.24249493E+00  7.36148107E+00
  19   19   11     O    8   --   9.60150376E+01  9.33884757E+00 -1.37320867E+00  7.35523886E+00
  20   20   7      O    8   --   1.25999752E+02  9.29138771E+00  4.48236916E-02  7.31309410E+00
  21   21   12     O    8   --   1.45154477E+02  9.30014544E+00 -1.92319230E+00  7.28566315E+00
  22   22   2      O    8   --   9.74969274E+01  9.39917686E+00  1.06951846E+01  7.35655964E+00
  23   23   3      O    8   --   9.50050191E+01  9.34157460E+00  9.60464123E+00  7.35977968E+00
  24   24   9      O    8   --   1.15138933E+02  9.35000243E+00 -4.91021823E-01  7.28190295E+00
  25   25   13     Na   11  --   6.93909880E+01  1.00704741E+01 -9.30882876E-01  6.12750108E+00
  26   26   14     K    19  --   1.58533042E+02  1.80400862E+01  2.02006095E-01  8.14086490E+00
  27   27   15     K    19  --   1.58660907E+02  1.91581419E+01 -4.90945010E-01  8.13022871E+00
  28   28   16     Ca   20  --   8.32670992E+01  1.77523964E+01 -1.91270442E+00  8.38677695E+00
  29   29   16     Ca   20  --   8.32670962E+01  1.77523948E+01 -1.91269201E+00  8.38677718E+00
  30   30   17     Ca   20  --   8.12348019E+01  1.94002557E+01 -5.07075704E+00  8.39382507E+00
  31   31   17     Ca   20  --   8.12347915E+01  1.94002542E+01 -5.07076336E+00  8.39382505E+00
  32   32   18     Ca   20  --   8.05120550E+01  1.79166796E+01 -5.49995882E+00  8.39450201E+00
  33   33   18     Ca   20  --   8.05120403E+01  1.79166812E+01 -5.49993950E+00  8.39450225E+00
  34   34   19     Cu   29  --   1.57802460E+02  3.56983471E+01  6.09675884E+01  1.04367502E+01
  35   35   20     Ta   73  --   6.46009698E+01  6.54643611E+01 -2.41760568E-01  1.00859732E+01
  36   36   21     Ta   73  --   6.37083549E+01  6.93101497E+01 -9.78317130E+00  1.00513678E+01
  37   37   22     Ta   73  --   6.56795225E+01  6.74036791E+01 -2.76805929E+00  1.01009974E+01
  38   38   20     Ta   73  --   6.46009361E+01  6.54643602E+01 -2.41752030E-01  1.00859698E+01
  39   39   21     Ta   73  --   6.37083546E+01  6.93101428E+01 -9.78319397E+00  1.00513651E+01
  40   40   22     Ta   73  --   6.56794468E+01  6.74037083E+01 -2.76810142E+00  1.01009940E+01
  41   41   23     Tl   81  --   2.12592172E+02  7.53852841E+01  1.09731931E+00  1.42678044E+01
  42   42   24     Tl   81  --   2.07401436E+02  7.68744602E+01 -8.80017915E-02  1.42833248E+01
  43    --   --    ??   --  --   1.80234290E-01  1.78887580E-04  4.81796627E-02  1.80757186E-04
------------------------------------------------------------------------------------------------
  Sum                            4.48611473E+03  9.73575639E+02  1.72760972E-11  3.48000001E+02
```

The error bar is the root of the sum of the squares of the two changes in each element's mean. It covers the settings and the choice between these two functionals, and not the choice of how to divide space.

| Element | First run (e) | Lighter settings (e) | HSE06 (e) | ± |
| --- | --- | --- | --- | --- |
| K | +0.861 | +0.861 | +0.864 | 0.003 |
| Na | +0.875 | +0.874 | +0.872 | 0.002 |
| Ca | +1.592 | +1.593 | +1.608 | 0.016 |
| Ta | +2.879 | +2.876 | +2.921 | 0.044 |
| Tl | +0.693 | +0.694 | +0.724 | 0.030 |
| Cu | +0.563 | +0.563 | +0.563 | 0.001 |
| O | -1.307 | -1.307 | -1.324 | 0.018 |

Hirshfeld's rule divides space otherwise. It shares the density at each point among the atoms in proportion to their free, neutral densities, and usually gives smaller charges. Here it was applied to the smooth valence density of the first run.

```
* Integrated atomic properties
# Integrable properties 1 to 4
# Id   cp   ncp   Name  Z   mult     Volume            Pop             Lap          electrons
  1    1    1      O    8   --   6.39932553E+01  8.39246540E+00 -2.28293183E+00  6.37745499E+00
  2    2    2      O    8   --   5.39496206E+01  8.32119414E+00 -2.69267273E+00  6.32129199E+00
  3    3    3      O    8   --   5.35915559E+01  8.32663762E+00 -2.68841532E+00  6.32746508E+00
  4    4    4      O    8   --   5.95476543E+01  8.35744298E+00 -2.14023511E+00  6.33810874E+00
  5    5    1      O    8   --   6.39932553E+01  8.39246540E+00 -2.28293183E+00  6.37745499E+00
  6    6    5      O    8   --   5.33468530E+01  8.33063732E+00 -2.70235522E+00  6.32844404E+00
  7    7    6      O    8   --   5.42710808E+01  8.32302004E+00 -2.70282686E+00  6.31995874E+00
  8    8    7      O    8   --   6.64758526E+01  8.41545015E+00 -2.26721240E+00  6.39278623E+00
  9    9    8      O    8   --   6.38359900E+01  8.38826003E+00 -2.30064479E+00  6.38326072E+00
  10   10   5      O    8   --   5.33468530E+01  8.33063732E+00 -2.70235522E+00  6.32844404E+00
  11   11   6      O    8   --   5.42710808E+01  8.32302004E+00 -2.70282686E+00  6.31995874E+00
  12   12   9      O    8   --   6.46946608E+01  8.38060216E+00 -2.25468989E+00  6.37976929E+00
  13   13   8      O    8   --   6.38359900E+01  8.38826003E+00 -2.30064479E+00  6.38326072E+00
  14   14   10     O    8   --   5.40363635E+01  8.32205558E+00 -2.71205725E+00  6.31897066E+00
  15   15   11     O    8   --   5.31200026E+01  8.31860548E+00 -2.71286126E+00  6.31554641E+00
  16   16   4      O    8   --   5.95476543E+01  8.35744298E+00 -2.14023511E+00  6.33810874E+00
  17   17   12     O    8   --   7.03599377E+01  8.39826396E+00 -2.18727749E+00  6.37893161E+00
  18   18   10     O    8   --   5.40363635E+01  8.32205558E+00 -2.71205725E+00  6.31897066E+00
  19   19   11     O    8   --   5.31200026E+01  8.31860548E+00 -2.71286126E+00  6.31554641E+00
  20   20   7      O    8   --   6.64758526E+01  8.41545015E+00 -2.26721240E+00  6.39278623E+00
  21   21   12     O    8   --   7.03599377E+01  8.39826396E+00 -2.18727749E+00  6.37893161E+00
  22   22   2      O    8   --   5.39496206E+01  8.32119414E+00 -2.69267273E+00  6.32129199E+00
  23   23   3      O    8   --   5.35915559E+01  8.32663762E+00 -2.68841532E+00  6.32746508E+00
  24   24   9      O    8   --   6.46946608E+01  8.38060216E+00 -2.25468989E+00  6.37976929E+00
  25   25   13     Na   11  --   1.46492255E+02  1.06494519E+01  1.31710214E+00  6.69420428E+00
  26   26   14     K    19  --   2.04921896E+02  1.85585222E+01  1.46359558E+00  8.61121739E+00
  27   27   15     K    19  --   2.03666546E+02  1.91197984E+01  1.51835354E+00  8.62147397E+00
  28   28   16     Ca   20  --   1.74952999E+02  1.94412330E+01  3.73921271E+00  9.63650841E+00
  29   29   16     Ca   20  --   1.74952999E+02  1.94412330E+01  3.73921271E+00  9.63650841E+00
  30   30   17     Ca   20  --   1.73430025E+02  1.97895832E+01  3.79273330E+00  9.65103597E+00
  31   31   17     Ca   20  --   1.73430025E+02  1.97895832E+01  3.79273330E+00  9.65103597E+00
  32   32   18     Ca   20  --   1.71497030E+02  1.93063586E+01  3.80226284E+00  9.65989521E+00
  33   33   18     Ca   20  --   1.71497030E+02  1.93063586E+01  3.80226284E+00  9.65989521E+00
  34   34   19     Cu   29  --   1.43282955E+02  2.89624051E+01  1.61061628E-01  1.07063429E+01
  35   35   20     Ta   73  --   1.47147393E+02  7.16859027E+01  5.06441325E+00  1.23426212E+01
  36   36   21     Ta   73  --   1.45693198E+02  7.17660621E+01  5.17149150E+00  1.23264501E+01
  37   37   22     Ta   73  --   1.52873414E+02  6.96194837E+01  5.05432397E+00  1.23365626E+01
  38   38   20     Ta   73  --   1.47147393E+02  7.16859027E+01  5.06441325E+00  1.23426212E+01
  39   39   21     Ta   73  --   1.45693198E+02  7.17660621E+01  5.17149150E+00  1.23264501E+01
  40   40   22     Ta   73  --   1.52873414E+02  6.96194837E+01  5.05432397E+00  1.23365626E+01
  41   41   23     Tl   81  --   2.16797558E+02  7.91093790E+01  8.07022301E-01  1.45405100E+01
  42   42   24     Tl   81  --   2.17319750E+02  8.16951428E+01  7.72349994E-01  1.45561267E+01
------------------------------------------------------------------------------------------------
  Sum                            4.48611473E+03  9.81861216E+02  1.27874833E-09  3.47999999E+02
```

critic2 took 45.7 s, reading the grids included, with 16 threads (AMD EPYC).

| Element | Valence | Mean N | Hirshfeld charge (e) | Bader charge (e) |
| --- | --- | --- | --- | --- |
| K | 9 | 8.616 | +0.384 | +0.861 |
| Na | 7 | 6.694 | +0.306 | +0.875 |
| Ca | 10 | 9.649 | +0.351 | +1.592 |
| Ta | 13 | 12.335 | +0.665 | +2.879 |
| Tl | 15 | 14.548 | +0.452 | +0.693 |
| Cu | 11 | 10.706 | +0.294 | +0.563 |
| O | 6 | 6.349 | -0.349 | -1.307 |

The nominal charges are oxidation states that were assumed with the composition, and not calculated, so they need not be this structure's. Against them the mean Bader charges are K +0.86 for +1 (86%), Na +0.87 for +1 (87%), Ca +1.59 for +2 (80%), Ta +2.88 for +5 (58%), Tl +0.69 for +1 (69%), Cu +0.56 for +1 (56%) and O -1.31 for -2 (65%).

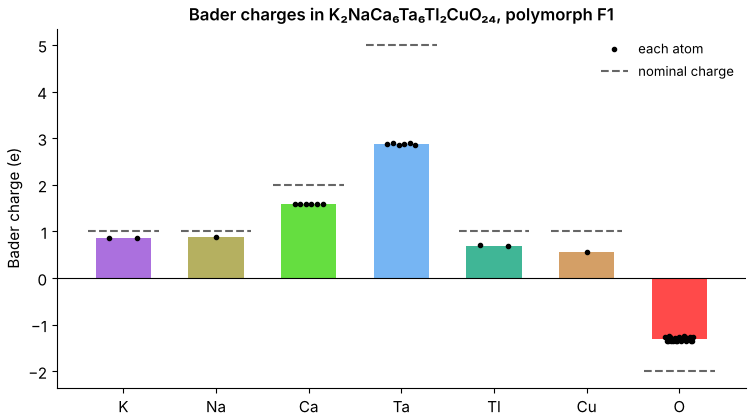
Ordering F1-1 (Cm). The Bader charge of each atom (dots) and each element's mean (bars), with the assumed nominal charges (dashed).

Neighbours are pairs with no third atom in the sphere that they span, and within 1.2 times either atom's nearest distance, with each distance scaled by the two covalent radii. A contact with under a fifth of the density of the densest one between the same elements is left out, as is one whose line dips twice. Along each pair's straight line the density of all electrons was interpolated, and its least value found. That lies close to the bond critical point of an unbent bond. It is low where closed shells touch, and higher where electrons are shared. Its place divides the distance into two radii.

| Pair | Distance (Å) | In the cell | Least density (e/Å³) | First radius (Å) | Second radius (Å) |
| --- | --- | --- | --- | --- | --- |
| Cu–O4 | 1.776 | 2 | 0.938 | 0.87 | 0.91 |
| Ta3–O12 | 1.854 | 2 | 1.246 | 0.98 | 0.87 |
| Ta1–O9 | 1.869 | 2 | 1.202 | 0.99 | 0.88 |
| Ta3–O7 | 1.875 | 2 | 1.184 | 0.99 | 0.88 |
| Ta2–O1 | 1.885 | 2 | 1.155 | 1.00 | 0.89 |
| Ta1–O8 | 1.901 | 2 | 1.107 | 1.01 | 0.89 |
| Ta2–O4 | 1.943 | 2 | 0.974 | 1.03 | 0.91 |
| Ta1–O6 | 1.957 | 2 | 0.976 | 1.04 | 0.92 |
| Ta2–O2 | 1.958 | 2 | 0.973 | 1.02 | 0.94 |
| Ta2–O3 | 1.968 | 2 | 0.949 | 1.04 | 0.92 |
| Ta3–O10 | 1.968 | 2 | 0.946 | 1.02 | 0.94 |
| Ta1–O5 | 1.987 | 2 | 0.904 | 1.03 | 0.95 |
| Ta3–O11 | 1.997 | 2 | 0.877 | 1.04 | 0.96 |
| Ta2–O11 | 2.107 | 2 | 0.671 | 1.10 | 1.01 |
| Ta1–O10 | 2.191 | 2 | 0.544 | 1.14 | 1.05 |
| Ta2–O5 | 2.194 | 2 | 0.545 | 1.14 | 1.05 |
| Ta3–O2 | 2.225 | 2 | 0.503 | 1.16 | 1.07 |
| Ta1–O3 | 2.231 | 2 | 0.496 | 1.16 | 1.07 |
| Ta3–O6 | 2.234 | 2 | 0.491 | 1.16 | 1.07 |
| Ca3–O12 | 2.238 | 2 | 0.347 | 1.12 | 1.12 |
| Ca2–O4 | 2.261 | 2 | 0.328 | 1.13 | 1.13 |
| Ca2–O11 | 2.276 | 2 | 0.312 | 1.14 | 1.14 |
| Ca3–O3 | 2.284 | 2 | 0.305 | 1.14 | 1.14 |
| Ca3–O2 | 2.287 | 2 | 0.302 | 1.14 | 1.14 |
| Ca1–O5 | 2.289 | 2 | 0.303 | 1.14 | 1.14 |
| Ca2–O8 | 2.289 | 2 | 0.308 | 1.14 | 1.14 |
| Ca1–O7 | 2.292 | 2 | 0.307 | 1.15 | 1.15 |
| Ca2–O10 | 2.296 | 2 | 0.297 | 1.15 | 1.15 |
| Ca3–O9 | 2.299 | 2 | 0.300 | 1.15 | 1.15 |
| Ca1–O6 | 2.305 | 2 | 0.290 | 1.15 | 1.15 |
| Ca1–O1 | 2.310 | 2 | 0.292 | 1.16 | 1.16 |
| Ca2–O3 | 2.378 | 2 | 0.252 | 1.19 | 1.19 |
| Ca2–O5 | 2.400 | 2 | 0.238 | 1.20 | 1.20 |
| Ca1–O2 | 2.421 | 2 | 0.226 | 1.21 | 1.21 |
| Ca3–O6 | 2.426 | 2 | 0.224 | 1.21 | 1.21 |
| Ca1–O11 | 2.432 | 2 | 0.220 | 1.22 | 1.22 |
| Ca3–O10 | 2.433 | 2 | 0.221 | 1.22 | 1.22 |
| Tl1–O8 | 2.520 | 2 | 0.278 | 1.34 | 1.18 |
| Tl2–O1 | 2.573 | 2 | 0.246 | 1.36 | 1.21 |
| Tl1–O9 | 2.867 | 2 | 0.142 | 1.52 | 1.35 |
| Tl2–Cu | 2.877 | 1 | 0.189 | 1.52 | 1.35 |
| Na–O12 | 2.237 | 2 | 0.181 | 1.01 | 1.23 |
| Na–O7 | 2.408 | 2 | 0.123 | 1.08 | 1.32 |
| K1–O8 | 2.676 | 2 | 0.131 | 1.36 | 1.31 |
| K1–O7 | 2.694 | 2 | 0.126 | 1.37 | 1.32 |
| K2–O9 | 2.728 | 2 | 0.116 | 1.39 | 1.34 |
| K2–O1 | 2.770 | 2 | 0.106 | 1.41 | 1.36 |
| Tl1–Tl2 | 3.352 | 1 | 0.110 | 1.68 | 1.68 |
| K2–Cu | 3.340 | 1 | 0.045 | 1.60 | 1.74 |
| Ca3–Tl2 | 3.694 | 2 | 0.032 | 1.63 | 2.07 |
| Ca1–Tl1 | 3.850 | 2 | 0.025 | 1.66 | 2.19 |
| K1–Na | 3.211 | 1 | 0.025 | 1.80 | 1.41 |
| Na–Tl1 | 3.541 | 1 | 0.021 | 1.38 | 2.16 |
| K1–K2 | 4.147 | 1 | 0.004 | 2.07 | 2.07 |

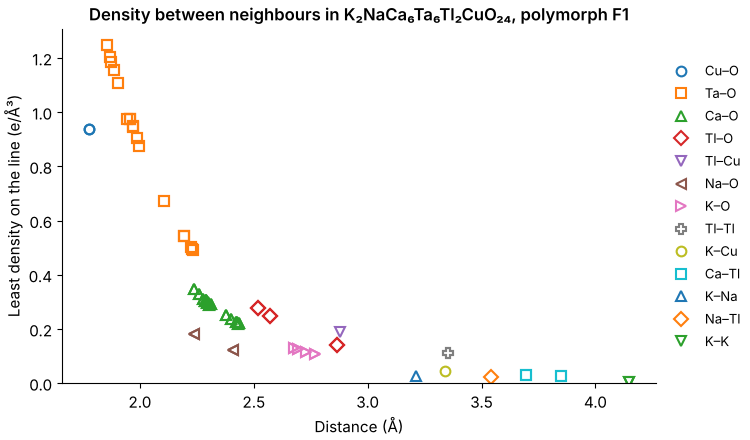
Ordering F1-1 (Cm). The least electron density on the straight line between each pair of neighbours, against their distance.

This is the density in e/Å³ along the densest contact of each pair of elements, against the share of the way from the first atom to the second.

| Share | Cu–O, 1.78 Å | Ta–O, 1.85 Å | Ca–O, 2.24 Å | Tl–O, 2.52 Å | Tl–Cu, 2.88 Å | Na–O, 2.24 Å | K–O, 2.68 Å | Tl–Tl, 3.35 Å | K–Cu, 3.34 Å | Ca–Tl, 3.69 Å | K–Na, 3.21 Å | Na–Tl, 3.54 Å | K–K, 4.15 Å |
| --- | --- | --- | --- | --- | --- | --- | --- | --- | --- | --- | --- | --- | --- |
| 0.15 | 42.6 | 122 | 8.07 | 30.3 | 20.4 | 12.4 | 4.94 | 13.3 | 3.81 | 3.87 | 4.01 | 2.76 | 2.62 |
| 0.20 | 24.7 | 37.3 | 5.36 | 13.3 | 8.62 | 5.31 | 3.49 | 4.75 | 2.18 | 1.57 | 2.43 | 0.693 | 1.04 |
| 0.25 | 11.9 | 14.7 | 3.71 | 6.17 | 3.53 | 2.2 | 2.16 | 1.75 | 1 | 0.534 | 1.18 | 0.186 | 0.354 |
| 0.30 | 5.45 | 7.64 | 2.2 | 2.79 | 1.52 | 0.924 | 1.16 | 0.739 | 0.426 | 0.177 | 0.52 | 0.0575 | 0.116 |
| 0.35 | 2.61 | 4.33 | 1.21 | 1.33 | 0.738 | 0.417 | 0.592 | 0.361 | 0.179 | 0.0665 | 0.223 | 0.0262 | 0.0388 |
| 0.40 | 1.45 | 2.56 | 0.674 | 0.689 | 0.405 | 0.228 | 0.302 | 0.202 | 0.0825 | 0.0357 | 0.0993 | 0.0216 | 0.0139 |
| 0.45 | 1.02 | 1.67 | 0.422 | 0.407 | 0.258 | 0.181 | 0.172 | 0.132 | 0.0496 | 0.0319 | 0.0494 | 0.0272 | 0.00624 |
| 0.50 | 0.941 | 1.3 | 0.347 | 0.295 | 0.197 | 0.212 | 0.131 | 0.11 | 0.0459 | 0.041 | 0.0304 | 0.0425 | 0.00449 |
| 0.55 | 1.08 | 1.27 | 0.394 | 0.284 | 0.192 | 0.309 | 0.15 | 0.126 | 0.0599 | 0.0657 | 0.0247 | 0.074 | 0.0062 |
| 0.60 | 1.39 | 1.49 | 0.551 | 0.36 | 0.233 | 0.487 | 0.227 | 0.19 | 0.0955 | 0.118 | 0.0273 | 0.137 | 0.0139 |
| 0.65 | 1.92 | 1.96 | 0.861 | 0.543 | 0.353 | 0.804 | 0.388 | 0.347 | 0.166 | 0.228 | 0.0446 | 0.269 | 0.0388 |
| 0.70 | 2.71 | 2.7 | 1.42 | 0.916 | 0.659 | 1.36 | 0.709 | 0.728 | 0.322 | 0.48 | 0.11 | 0.569 | 0.116 |
| 0.75 | 3.83 | 3.81 | 2.34 | 1.62 | 1.51 | 2.29 | 1.35 | 1.75 | 0.741 | 1.13 | 0.337 | 1.36 | 0.354 |
| 0.80 | 5.26 | 5.28 | 3.82 | 2.87 | 4.3 | 3.77 | 2.53 | 4.77 | 2.14 | 3.16 | 1.14 | 3.78 | 1.04 |
| 0.85 | 7.18 | 7.16 | 5.84 | 4.84 | 14 | 5.8 | 4.54 | 13.3 | 7.92 | 9.8 | 4.05 | 11.2 | 2.62 |

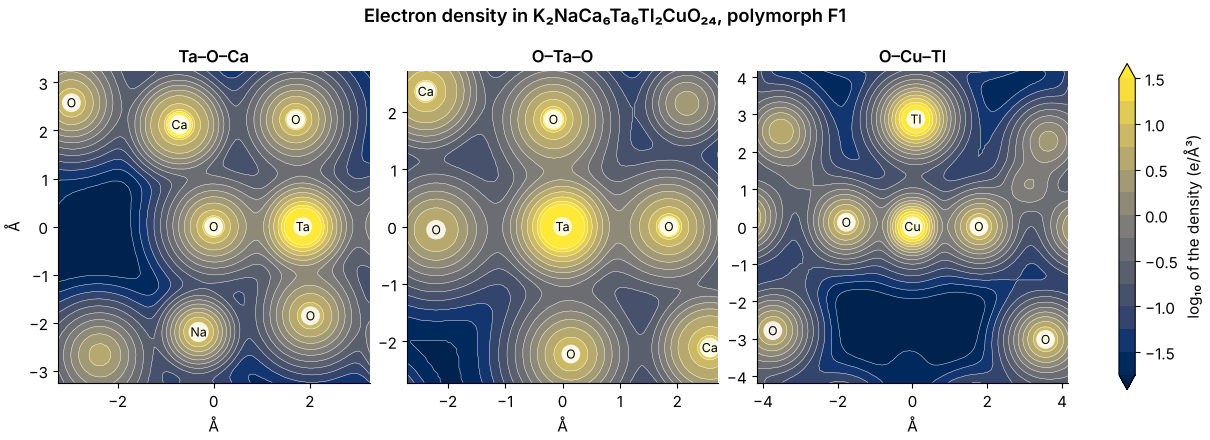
Ordering F1-1 (Cm). The density of all electrons in planes through Ta–O–Ca, O–Ta–O and O–Cu–Tl, with contours a quarter of a decade apart. Atoms within 0.35 Å of a plane are labelled.

The electron localisation function, ELF, is near 1 where electrons pair, 0.5 in a uniform gas, and near 0 between closed shells. It was found from the smooth valence orbitals on a grid of 50×60×60 points, so it is only qualitative near a nucleus, and means nothing inside the cores. These are its values along the same lines.

| Share | Cu–O | Ta–O | Ca–O | Tl–O | Tl–Cu | Na–O | K–O | Tl–Tl | K–Cu | Ca–Tl | K–Na | Na–Tl | K–K |
| --- | --- | --- | --- | --- | --- | --- | --- | --- | --- | --- | --- | --- | --- |
| 0.25 | 0.01 | 0.84 | 0.85 | 0.14 | 0.20 | 0.30 | 0.87 | 0.31 | 0.85 | 0.70 | 0.86 | 0.18 | 0.76 |
| 0.30 | 0.04 | 0.81 | 0.84 | 0.21 | 0.34 | 0.29 | 0.85 | 0.41 | 0.74 | 0.28 | 0.77 | 0.02 | 0.52 |
| 0.35 | 0.08 | 0.72 | 0.70 | 0.30 | 0.40 | 0.16 | 0.72 | 0.38 | 0.43 | 0.04 | 0.51 | 0.01 | 0.19 |
| 0.40 | 0.12 | 0.52 | 0.40 | 0.31 | 0.35 | 0.04 | 0.38 | 0.31 | 0.09 | 0.01 | 0.18 | 0.01 | 0.02 |
| 0.45 | 0.17 | 0.34 | 0.14 | 0.20 | 0.25 | 0.02 | 0.09 | 0.19 | 0.02 | 0.02 | 0.04 | 0.04 | 0.00 |
| 0.50 | 0.31 | 0.28 | 0.08 | 0.12 | 0.18 | 0.16 | 0.04 | 0.11 | 0.03 | 0.08 | 0.01 | 0.18 | 0.00 |
| 0.55 | 0.53 | 0.39 | 0.23 | 0.15 | 0.18 | 0.44 | 0.09 | 0.14 | 0.10 | 0.23 | 0.01 | 0.35 | 0.00 |
| 0.60 | 0.74 | 0.59 | 0.51 | 0.33 | 0.20 | 0.70 | 0.36 | 0.25 | 0.20 | 0.40 | 0.01 | 0.41 | 0.03 |
| 0.65 | 0.84 | 0.75 | 0.75 | 0.60 | 0.22 | 0.81 | 0.67 | 0.36 | 0.24 | 0.44 | 0.01 | 0.42 | 0.20 |
| 0.70 | 0.84 | 0.81 | 0.84 | 0.77 | 0.24 | 0.84 | 0.80 | 0.40 | 0.23 | 0.46 | 0.07 | 0.44 | 0.53 |
| 0.75 | 0.79 | 0.79 | 0.85 | 0.82 | 0.24 | 0.85 | 0.85 | 0.31 | 0.25 | 0.42 | 0.27 | 0.37 | 0.76 |

| Pair | Mean ELF where the density is least |
| --- | --- |
| Cu–O | 0.28 |
| Ta–O | 0.27 |
| Ca–O | 0.07 |
| Tl–O | 0.10 |
| Tl–Cu | 0.17 |
| Na–O | 0.02 |
| K–O | 0.04 |
| Tl–Tl | 0.11 |
| K–Cu | 0.02 |
| Ca–Tl | 0.01 |
| K–Na | 0.01 |
| Na–Tl | 0.01 |
| K–K | 0.00 |

Its maxima above 0.6 that lie over 0.45 Å from every nucleus mark bonding pairs, lone pairs, or the closed outer shell of an anion or a cation. One this close to a heavy atom can lie inside its core. In a void with almost no density the function is unreliable. Those over 0.5 Å beyond the nearest atom's covalent radius aren't listed. This is the highest beside each site.

| Nearest site | ELF | Fractional position | Distance (Å) | Next nearest | Its distance (Å) |
| --- | --- | --- | --- | --- | --- |
| K2 | 0.88 | 0.960 0.117 0.117 | 0.69 | O9 | 2.71 |
| K1 | 0.88 | 0.100 0.383 0.400 | 0.71 | O8 | 2.53 |
| Ta3 | 0.87 | 0.000 0.767 0.433 | 0.51 | O12 | 1.71 |
| Ca1 | 0.87 | 0.840 0.417 0.117 | 0.62 | O6 | 2.05 |
| Ca3 | 0.87 | 0.160 0.067 0.767 | 0.63 | O12 | 2.03 |
| Ca2 | 0.87 | 0.500 0.733 0.417 | 0.63 | O11 | 1.99 |
| Ta1 | 0.87 | 0.220 0.417 0.083 | 0.53 | O6 | 1.67 |
| Ta2 | 0.87 | 0.560 0.750 0.100 | 0.50 | O3 | 1.63 |
| O12 | 0.87 | 0.000 0.850 0.683 | 0.59 | Na | 2.12 |
| O9 | 0.86 | 0.200 0.017 0.167 | 0.60 | K2 | 2.35 |
| O7 | 0.86 | 0.880 0.500 0.317 | 0.60 | Ca1 | 2.01 |
| O8 | 0.86 | 0.380 0.367 0.550 | 0.66 | Ca2 | 1.97 |
| O1 | 0.86 | 0.720 0.017 0.183 | 0.58 | Ca1 | 2.21 |
| O11 | 0.86 | 0.660 0.400 0.817 | 0.63 | Ca2 | 1.71 |
| O4 | 0.86 | 0.560 0.617 0.850 | 0.60 | Ca2 | 1.78 |
| O5 | 0.86 | 0.560 0.450 0.050 | 0.58 | Ca1 | 1.78 |
| O2 | 0.86 | 0.900 0.117 0.700 | 0.60 | Ca3 | 1.74 |
| O10 | 0.86 | 0.240 0.400 0.800 | 0.57 | Ca2 | 1.77 |
| O6 | 0.86 | 0.980 0.450 0.050 | 0.58 | Ca1 | 1.74 |
| O3 | 0.86 | 0.320 0.117 0.717 | 0.57 | Ca3 | 1.75 |

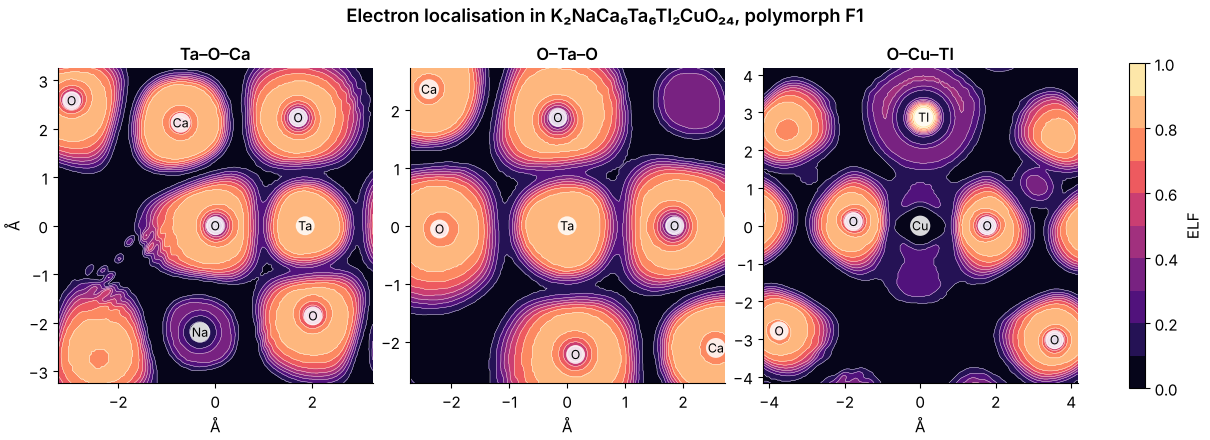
Ordering F1-1 (Cm). The electron localisation function of the valence electrons in planes through Ta–O–Ca, O–Ta–O and O–Cu–Tl. Atoms within 0.35 Å of a plane are labelled, and values inside their cores mean nothing. Any specks or ragged edges where the density is low are numerical noise.

VASP averages an electron's electrostatic energy in the smooth density over a small sphere round each nucleus. Between atoms of one element, a lower energy tends to bind the core electrons more tightly. It isn't a core level, which also feels exchange and correlation, and the true shape of the atom's own shells inside its sphere. So calculated core levels can split by more or less. These are VASP's values in eV, with the atoms in order of atomic number.

```
 average (electrostatic) potential at core
       1-119.4157       2-119.4768       3-119.4814       4-119.9901       5-119.4157
       6-119.4602       7-119.4731       8-119.1728       9-119.3765      10-119.4602
      11-119.4731      12-119.2897      13-119.3765      14-119.5047      15-119.6113
      16-119.9901      17-119.0840      18-119.5047      19-119.6113      20-119.1728
      21-119.0840      22-119.4768      23-119.4814      24-119.2897      25 -48.9974
      26 -82.0243      27 -82.0886      28 -98.0171      29 -98.0171      30 -97.8906
      31 -97.8906      32 -97.8183      33 -97.8183      34 -60.2324      35 -96.7037
      36 -96.9156      37 -96.5530      38 -96.7037      39 -96.9156      40 -96.5530
      41 -54.4594      42 -54.5298
```

| Site | Energy at the core (eV) | Below the element's mean (eV) | Madelung potential of the Bader charges (V) | Of the nominal charges (V) |
| --- | --- | --- | --- | --- |
| K1 | -82.024 | -0.03 | -8.49 | -12.42 |
| K2 | -82.089 | +0.03 | -8.56 | -12.19 |
| Na | -48.997 | 0.00 | -10.02 | -13.99 |
| Ca1 | -98.017 | +0.11 | -16.44 | -21.66 |
| Ca2 | -97.891 | -0.02 | -16.62 | -21.86 |
| Ca3 | -97.818 | -0.09 | -16.49 | -21.75 |
| Ta1 | -96.704 | -0.02 | -30.01 | -48.84 |
| Ta2 | -96.916 | +0.19 | -30.27 | -48.91 |
| Ta3 | -96.553 | -0.17 | -29.67 | -48.59 |
| Tl1 | -54.459 | -0.04 | -7.65 | -12.00 |
| Tl2 | -54.530 | +0.04 | -7.14 | -11.39 |
| Cu | -60.232 | 0.00 | -9.40 | -16.41 |
| O1 | -119.416 | -0.03 | +14.31 | +22.71 |
| O2 | -119.477 | +0.03 | +16.83 | +27.30 |
| O3 | -119.481 | +0.04 | +16.91 | +27.47 |
| O4 | -119.990 | +0.55 | +14.20 | +23.27 |
| O5 | -119.460 | +0.02 | +16.85 | +27.33 |
| O6 | -119.473 | +0.03 | +16.81 | +27.29 |
| O7 | -119.173 | -0.27 | +15.13 | +23.26 |
| O8 | -119.376 | -0.07 | +14.27 | +22.46 |
| O9 | -119.290 | -0.15 | +14.27 | +22.77 |
| O10 | -119.505 | +0.06 | +16.97 | +27.68 |
| O11 | -119.611 | +0.17 | +17.09 | +27.87 |
| O12 | -119.084 | -0.36 | +14.75 | +23.23 |

The Madelung potentials are Ewald sums over point charges at the other nuclei. A higher one binds electrons more tightly, but it leaves out the atom's own charge and the shapes of its neighbours, so it need not follow small shifts. Their energy, E = ½ Σ qV, is -14.39 eV per atom with the Bader charges and -35.87 with the nominal ones.

### Ordering F1-19 (Cm)

The cell has 42 atoms, and these vectors in Å, which fix the axes x, y and z and all fractional coordinates: a₁ = (-3.3438, 0.0000, 7.4189); a₂ = (5.5079, -8.1155, 0.0049); a₃ = (5.5079, 8.1155, 0.0049). The density is that of r²SCAN+rVV10 in VASP at 600 eV, on a 3×2×2 mesh of k-points, and is tabulated on a grid of 144×180×180 points.

```
       N       E                     dE             d eps       ncg     rms          rms(c)
DAV:   1    -0.770155537507E+03   -0.77016E+03   -0.16605E+01  3360   0.269E+01    0.831E+01
DAV:   2    -0.769698626436E+03    0.45691E+00   -0.87698E+00  3536   0.336E+01    0.561E+01
DAV:   3    -0.771265590750E+03   -0.15670E+01   -0.15502E+01  3384   0.209E+01    0.244E+01
DAV:   4    -0.769442167113E+03    0.18234E+01   -0.44511E+00  3264   0.224E+01    0.262E+00
DAV:   5    -0.769489313189E+03   -0.47146E-01   -0.13186E+00  4152   0.470E+00    0.573E+00
DAV:   6    -0.769505359122E+03   -0.16046E-01   -0.17764E-01  3784   0.182E+00    0.422E+00
DAV:   7    -0.769506086932E+03   -0.72781E-03   -0.28080E-02  4112   0.662E-01    0.194E+00
DAV:   8    -0.769506558499E+03   -0.47157E-03   -0.12833E-02  4152   0.719E-01    0.165E+00
DAV:   9    -0.769505621688E+03    0.93681E-03   -0.40387E-03  3920   0.449E-01    0.233E+00
DAV:  10    -0.769505378503E+03    0.24318E-03   -0.23656E-03  4008   0.212E-01    0.128E+00
DAV:  11    -0.769505353024E+03    0.25479E-04   -0.37491E-04  3776   0.699E-02    0.853E-01
DAV:  12    -0.769505109500E+03    0.24352E-03   -0.50172E-04  3680   0.159E-01    0.525E-01
DAV:  13    -0.769505112323E+03   -0.28228E-05   -0.12936E-04  3136   0.410E-02    0.161E-01
DAV:  14    -0.769505099508E+03    0.12815E-04   -0.19680E-05  2112   0.318E-02    0.839E-02
DAV:  15    -0.769505078665E+03    0.20843E-04   -0.44566E-05  2192   0.427E-02    0.628E-02
DAV:  16    -0.769505079261E+03   -0.59572E-06   -0.29207E-05  2208   0.182E-02
   1 F= -.76950508E+03 E0= -.76950508E+03  d E =-.697488E-15
```

This is critic2's table, with the atoms in order of atomic number. Volumes are in bohr³, each of 0.14818 Å³. The last column has the valence electrons in each basin, and the columns cp, ncp and mult, which label the sites, aren't used. Nor are Pop and Lap, the sums of the whole density and its Laplacian, which the cusps spoil.

```
* Integrated atomic properties
# Integrable properties 1 to 4
# Id   cp   ncp   Name  Z   mult     Volume            Pop             Lap          electrons
  1    1    1      O    8   --   1.30236106E+02  9.27478989E+00 -5.29457886E+00  7.27785689E+00
  2    2    2      O    8   --   9.74522580E+01  9.35190143E+00 -2.44155118E+00  7.34659125E+00
  3    3    3      O    8   --   9.70781592E+01  9.34620201E+00 -3.18448446E+00  7.34250387E+00
  4    4    4      O    8   --   1.07615245E+02  9.25755146E+00 -8.06781969E+00  7.25185951E+00
  5    5    1      O    8   --   1.30236106E+02  9.27478989E+00 -5.29457886E+00  7.27785689E+00
  6    6    5      O    8   --   9.95716060E+01  9.34882899E+00 -1.84838969E+00  7.34543587E+00
  7    7    6      O    8   --   9.84243401E+01  9.37755492E+00 -1.29730303E+00  7.34640820E+00
  8    8    7      O    8   --   1.29562754E+02  9.27217804E+00 -7.82352817E+00  7.25650098E+00
  9    9    8      O    8   --   1.25763564E+02  9.31256633E+00  8.81846618E-01  7.27936990E+00
  10   10   5      O    8   --   9.95716060E+01  9.34882899E+00 -1.84838969E+00  7.34543587E+00
  11   11   6      O    8   --   9.84243401E+01  9.37755492E+00 -1.29730303E+00  7.34640820E+00
  12   12   9      O    8   --   1.28510772E+02  9.32233236E+00 -3.37586820E+00  7.31988347E+00
  13   13   8      O    8   --   1.25763564E+02  9.31256633E+00  8.81846618E-01  7.27936990E+00
  14   14   10     O    8   --   9.39022644E+01  9.34844100E+00 -3.10167505E+00  7.33947565E+00
  15   15   11     O    8   --   9.39141571E+01  9.34671315E+00  1.49738708E+00  7.33813942E+00
  16   16   4      O    8   --   1.07615245E+02  9.25755146E+00 -8.06781884E+00  7.25185951E+00
  17   17   12     O    8   --   1.29949399E+02  9.26096698E+00 -4.90096262E+00  7.25554664E+00
  18   18   10     O    8   --   9.39022644E+01  9.34844100E+00 -3.10167505E+00  7.33947565E+00
  19   19   11     O    8   --   9.39141571E+01  9.34671315E+00  1.49738711E+00  7.33813942E+00
  20   20   7      O    8   --   1.29562754E+02  9.27217804E+00 -7.82352817E+00  7.25650098E+00
  21   21   12     O    8   --   1.29949399E+02  9.26096698E+00 -4.90096341E+00  7.25554664E+00
  22   22   2      O    8   --   9.74522580E+01  9.35190143E+00 -2.44155124E+00  7.34659125E+00
  23   23   3      O    8   --   9.70781592E+01  9.34620201E+00 -3.18448446E+00  7.34250387E+00
  24   24   9      O    8   --   1.28510772E+02  9.32233236E+00 -3.37586820E+00  7.31988347E+00
  25   25   13     Na   11  --   7.10562144E+01  1.00924273E+01 -2.52893506E-02  6.12837813E+00
  26   26   14     K    19  --   1.59501740E+02  1.84307169E+01  1.38196321E+00  8.13680291E+00
  27   27   15     K    19  --   1.53833353E+02  1.85505122E+01  1.17713763E+00  8.14236024E+00
  28   28   16     Ca   20  --   8.50980889E+01  1.84452658E+01 -5.23929340E-01  8.40344694E+00
  29   29   16     Ca   20  --   8.50980889E+01  1.84452658E+01 -5.23929347E-01  8.40344694E+00
  30   30   17     Ca   20  --   7.90329768E+01  2.00195782E+01  7.12142806E+00  8.40795719E+00
  31   31   17     Ca   20  --   7.90329768E+01  2.00195782E+01  7.12142806E+00  8.40795719E+00
  32   32   18     Ca   20  --   8.17652771E+01  1.82419551E+01  1.72623982E+00  8.41341272E+00
  33   33   18     Ca   20  --   8.17652771E+01  1.82419551E+01  1.72623982E+00  8.41341272E+00
  34   34   19     Cu   29  --   1.22136971E+02  3.08519682E+01  2.36596364E+01  1.04221063E+01
  35   35   20     Ta   73  --   6.57905189E+01  6.85392938E+01  8.26374922E+00  1.01334918E+01
  36   36   21     Ta   73  --   6.43581874E+01  6.80312322E+01  5.34671213E+00  1.01026911E+01
  37   37   22     Ta   73  --   6.40334723E+01  6.84029185E+01 -4.42877510E+00  1.01247254E+01
  38   38   20     Ta   73  --   6.57905189E+01  6.85392938E+01  8.26374922E+00  1.01334918E+01
  39   39   21     Ta   73  --   6.43581874E+01  6.80312322E+01  5.34671213E+00  1.01026911E+01
  40   40   22     Ta   73  --   6.40334723E+01  6.84029185E+01 -4.42877513E+00  1.01247254E+01
  41   41   23     Tl   81  --   2.16234703E+02  8.29943147E+01  4.85905252E+01  1.42807464E+01
  42   42   24     Tl   81  --   2.10682026E+02  1.72906448E+02 -3.18809682E+01  1.43190134E+01
------------------------------------------------------------------------------------------------
  Sum                            4.47756330E+03  1.08082693E+03 -2.07798223E-11  3.48000001E+02
```

critic2 took 21.6 s, reading the grids included, with 16 threads (AMD EPYC).

The basins hold 348.000 of the cell's 348 valence electrons, and fill 663.51 of its 663.51 Å³. An atom's charge is the valence count that the calculation gives it, less the electrons N in its basin. Its radius is that of a sphere of the basin's volume.

| Site | Atoms | Fractional position | Valence | N | Charge (e) | Volume (Å³) | Radius (Å) |
| --- | --- | --- | --- | --- | --- | --- | --- |
| K1 | 1 | 0.069 0.935 0.935 | 9 | 8.137 | +0.863 | 23.64 | 1.78 |
| K2 | 1 | 0.599 0.011 0.011 | 9 | 8.142 | +0.858 | 22.80 | 1.76 |
| Na | 1 | 0.629 0.718 0.718 | 7 | 6.128 | +0.872 | 10.53 | 1.36 |
| Ca1 | 2 | 0.215 0.565 0.917 | 10 | 8.403 | +1.597 | 12.61 | 1.44 |
| Ca2 | 2 | 0.548 0.234 0.589 | 10 | 8.408 | +1.592 | 11.71 | 1.41 |
| Ca3 | 2 | 0.883 0.897 0.257 | 10 | 8.413 | +1.587 | 12.12 | 1.42 |
| Ta1 | 2 | 0.715 0.930 0.560 | 13 | 10.133 | +2.867 | 9.75 | 1.33 |
| Ta2 | 2 | 0.379 0.883 0.260 | 13 | 10.103 | +2.897 | 9.54 | 1.32 |
| Ta3 | 2 | 0.045 0.594 0.222 | 13 | 10.125 | +2.875 | 9.49 | 1.31 |
| Tl1 | 1 | 0.846 0.468 0.468 | 15 | 14.281 | +0.719 | 32.04 | 1.97 |
| Tl2 | 1 | 0.229 0.389 0.389 | 15 | 14.319 | +0.681 | 31.22 | 1.95 |
| Cu | 1 | 0.439 0.227 0.227 | 11 | 10.422 | +0.578 | 18.10 | 1.63 |
| O1 | 2 | 0.321 0.831 0.047 | 6 | 7.278 | -1.278 | 19.30 | 1.66 |
| O2 | 2 | 0.144 0.846 0.289 | 6 | 7.347 | -1.347 | 14.44 | 1.51 |
| O3 | 2 | 0.618 0.864 0.304 | 6 | 7.343 | -1.343 | 14.39 | 1.51 |
| O4 | 2 | 0.439 0.105 0.324 | 6 | 7.252 | -1.252 | 15.95 | 1.56 |
| O5 | 2 | 0.478 0.956 0.514 | 6 | 7.345 | -1.345 | 14.76 | 1.52 |
| O6 | 2 | 0.952 0.974 0.533 | 6 | 7.346 | -1.346 | 14.58 | 1.52 |
| O7 | 2 | 0.102 0.651 0.438 | 6 | 7.256 | -1.256 | 19.20 | 1.66 |
| O8 | 2 | 0.658 0.499 0.716 | 6 | 7.279 | -1.279 | 18.64 | 1.64 |
| O9 | 2 | 0.769 0.776 0.986 | 6 | 7.320 | -1.320 | 19.04 | 1.66 |
| O10 | 2 | 0.811 0.623 0.182 | 6 | 7.340 | -1.340 | 13.91 | 1.49 |
| O11 | 2 | 0.284 0.639 0.197 | 6 | 7.338 | -1.338 | 13.92 | 1.49 |
| O12 | 2 | 0.988 0.164 0.378 | 6 | 7.255 | -1.255 | 19.26 | 1.66 |

For an error bar the charges were found again in r²SCAN with lighter settings: 500 eV, a 2×1×1 mesh, a grid of 120×144×144 points and no rVV10.

```
* Integrated atomic properties
# Integrable properties 1 to 4
# Id   cp   ncp   Name  Z   mult     Volume            Pop             Lap          electrons
  1    1    1      O    8   --   1.30015176E+02  9.26722489E+00 -1.57030440E+00  7.27657118E+00
  2    2    2      O    8   --   9.74408363E+01  9.33894098E+00  3.09123714E+00  7.34712050E+00
  3    3    3      O    8   --   9.71151024E+01  9.33841524E+00  9.02097444E+00  7.34320079E+00
  4    4    4      O    8   --   1.07253754E+02  9.24748440E+00 -7.22276770E+00  7.24855585E+00
  5    5    1      O    8   --   1.30015176E+02  9.26722489E+00 -1.57030440E+00  7.27657118E+00
  6    6    5      O    8   --   9.96048276E+01  9.33058749E+00  6.44612742E+00  7.34592788E+00
  7    7    6      O    8   --   9.84667087E+01  9.34495473E+00  8.94238803E+00  7.34715778E+00
  8    8    7      O    8   --   1.29561264E+02  9.24979896E+00 -4.34385813E+00  7.25715307E+00
  9    9    8      O    8   --   1.25362493E+02  9.34130859E+00 -6.38599149E+00  7.27687971E+00
  10   10   5      O    8   --   9.96048276E+01  9.33058749E+00  6.44612742E+00  7.34592788E+00
  11   11   6      O    8   --   9.84667087E+01  9.34495473E+00  8.94238803E+00  7.34715778E+00
  12   12   9      O    8   --   1.28139828E+02  9.31564193E+00 -6.17286443E+00  7.31887392E+00
  13   13   8      O    8   --   1.25362493E+02  9.34130859E+00 -6.38599149E+00  7.27687971E+00
  14   14   10     O    8   --   9.39659750E+01  9.32742518E+00  5.54318629E+00  7.33888468E+00
  15   15   11     O    8   --   9.39653071E+01  9.35243175E+00  1.87323074E+00  7.33758071E+00
  16   16   4      O    8   --   1.07253754E+02  9.24748440E+00 -7.22276770E+00  7.24855585E+00
  17   17   12     O    8   --   1.29726723E+02  9.23338869E+00 -1.27309106E+00  7.25538270E+00
  18   18   10     O    8   --   9.39659750E+01  9.32742518E+00  5.54318629E+00  7.33888468E+00
  19   19   11     O    8   --   9.39653071E+01  9.35243175E+00  1.87323074E+00  7.33758071E+00
  20   20   7      O    8   --   1.29561264E+02  9.24979896E+00 -4.34385814E+00  7.25715307E+00
  21   21   12     O    8   --   1.29726723E+02  9.23338869E+00 -1.27309106E+00  7.25538270E+00
  22   22   2      O    8   --   9.74408363E+01  9.33894098E+00  3.09123714E+00  7.34712050E+00
  23   23   3      O    8   --   9.71151024E+01  9.33841524E+00  9.02097444E+00  7.34320079E+00
  24   24   9      O    8   --   1.28139828E+02  9.31564193E+00 -6.17286443E+00  7.31887392E+00
  25   25   13     Na   11  --   7.12354098E+01  1.00556942E+01  3.78912216E+00  6.12760166E+00
  26   26   14     K    19  --   1.59982312E+02  1.76458246E+01 -5.74608416E-01  8.13538418E+00
  27   27   15     K    19  --   1.54206251E+02  1.78279642E+01  9.50758186E-01  8.14093781E+00
  28   28   16     Ca   20  --   8.51492751E+01  1.83213639E+01 -3.84940323E+00  8.40300197E+00
  29   29   16     Ca   20  --   8.51492751E+01  1.83213639E+01 -3.84940323E+00  8.40300197E+00
  30   30   17     Ca   20  --   7.90903829E+01  1.94142084E+01 -6.06168591E+00  8.40697242E+00
  31   31   17     Ca   20  --   7.90903829E+01  1.94142084E+01 -6.06168591E+00  8.40697242E+00
  32   32   18     Ca   20  --   8.18415774E+01  1.99994077E+01 -5.26176350E+00  8.41280917E+00
  33   33   18     Ca   20  --   8.18415774E+01  1.99994077E+01 -5.26176350E+00  8.41280917E+00
  34   34   19     Cu   29  --   1.21940554E+02  2.87936595E+01  1.47182814E+01  1.04260363E+01
  35   35   20     Ta   73  --   6.59299573E+01  6.95696961E+01 -3.87949738E+00  1.01371463E+01
  36   36   21     Ta   73  --   6.44969553E+01  6.69526708E+01 -2.01225952E+00  1.01061522E+01
  37   37   22     Ta   73  --   6.41533467E+01  6.60355718E+01  8.07738831E-01  1.01270848E+01
  38   38   20     Ta   73  --   6.59299573E+01  6.95696961E+01 -3.87949738E+00  1.01371463E+01
  39   39   21     Ta   73  --   6.44969553E+01  6.69526708E+01 -2.01225952E+00  1.01061522E+01
  40   40   22     Ta   73  --   6.41533467E+01  6.60355718E+01  8.07738831E-01  1.01270848E+01
  41   41   23     Tl   81  --   2.16489466E+02  7.55046696E+01  7.69225038E+00  1.42799832E+01
  42   42   24     Tl   81  --   2.10668231E+02  7.90691694E+01 -1.82861283E+00  1.43166756E+01
  43    --   --    ??   --  --   2.48125937E-01  2.61649271E-04 -4.37826710E-02  2.61665861E-04
  44    --   --    ??   --  --   2.33973653E-01  2.08687625E-04 -8.62005038E-02  2.08711176E-04
------------------------------------------------------------------------------------------------
  Sum                            4.47756330E+03  9.72858495E+02  1.99634753E-12  3.48000000E+02
```

critic2 took 8.9 s, reading the grids included, with 16 threads (AMD EPYC).

Then they were found with those settings in the hybrid HSE06.

```
       N       E                     dE             d eps       ncg     rms          rms(c)
DAV:   1    -0.441833607332E+03   -0.44183E+03   -0.92937E+00  1232   0.129E+01    0.239E+02
DAV:   2    -0.441915294440E+03   -0.81687E-01   -0.10245E+00  1392   0.651E+00    0.240E+02
DAV:   3    -0.441910477947E+03    0.48165E-02   -0.20302E-01  1552   0.182E+00    0.228E+02
DAV:   4    -0.441908706893E+03    0.17711E-02   -0.38267E-02  1296   0.887E-01    0.187E+02
DAV:   5    -0.441910448499E+03   -0.17416E-02   -0.15393E-02  1248   0.420E-01    0.155E+02
DAV:   6    -0.441912328018E+03   -0.18795E-02   -0.36180E-03   712   0.282E-01    0.121E+02
DAV:   7    -0.441913945288E+03   -0.16173E-02   -0.41741E-03   792   0.264E-01    0.991E+01
DAV:   8    -0.441915206298E+03   -0.12610E-02   -0.20394E-03   664   0.236E-01    0.786E+01
DAV:   9    -0.441916079222E+03   -0.87292E-03   -0.14570E-03   584   0.219E-01    0.618E+01
DAV:  10    -0.441916664475E+03   -0.58525E-03   -0.97842E-04   560   0.219E-01    0.477E+01
DAV:  11    -0.441917103219E+03   -0.43874E-03   -0.13680E-03   544   0.210E-01    0.387E+01
DAV:  12    -0.441917421621E+03   -0.31840E-03   -0.88939E-04   528   0.203E-01    0.311E+01
DAV:  13    -0.441917642205E+03   -0.22058E-03   -0.66389E-04   488   0.190E-01    0.245E+01
DAV:  14    -0.441917840624E+03   -0.19842E-03   -0.96827E-04   496   0.185E-01
   1 F= -.44191784E+03 E0= -.44191784E+03  d E =-.549786E-26
```

```
* Integrated atomic properties
# Integrable properties 1 to 4
# Id   cp   ncp   Name  Z   mult     Volume            Pop             Lap          electrons
  1    1    1      O    8   --   1.30188994E+02  9.28380734E+00 -1.52218791E+00  7.29290667E+00
  2    2    2      O    8   --   9.75205495E+01  9.35605586E+00  2.77626699E+00  7.36381581E+00
  3    3    3      O    8   --   9.71925360E+01  9.35556388E+00  8.81018105E+00  7.35989297E+00
  4    4    4      O    8   --   1.07850551E+02  9.26393724E+00 -7.35389432E+00  7.26462872E+00
  5    5    1      O    8   --   1.30189069E+02  9.28380690E+00 -1.52218241E+00  7.29290790E+00
  6    6    5      O    8   --   9.96160146E+01  9.34760254E+00  6.77337785E+00  7.36250546E+00
  7    7    6      O    8   --   9.85244650E+01  9.36191402E+00  8.85116945E+00  7.36374149E+00
  8    8    7      O    8   --   1.30239635E+02  9.27254601E+00 -3.85953973E+00  7.27982136E+00
  9    9    8      O    8   --   1.25688809E+02  9.36032959E+00 -6.34558956E+00  7.29570751E+00
  10   10   5      O    8   --   9.96160167E+01  9.34760051E+00  6.77328192E+00  7.36250258E+00
  11   11   6      O    8   --   9.85244427E+01  9.36191415E+00  8.85118801E+00  7.36374062E+00
  12   12   9      O    8   --   1.28041931E+02  9.33018159E+00 -5.82402327E+00  7.33318863E+00
  13   13   8      O    8   --   1.25688757E+02  9.36032911E+00 -6.34552787E+00  7.29570816E+00
  14   14   10     O    8   --   9.40931566E+01  9.34520989E+00  4.98940679E+00  7.35626870E+00
  15   15   11     O    8   --   9.40890064E+01  9.37026686E+00  1.86235402E+00  7.35498958E+00
  16   16   4      O    8   --   1.07850547E+02  9.26393707E+00 -7.35388859E+00  7.26462914E+00
  17   17   12     O    8   --   1.30308992E+02  9.25467466E+00 -1.09701635E+00  7.27658541E+00
  18   18   10     O    8   --   9.40931508E+01  9.34520916E+00  4.98949207E+00  7.35626860E+00
  19   19   11     O    8   --   9.40890067E+01  9.37026645E+00  1.86235872E+00  7.35498988E+00
  20   20   7      O    8   --   1.30239641E+02  9.27254584E+00 -3.85949304E+00  7.27981974E+00
  21   21   12     O    8   --   1.30309075E+02  9.25467432E+00 -1.09703453E+00  7.27658510E+00
  22   22   2      O    8   --   9.75205631E+01  9.35605421E+00  2.77625920E+00  7.36381460E+00
  23   23   3      O    8   --   9.71925797E+01  9.35556615E+00  8.81016488E+00  7.35989667E+00
  24   24   9      O    8   --   1.28041982E+02  9.33018087E+00 -5.82396446E+00  7.33318904E+00
  25   25   13     Na   11  --   7.18563874E+01  1.00576581E+01  3.86706843E+00  6.12960782E+00
  26   26   14     K    19  --   1.61299430E+02  1.76418664E+01 -4.91163466E-01  8.13228623E+00
  27   27   15     K    19  --   1.54827879E+02  1.78232943E+01  9.30589290E-01  8.13693861E+00
  28   28   16     Ca   20  --   8.47931907E+01  1.83055124E+01 -4.02861570E+00  8.38750498E+00
  29   29   16     Ca   20  --   8.47931918E+01  1.83055110E+01 -4.02860052E+00  8.38750522E+00
  30   30   17     Ca   20  --   7.87827499E+01  1.93986595E+01 -6.03160278E+00  8.39158009E+00
  31   31   17     Ca   20  --   7.87827420E+01  1.93986593E+01 -6.03172885E+00  8.39157914E+00
  32   32   18     Ca   20  --   8.14979904E+01  1.99832337E+01 -4.89900744E+00  8.39683677E+00
  33   33   18     Ca   20  --   8.14979854E+01  1.99832330E+01 -4.89897096E+00  8.39683753E+00
  34   34   19     Cu   29  --   1.20152059E+02  2.88041428E+01  1.47527384E+01  1.04366861E+01
  35   35   20     Ta   73  --   6.55562769E+01  6.95257226E+01 -3.92377507E+00  1.00932623E+01
  36   36   21     Ta   73  --   6.41224974E+01  6.69069825E+01 -1.88336036E+00  1.00606088E+01
  37   37   22     Ta   73  --   6.38293861E+01  6.59921366E+01  9.79767914E-01  1.00838672E+01
  38   38   20     Ta   73  --   6.55562613E+01  6.95257333E+01 -3.92366936E+00  1.00932624E+01
  39   39   21     Ta   73  --   6.41225424E+01  6.69069809E+01 -1.88337621E+00  1.00606076E+01
  40   40   22     Ta   73  --   6.38293976E+01  6.59921485E+01  9.79700432E-01  1.00838684E+01
  41   41   23     Tl   81  --   2.15533270E+02  7.54705289E+01  7.77251149E+00  1.42472979E+01
  42   42   24     Tl   81  --   2.09518543E+02  7.90325809E+01 -3.21213789E+00  1.42813057E+01
  43    --   --    ??   --  --   2.56083111E-01  2.45287812E-04 -5.90931992E-02  2.48313785E-04
  44    --   --    ??   --  --   2.45964767E-01  2.02925437E-04 -1.08433036E-01  2.04941172E-04
------------------------------------------------------------------------------------------------
  Sum                            4.47756330E+03  9.72859207E+02 -1.96111460E-11  3.48000000E+02
```

The error bar is the root of the sum of the squares of the two changes in each element's mean. It covers the settings and the choice between these two functionals, and not the choice of how to divide space.

| Element | First run (e) | Lighter settings (e) | HSE06 (e) | ± |
| --- | --- | --- | --- | --- |
| K | +0.860 | +0.862 | +0.865 | 0.004 |
| Na | +0.872 | +0.872 | +0.870 | 0.002 |
| Ca | +1.592 | +1.592 | +1.608 | 0.016 |
| Ta | +2.880 | +2.877 | +2.921 | 0.044 |
| Tl | +0.700 | +0.702 | +0.736 | 0.034 |
| Cu | +0.578 | +0.574 | +0.563 | 0.011 |
| O | -1.308 | -1.308 | -1.325 | 0.018 |

Hirshfeld's rule divides space otherwise. It shares the density at each point among the atoms in proportion to their free, neutral densities, and usually gives smaller charges. Here it was applied to the smooth valence density of the first run.

```
* Integrated atomic properties
# Integrable properties 1 to 4
# Id   cp   ncp   Name  Z   mult     Volume            Pop             Lap          electrons
  1    1    1      O    8   --   6.70899524E+01  8.40141059E+00 -2.22955671E+00  6.39695593E+00
  2    2    2      O    8   --   5.37030558E+01  8.33628609E+00 -2.70462081E+00  6.32509597E+00
  3    3    3      O    8   --   5.38540855E+01  8.33172041E+00 -2.70132475E+00  6.32217519E+00
  4    4    4      O    8   --   5.85148825E+01  8.34954988E+00 -2.16019577E+00  6.33531039E+00
  5    5    1      O    8   --   6.70899524E+01  8.40141059E+00 -2.22955671E+00  6.39695593E+00
  6    6    5      O    8   --   5.39792971E+01  8.33401173E+00 -2.70396134E+00  6.32476933E+00
  7    7    6      O    8   --   5.38607543E+01  8.35825365E+00 -2.71520604E+00  6.32119122E+00
  8    8    7      O    8   --   6.51452857E+01  8.39349544E+00 -2.26892791E+00  6.36992343E+00
  9    9    8      O    8   --   6.60866281E+01  8.42363129E+00 -2.21627898E+00  6.38289049E+00
  10   10   5      O    8   --   5.39792971E+01  8.33401173E+00 -2.70396134E+00  6.32476933E+00
  11   11   6      O    8   --   5.38607543E+01  8.35825365E+00 -2.71520604E+00  6.32119122E+00
  12   12   9      O    8   --   6.66220729E+01  8.40533360E+00 -2.32142976E+00  6.39661200E+00
  13   13   8      O    8   --   6.60866281E+01  8.42363129E+00 -2.21627898E+00  6.38289049E+00
  14   14   10     O    8   --   5.32768117E+01  8.33691045E+00 -2.69596360E+00  6.32181417E+00
  15   15   11     O    8   --   5.32614268E+01  8.33160813E+00 -2.70979800E+00  6.31689452E+00
  16   16   4      O    8   --   5.85148825E+01  8.34954988E+00 -2.16019577E+00  6.33531039E+00
  17   17   12     O    8   --   6.70207218E+01  8.38075996E+00 -2.25543229E+00  6.36739587E+00
  18   18   10     O    8   --   5.32768117E+01  8.33691045E+00 -2.69596360E+00  6.32181417E+00
  19   19   11     O    8   --   5.32614268E+01  8.33160813E+00 -2.70979800E+00  6.31689452E+00
  20   20   7      O    8   --   6.51452857E+01  8.39349544E+00 -2.26892791E+00  6.36992343E+00
  21   21   12     O    8   --   6.70207218E+01  8.38075996E+00 -2.25543229E+00  6.36739587E+00
  22   22   2      O    8   --   5.37030558E+01  8.33628609E+00 -2.70462081E+00  6.32509597E+00
  23   23   3      O    8   --   5.38540855E+01  8.33172041E+00 -2.70132475E+00  6.32217519E+00
  24   24   9      O    8   --   6.66220729E+01  8.40533360E+00 -2.32142976E+00  6.39661200E+00
  25   25   13     Na   11  --   1.40652831E+02  1.06565256E+01  1.28878471E+00  6.68753447E+00
  26   26   14     K    19  --   2.06803594E+02  1.89038576E+01  1.46461807E+00  8.60237875E+00
  27   27   15     K    19  --   2.02884624E+02  1.90177987E+01  1.45248145E+00  8.60232312E+00
  28   28   16     Ca   20  --   1.86404210E+02  1.96710981E+01  3.68894504E+00  9.61382846E+00
  29   29   16     Ca   20  --   1.86404210E+02  1.96710981E+01  3.68894504E+00  9.61382846E+00
  30   30   17     Ca   20  --   1.61218274E+02  2.13131482E+01  3.88947536E+00  9.68251220E+00
  31   31   17     Ca   20  --   1.61218274E+02  2.13131482E+01  3.88947536E+00  9.68251220E+00
  32   32   18     Ca   20  --   1.73195718E+02  1.94913386E+01  3.77948505E+00  9.64702482E+00
  33   33   18     Ca   20  --   1.73195718E+02  1.94913386E+01  3.77948505E+00  9.64702482E+00
  34   34   19     Cu   29  --   1.28536843E+02  3.11590182E+01  2.37681865E-01  1.07392593E+01
  35   35   20     Ta   73  --   1.51643656E+02  7.06951203E+01  5.06174186E+00  1.23330808E+01
  36   36   21     Ta   73  --   1.48461498E+02  7.02124600E+01  5.14604516E+00  1.23275559E+01
  37   37   22     Ta   73  --   1.43621130E+02  7.05915625E+01  5.15261704E+00  1.23537165E+01
  38   38   20     Ta   73  --   1.51643656E+02  7.06951203E+01  5.06174186E+00  1.23330808E+01
  39   39   21     Ta   73  --   1.48461498E+02  7.02124600E+01  5.14604516E+00  1.23275559E+01
  40   40   22     Ta   73  --   1.43621130E+02  7.05915625E+01  5.15261704E+00  1.23537165E+01
  41   41   23     Tl   81  --   2.26052697E+02  8.32239927E+01  8.11030094E-01  1.45192852E+01
  42   42   24     Tl   81  --   2.18713791E+02  1.73150337E+02  6.74176689E-01  1.45717257E+01
------------------------------------------------------------------------------------------------
  Sum                            4.47756330E+03  1.08082693E+03 -1.79571813E-09  3.48000001E+02
```

critic2 took 57.9 s, reading the grids included, with 16 threads (AMD EPYC).

| Element | Valence | Mean N | Hirshfeld charge (e) | Bader charge (e) |
| --- | --- | --- | --- | --- |
| K | 9 | 8.602 | +0.398 | +0.860 |
| Na | 7 | 6.688 | +0.312 | +0.872 |
| Ca | 10 | 9.648 | +0.352 | +1.592 |
| Ta | 13 | 12.338 | +0.662 | +2.880 |
| Tl | 15 | 14.546 | +0.455 | +0.700 |
| Cu | 11 | 10.739 | +0.261 | +0.578 |
| O | 6 | 6.348 | -0.348 | -1.308 |

The nominal charges are oxidation states that were assumed with the composition, and not calculated, so they need not be this structure's. Against them the mean Bader charges are K +0.86 for +1 (86%), Na +0.87 for +1 (87%), Ca +1.59 for +2 (80%), Ta +2.88 for +5 (58%), Tl +0.70 for +1 (70%), Cu +0.58 for +1 (58%) and O -1.31 for -2 (65%).

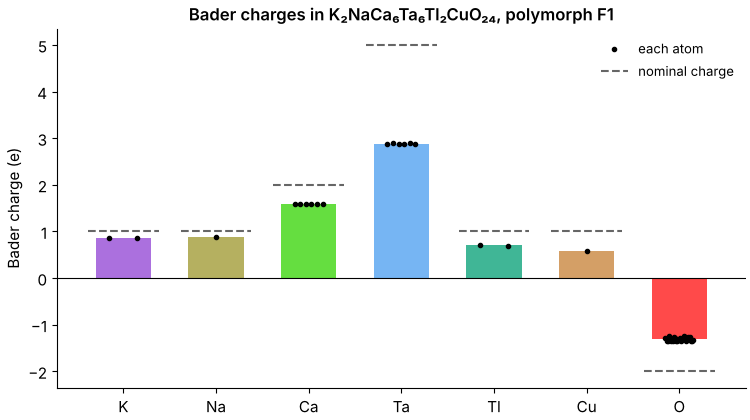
Ordering F1-19 (Cm). The Bader charge of each atom (dots) and each element's mean (bars), with the assumed nominal charges (dashed).

Neighbours are pairs with no third atom in the sphere that they span, and within 1.2 times either atom's nearest distance, with each distance scaled by the two covalent radii. A contact with under a fifth of the density of the densest one between the same elements is left out, as is one whose line dips twice. Along each pair's straight line the density of all electrons was interpolated, and its least value found. That lies close to the bond critical point of an unbent bond. It is low where closed shells touch, and higher where electrons are shared. Its place divides the distance into two radii.

| Pair | Distance (Å) | In the cell | Least density (e/Å³) | First radius (Å) | Second radius (Å) |
| --- | --- | --- | --- | --- | --- |
| Cu–O4 | 1.784 | 2 | 0.917 | 0.87 | 0.91 |
| Ta2–O1 | 1.864 | 2 | 1.216 | 0.99 | 0.88 |
| Ta1–O8 | 1.865 | 2 | 1.214 | 0.99 | 0.88 |
| Ta3–O12 | 1.884 | 2 | 1.157 | 1.00 | 0.89 |
| Ta3–O7 | 1.891 | 2 | 1.136 | 1.00 | 0.89 |
| Ta1–O9 | 1.893 | 2 | 1.131 | 1.00 | 0.89 |
| Ta2–O4 | 1.928 | 2 | 1.010 | 1.02 | 0.91 |
| Ta2–O3 | 1.962 | 2 | 0.963 | 1.04 | 0.92 |
| Ta3–O10 | 1.962 | 2 | 0.960 | 1.02 | 0.94 |
| Ta1–O5 | 1.972 | 2 | 0.941 | 1.05 | 0.93 |
| Ta2–O2 | 1.974 | 2 | 0.934 | 1.05 | 0.93 |
| Ta1–O6 | 1.980 | 2 | 0.920 | 1.03 | 0.95 |
| Ta3–O11 | 1.991 | 2 | 0.894 | 1.04 | 0.96 |
| Ta2–O11 | 2.132 | 2 | 0.630 | 1.11 | 1.02 |
| Ta3–O6 | 2.176 | 2 | 0.567 | 1.13 | 1.04 |
| Ta3–O2 | 2.196 | 2 | 0.540 | 1.14 | 1.05 |
| Ta1–O10 | 2.202 | 2 | 0.530 | 1.15 | 1.06 |
| Ta2–O5 | 2.207 | 2 | 0.527 | 1.15 | 1.06 |
| Ta1–O3 | 2.232 | 2 | 0.494 | 1.16 | 1.07 |
| Ca2–O8 | 2.262 | 2 | 0.328 | 1.13 | 1.13 |
| Ca2–O4 | 2.270 | 2 | 0.322 | 1.14 | 1.14 |
| Ca3–O2 | 2.272 | 2 | 0.315 | 1.14 | 1.14 |
| Ca3–O12 | 2.274 | 2 | 0.319 | 1.14 | 1.14 |
| Ca1–O1 | 2.278 | 2 | 0.316 | 1.14 | 1.14 |
| Ca1–O7 | 2.280 | 2 | 0.314 | 1.14 | 1.14 |
| Ca3–O3 | 2.283 | 2 | 0.306 | 1.14 | 1.14 |
| Ca2–O10 | 2.286 | 2 | 0.303 | 1.14 | 1.14 |
| Ca1–O5 | 2.288 | 2 | 0.303 | 1.14 | 1.14 |
| Ca2–O11 | 2.289 | 2 | 0.301 | 1.14 | 1.14 |
| Ca1–O6 | 2.311 | 2 | 0.286 | 1.16 | 1.16 |
| Ca3–O9 | 2.319 | 2 | 0.290 | 1.16 | 1.16 |
| Ca3–O10 | 2.397 | 2 | 0.240 | 1.20 | 1.20 |
| Ca2–O3 | 2.406 | 2 | 0.235 | 1.20 | 1.20 |
| Ca3–O6 | 2.408 | 2 | 0.234 | 1.20 | 1.20 |
| Ca1–O2 | 2.412 | 2 | 0.232 | 1.21 | 1.21 |
| Ca2–O5 | 2.432 | 2 | 0.221 | 1.22 | 1.22 |
| Ca1–O11 | 2.452 | 2 | 0.210 | 1.23 | 1.23 |
| Tl2–O12 | 2.544 | 2 | 0.263 | 1.35 | 1.20 |
| Tl1–O7 | 2.563 | 2 | 0.253 | 1.36 | 1.20 |
| Na–O8 | 2.212 | 2 | 0.194 | 1.00 | 1.22 |
| Na–O9 | 2.400 | 2 | 0.127 | 1.08 | 1.32 |
| Tl2–Cu | 2.930 | 1 | 0.181 | 1.58 | 1.35 |
| Tl1–Cu | 3.286 | 1 | 0.100 | 1.77 | 1.51 |
| K1–O1 | 2.685 | 2 | 0.127 | 1.37 | 1.32 |
| K2–O1 | 2.711 | 2 | 0.120 | 1.38 | 1.33 |
| K1–O9 | 2.831 | 2 | 0.096 | 1.42 | 1.42 |
| Tl1–Tl2 | 3.555 | 1 | 0.061 | 1.78 | 1.78 |
| K2–Cu | 3.154 | 1 | 0.065 | 1.55 | 1.61 |
| K1–Cu | 3.392 | 1 | 0.042 | 1.63 | 1.76 |
| Ca2–Tl1 | 3.652 | 2 | 0.034 | 1.61 | 2.05 |
| Ca2–Tl2 | 3.822 | 2 | 0.025 | 1.64 | 2.18 |
| K2–Ca3 | 3.610 | 2 | 0.021 | 1.84 | 1.77 |
| K2–Na | 3.331 | 1 | 0.019 | 1.83 | 1.50 |
| K1–Na | 3.393 | 1 | 0.021 | 1.90 | 1.49 |
| Na–Tl2 | 3.750 | 1 | 0.017 | 1.46 | 2.29 |

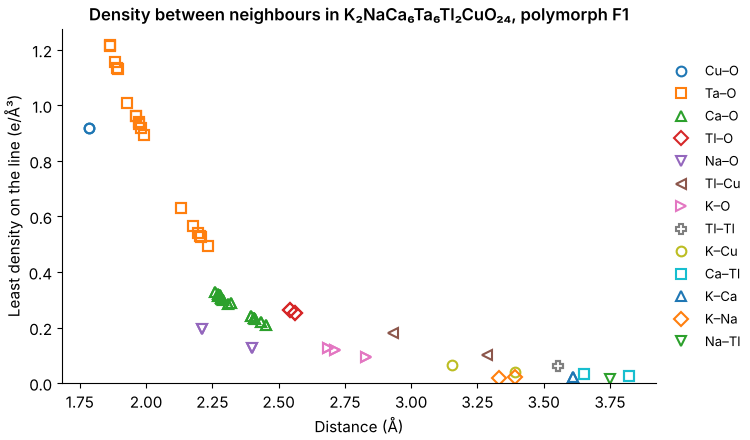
Ordering F1-19 (Cm). The least electron density on the straight line between each pair of neighbours, against their distance.

This is the density in e/Å³ along the densest contact of each pair of elements, against the share of the way from the first atom to the second.

| Share | Cu–O, 1.78 Å | Ta–O, 1.86 Å | Ca–O, 2.26 Å | Tl–O, 2.54 Å | Na–O, 2.21 Å | Tl–Cu, 2.93 Å | K–O, 2.69 Å | Tl–Tl, 3.56 Å | K–Cu, 3.15 Å | Ca–Tl, 3.65 Å | K–Ca, 3.61 Å | K–Na, 3.39 Å | Na–Tl, 3.75 Å |
| --- | --- | --- | --- | --- | --- | --- | --- | --- | --- | --- | --- | --- | --- |
| 0.15 | 42.8 | 120 | 7.87 | 29.3 | 12.8 | 19.5 | 4.91 | 11.1 | 4.08 | 3.96 | 3.45 | 3.73 | 2.15 |
| 0.20 | 24.6 | 36.5 | 5.3 | 12.9 | 5.52 | 8.06 | 3.47 | 3.72 | 2.54 | 1.64 | 1.74 | 2.08 | 0.5 |
| 0.25 | 11.8 | 14.5 | 3.63 | 5.94 | 2.31 | 3.24 | 2.14 | 1.31 | 1.26 | 0.569 | 0.72 | 0.934 | 0.127 |
| 0.30 | 5.4 | 7.52 | 2.13 | 2.68 | 0.978 | 1.4 | 1.15 | 0.527 | 0.572 | 0.191 | 0.28 | 0.387 | 0.0387 |
| 0.35 | 2.58 | 4.25 | 1.16 | 1.27 | 0.445 | 0.691 | 0.579 | 0.239 | 0.254 | 0.0724 | 0.11 | 0.159 | 0.0191 |
| 0.40 | 1.42 | 2.51 | 0.639 | 0.658 | 0.245 | 0.389 | 0.294 | 0.122 | 0.122 | 0.039 | 0.0476 | 0.0691 | 0.0167 |
| 0.45 | 1 | 1.63 | 0.398 | 0.387 | 0.194 | 0.251 | 0.168 | 0.0746 | 0.0736 | 0.0346 | 0.0264 | 0.0356 | 0.0216 |
| 0.50 | 0.92 | 1.27 | 0.328 | 0.279 | 0.226 | 0.192 | 0.128 | 0.0613 | 0.0656 | 0.0443 | 0.0209 | 0.024 | 0.0339 |
| 0.55 | 1.05 | 1.24 | 0.374 | 0.269 | 0.326 | 0.182 | 0.146 | 0.0735 | 0.0833 | 0.0706 | 0.0231 | 0.0209 | 0.0591 |
| 0.60 | 1.37 | 1.46 | 0.527 | 0.342 | 0.512 | 0.217 | 0.222 | 0.119 | 0.128 | 0.126 | 0.0354 | 0.0231 | 0.109 |
| 0.65 | 1.89 | 1.92 | 0.826 | 0.52 | 0.841 | 0.324 | 0.38 | 0.235 | 0.218 | 0.242 | 0.076 | 0.0341 | 0.212 |
| 0.70 | 2.68 | 2.66 | 1.37 | 0.883 | 1.41 | 0.605 | 0.694 | 0.521 | 0.426 | 0.508 | 0.206 | 0.0779 | 0.444 |
| 0.75 | 3.8 | 3.77 | 2.27 | 1.58 | 2.35 | 1.38 | 1.32 | 1.3 | 0.977 | 1.2 | 0.607 | 0.241 | 1.04 |
| 0.80 | 5.24 | 5.24 | 3.74 | 2.82 | 3.84 | 3.97 | 2.48 | 3.71 | 2.82 | 3.32 | 1.72 | 0.861 | 2.92 |
| 0.85 | 7.16 | 7.12 | 5.77 | 4.8 | 5.87 | 13.2 | 4.46 | 11.1 | 9.99 | 10.2 | 4.06 | 3.26 | 9.3 |

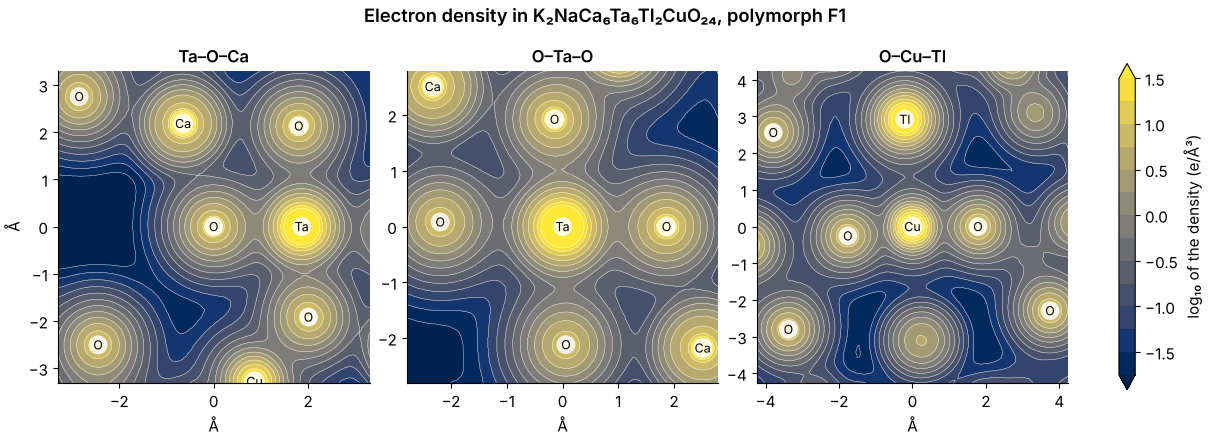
Ordering F1-19 (Cm). The density of all electrons in planes through Ta–O–Ca, O–Ta–O and O–Cu–Tl, with contours a quarter of a decade apart. Atoms within 0.35 Å of a plane are labelled.

The electron localisation function, ELF, is near 1 where electrons pair, 0.5 in a uniform gas, and near 0 between closed shells. It was found from the smooth valence orbitals on a grid of 50×60×60 points, so it is only qualitative near a nucleus, and means nothing inside the cores. These are its values along the same lines.

| Share | Cu–O | Ta–O | Ca–O | Tl–O | Na–O | Tl–Cu | K–O | Tl–Tl | K–Cu | Ca–Tl | K–Ca | K–Na | Na–Tl |
| --- | --- | --- | --- | --- | --- | --- | --- | --- | --- | --- | --- | --- | --- |
| 0.25 | 0.02 | 0.84 | 0.85 | 0.14 | 0.29 | 0.21 | 0.87 | 0.34 | 0.86 | 0.71 | 0.83 | 0.84 | 0.12 |
| 0.30 | 0.05 | 0.81 | 0.83 | 0.22 | 0.30 | 0.35 | 0.85 | 0.39 | 0.78 | 0.29 | 0.67 | 0.71 | 0.01 |
| 0.35 | 0.09 | 0.72 | 0.70 | 0.31 | 0.17 | 0.41 | 0.72 | 0.29 | 0.51 | 0.04 | 0.31 | 0.40 | 0.01 |
| 0.40 | 0.12 | 0.52 | 0.40 | 0.31 | 0.03 | 0.37 | 0.37 | 0.17 | 0.14 | 0.01 | 0.05 | 0.10 | 0.01 |
| 0.45 | 0.17 | 0.33 | 0.12 | 0.20 | 0.02 | 0.29 | 0.09 | 0.07 | 0.03 | 0.02 | 0.01 | 0.02 | 0.05 |
| 0.50 | 0.30 | 0.27 | 0.09 | 0.11 | 0.17 | 0.21 | 0.04 | 0.04 | 0.04 | 0.07 | 0.01 | 0.01 | 0.20 |
| 0.55 | 0.52 | 0.39 | 0.22 | 0.14 | 0.43 | 0.17 | 0.09 | 0.06 | 0.11 | 0.22 | 0.01 | 0.01 | 0.40 |
| 0.60 | 0.74 | 0.59 | 0.51 | 0.32 | 0.69 | 0.18 | 0.36 | 0.16 | 0.22 | 0.39 | 0.01 | 0.01 | 0.47 |
| 0.65 | 0.84 | 0.75 | 0.76 | 0.59 | 0.81 | 0.20 | 0.65 | 0.28 | 0.25 | 0.44 | 0.06 | 0.01 | 0.45 |
| 0.70 | 0.84 | 0.82 | 0.83 | 0.77 | 0.84 | 0.23 | 0.79 | 0.38 | 0.25 | 0.47 | 0.34 | 0.03 | 0.45 |
| 0.75 | 0.79 | 0.79 | 0.85 | 0.83 | 0.84 | 0.24 | 0.84 | 0.34 | 0.26 | 0.41 | 0.72 | 0.21 | 0.41 |

| Pair | Mean ELF where the density is least |
| --- | --- |
| Cu–O | 0.26 |
| Ta–O | 0.27 |
| Ca–O | 0.07 |
| Tl–O | 0.11 |
| Na–O | 0.02 |
| Tl–Cu | 0.15 |
| K–O | 0.04 |
| Tl–Tl | 0.04 |
| K–Cu | 0.03 |
| Ca–Tl | 0.01 |
| K–Ca | 0.01 |
| K–Na | 0.01 |
| Na–Tl | 0.01 |

Its maxima above 0.6 that lie over 0.45 Å from every nucleus mark bonding pairs, lone pairs, or the closed outer shell of an anion or a cation. One this close to a heavy atom can lie inside its core. In a void with almost no density the function is unreliable. Those over 0.5 Å beyond the nearest atom's covalent radius aren't listed. This is the highest beside each site.

| Nearest site | ELF | Fractional position | Distance (Å) | Next nearest | Its distance (Å) |
| --- | --- | --- | --- | --- | --- |
| K2 | 0.88 | 0.560 0.950 0.933 | 0.71 | O1 | 2.52 |
| K1 | 0.88 | 0.160 0.967 0.967 | 0.68 | O1 | 2.28 |
| Ca2 | 0.87 | 0.500 0.267 0.567 | 0.61 | O8 | 2.07 |
| Ca1 | 0.87 | 0.260 0.883 0.583 | 0.59 | O7 | 2.07 |
| Ca3 | 0.87 | 0.820 0.233 0.917 | 0.61 | O3 | 1.96 |
| Ta1 | 0.87 | 0.760 0.917 0.583 | 0.46 | O8 | 1.72 |
| Ta3 | 0.87 | 0.000 0.567 0.233 | 0.46 | O12 | 1.69 |
| Ta2 | 0.87 | 0.320 0.883 0.233 | 0.49 | O2 | 1.66 |
| O12 | 0.87 | 0.980 0.117 0.317 | 0.59 | Ca3 | 1.92 |
| O7 | 0.87 | 0.120 0.700 0.500 | 0.58 | Ca1 | 1.89 |
| O8 | 0.87 | 0.640 0.450 0.650 | 0.60 | Ca2 | 1.88 |
| O1 | 0.86 | 0.320 0.817 0.983 | 0.59 | Ca1 | 2.20 |
| O4 | 0.86 | 0.440 0.383 0.150 | 0.59 | Ca2 | 1.78 |
| O6 | 0.86 | 0.000 0.933 0.533 | 0.62 | Ca1 | 1.76 |
| O9 | 0.86 | 0.800 0.850 0.017 | 0.63 | Ca3 | 2.14 |
| O10 | 0.86 | 0.760 0.217 0.617 | 0.60 | Ca2 | 1.74 |
| O11 | 0.86 | 0.340 0.217 0.617 | 0.57 | Ca2 | 1.76 |
| O3 | 0.86 | 0.660 0.833 0.267 | 0.60 | Ca3 | 1.81 |
| O2 | 0.86 | 0.100 0.317 0.883 | 0.60 | Ca3 | 1.78 |
| O5 | 0.86 | 0.420 0.933 0.533 | 0.58 | Ca1 | 1.75 |

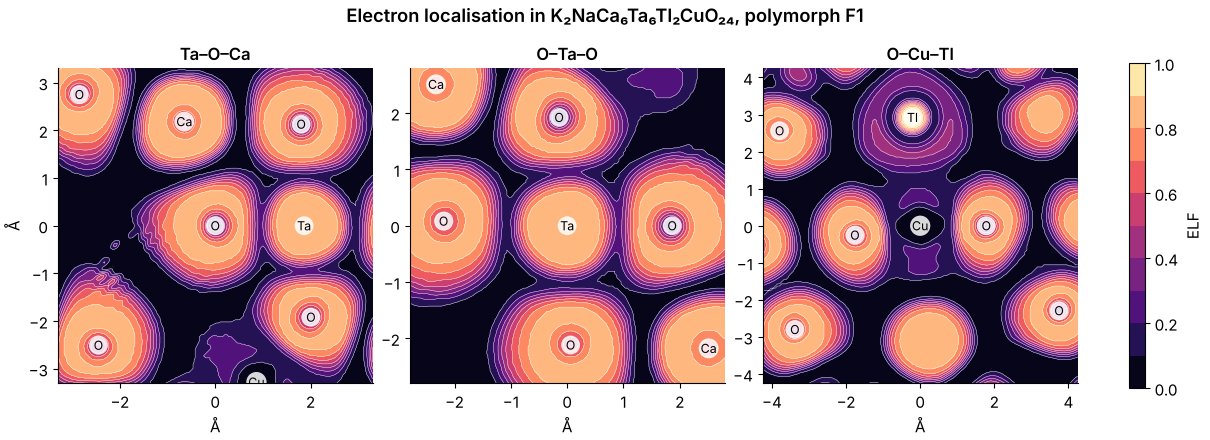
Ordering F1-19 (Cm). The electron localisation function of the valence electrons in planes through Ta–O–Ca, O–Ta–O and O–Cu–Tl. Atoms within 0.35 Å of a plane are labelled, and values inside their cores mean nothing. Any specks or ragged edges where the density is low are numerical noise.

VASP averages an electron's electrostatic energy in the smooth density over a small sphere round each nucleus. Between atoms of one element, a lower energy tends to bind the core electrons more tightly. It isn't a core level, which also feels exchange and correlation, and the true shape of the atom's own shells inside its sphere. So calculated core levels can split by more or less. These are VASP's values in eV, with the atoms in order of atomic number.

```
 average (electrostatic) potential at core
       1-119.2350       2-119.4735       3-119.4614       4-119.9247       5-119.2350
       6-119.3888       7-119.4651       8-119.3213       9-119.1518      10-119.3888
      11-119.4651      12-119.2379      13-119.1518      14-119.5027      15-119.5831
      16-119.9247      17-119.3095      18-119.5027      19-119.5831      20-119.3213
      21-119.3095      22-119.4735      23-119.4614      24-119.2379      25 -49.1049
      26 -82.1309      27 -82.2483      28 -97.9287      29 -97.9287      30 -97.8452
      31 -97.8452      32 -97.9010      33 -97.9010      34 -60.0704      35 -96.6141
      36 -96.7901      37 -96.7003      38 -96.6141      39 -96.7901      40 -96.7003
      41 -54.4696      42 -54.3537
```

| Site | Energy at the core (eV) | Below the element's mean (eV) | Madelung potential of the Bader charges (V) | Of the nominal charges (V) |
| --- | --- | --- | --- | --- |
| K1 | -82.131 | -0.06 | -8.26 | -11.82 |
| K2 | -82.248 | +0.06 | -8.18 | -11.93 |
| Na | -49.105 | 0.00 | -9.88 | -13.84 |
| Ca1 | -97.929 | +0.04 | -16.67 | -22.06 |
| Ca2 | -97.845 | -0.05 | -16.38 | -21.43 |
| Ca3 | -97.901 | +0.01 | -16.49 | -21.72 |
| Ta1 | -96.614 | -0.09 | -29.79 | -48.59 |
| Ta2 | -96.790 | +0.09 | -30.14 | -48.87 |
| Ta3 | -96.700 | 0.00 | -30.05 | -48.87 |
| Tl1 | -54.470 | +0.06 | -7.82 | -12.15 |
| Tl2 | -54.354 | -0.06 | -7.45 | -11.69 |
| Cu | -60.070 | 0.00 | -8.74 | -15.32 |
| O1 | -119.235 | -0.19 | +14.74 | +22.87 |
| O2 | -119.474 | +0.05 | +16.97 | +27.46 |
| O3 | -119.461 | +0.04 | +16.90 | +27.40 |
| O4 | -119.925 | +0.50 | +14.70 | +23.98 |
| O5 | -119.389 | -0.03 | +16.83 | +27.29 |
| O6 | -119.465 | +0.04 | +16.89 | +27.50 |
| O7 | -119.321 | -0.10 | +13.56 | +21.90 |
| O8 | -119.152 | -0.27 | +15.07 | +23.61 |
| O9 | -119.238 | -0.18 | +15.21 | +22.94 |
| O10 | -119.503 | +0.08 | +16.93 | +27.70 |
| O11 | -119.583 | +0.16 | +17.05 | +27.83 |
| O12 | -119.309 | -0.11 | +13.65 | +22.19 |

The Madelung potentials are Ewald sums over point charges at the other nuclei. A higher one binds electrons more tightly, but it leaves out the atom's own charge and the shapes of its neighbours, so it need not follow small shifts. Their energy, E = ½ Σ qV, is -14.39 eV per atom with the Bader charges and -35.85 with the nominal ones.

### Means over the orderings

The weights are scaled to add to one: 0.811 and 0.189. The spread is the weighted standard deviation.

| Element | Bader charge (e) | Spread between orderings (e) | Volume (Å³) |
| --- | --- | --- | --- |
| K | +0.861 | 0.000 | 23.27 |
| Na | +0.874 | 0.001 | 10.23 |
| Ca | +1.592 | 0.000 | 12.14 |
| Ta | +2.879 | 0.000 | 9.61 |
| Tl | +0.695 | 0.003 | 31.28 |
| Cu | +0.566 | 0.006 | 22.83 |
| O | -1.307 | 0.000 | 16.33 |

| Pair | Distance (Å) | Least density (e/Å³) | Orderings that have it |
| --- | --- | --- | --- |
| Cu–O | 1.777 | 0.934 | F1-1 (Cm) and F1-19 (Cm) |
| Ta–O | 2.019 | 0.875 | F1-1 (Cm) and F1-19 (Cm) |
| Ca–O | 2.329 | 0.282 | F1-1 (Cm) and F1-19 (Cm) |
| Tl–O | 2.635 | 0.229 | F1-1 (Cm) and F1-19 (Cm) |
| Tl–Cu | 2.920 | 0.179 | F1-1 (Cm) and F1-19 (Cm) |
| Na–O | 2.319 | 0.153 | F1-1 (Cm) and F1-19 (Cm) |
| K–O | 2.722 | 0.119 | F1-1 (Cm) and F1-19 (Cm) |
| Tl–Tl | 3.390 | 0.101 | F1-1 (Cm) and F1-19 (Cm) |
| K–Cu | 3.327 | 0.047 | F1-1 (Cm) and F1-19 (Cm) |
| Ca–Tl | 3.765 | 0.028 | F1-1 (Cm) and F1-19 (Cm) |
| K–Na | 3.240 | 0.024 | F1-1 (Cm) and F1-19 (Cm) |
| Na–Tl | 3.581 | 0.021 | F1-1 (Cm) and F1-19 (Cm) |
| K–K | 4.147 | 0.004 | F1-1 (Cm) |
| K–Ca | 3.610 | 0.021 | F1-19 (Cm) |

## Thermal expansion and heat capacity of polymorph F1

The phonons here are calculated in the learned interatomic potential that was used for the structure search.

A harmonic crystal doesn't expand. A real one does because its frequencies change with strain, so that straining it can lower the phonons' free energy at the cost of some elastic energy. Two routes are taken. The first expands to first order about the static structure, which gives every direction. The second finds the least of the free energy over several volumes, which also gives the bulk modulus against temperature, but it keeps the static shape of the cell at each volume. Neither includes the change of frequency that the phonons' own amplitudes bring.

Polymorph F1 is an ensemble of orderings. The values are for ordering F1-1 (Cm, 42 atoms) and ordering F1-19 (Cm, 42 atoms), which stand for 80% and 19% of its weight at 300 K, each for itself and for any uncalculated orderings that are assigned to it. Its values are their averages with those weights, scaled to add up to one, at every temperature, and a spread is their weighted standard deviation. Each is a periodic ordering, so disorder within a crystal isn't included.

### Ordering F1-1

The ordering (Cm, 42 atoms) was taken from DFT and relaxed again in the learned potential, since phonons need a structure at rest in the forces that are used. Its volume went from 15.828 to 15.914 Å³ per atom, a change of 0.5%, and the furthest that an atom moved within the cell was 0.077 Å. The conventional cell is then a = 11.046, b = 16.285 and c = 8.148 Å, with α = 90.0°, β = 114.2° and γ = 90.0°.

The force constants come from moving each of the 42 atoms of the primitive cell by ±0.02 Å along three axes, in a supercell of 2562 atoms whose shortest repeat is 36.9 Å. On a mesh of 8×8×8 wave vectors, which avoids Γ, the frequencies reach 24.79 THz and average 9.97 THz. As interpolated, the lowest is imaginary, at 0.21i THz, and the 0.01% of the modes that are imaginary or under 0.1 THz are left out of every sum.

The softest interpolated modes were calculated again in supercells that hold their wave vectors, which are given in the conventional cell's reciprocal axes.

| q | Atoms in the supercell | Lowest mode as interpolated (THz) | Calculated directly (THz) |
| --- | --- | --- | --- |
| (−2/11, 0, 1/11) | 462 | 0.23i | 0.25 |
| (−1/4, 0, 0) | 336 | 0.10i | 0.35 |

The mesh's modes are spread as follows, per atom of the crystal. Each mode is divided among the elements by their shares of its kinetic energy.

| Frequency (THz) | All | O | Na | K | Ca | Cu | Ta | Tl |
| --- | --- | --- | --- | --- | --- | --- | --- | --- |
| 0.00 to 0.83 | 0.0088 | 0.0014 | 0.0001 | 0.0003 | 0.0008 | 0.0002 | 0.0039 | 0.0022 |
| 0.83 to 1.65 | 0.1466 | 0.0076 | 0.0012 | 0.0221 | 0.0038 | 0.0021 | 0.0215 | 0.0883 |
| 1.65 to 2.48 | 0.1497 | 0.0182 | 0.0022 | 0.0236 | 0.0084 | 0.0087 | 0.0487 | 0.0400 |
| 2.48 to 3.31 | 0.1785 | 0.0257 | 0.0058 | 0.0221 | 0.0116 | 0.0161 | 0.0901 | 0.0072 |
| 3.31 to 4.13 | 0.1356 | 0.0140 | 0.0109 | 0.0416 | 0.0071 | 0.0142 | 0.0464 | 0.0015 |
| 4.13 to 4.96 | 0.1760 | 0.0387 | 0.0197 | 0.0166 | 0.0240 | 0.0081 | 0.0673 | 0.0016 |
| 4.96 to 5.79 | 0.1560 | 0.0543 | 0.0045 | 0.0060 | 0.0479 | 0.0039 | 0.0386 | 0.0007 |
| 5.79 to 6.61 | 0.1554 | 0.0803 | 0.0030 | 0.0071 | 0.0454 | 0.0031 | 0.0161 | 0.0004 |
| 6.61 to 7.44 | 0.1745 | 0.0862 | 0.0023 | 0.0020 | 0.0684 | 0.0031 | 0.0121 | 0.0004 |
| 7.44 to 8.27 | 0.1268 | 0.0423 | 0.0032 | 0.0007 | 0.0695 | 0.0013 | 0.0095 | 0.0002 |
| 8.27 to 9.09 | 0.1437 | 0.0629 | 0.0115 | 0.0002 | 0.0501 | 0.0012 | 0.0176 | 0.0001 |
| 9.09 to 9.92 | 0.1616 | 0.1055 | 0.0036 | 0.0002 | 0.0390 | 0.0022 | 0.0111 | 0.0001 |
| 9.92 to 10.74 | 0.1242 | 0.0990 | 0.0007 | 0.0001 | 0.0190 | 0.0011 | 0.0042 | 0.0001 |
| 10.74 to 11.57 | 0.1350 | 0.1183 | 0.0011 | 0.0001 | 0.0116 | 0.0003 | 0.0034 | 0.0001 |
| 11.57 to 12.40 | 0.0992 | 0.0876 | 0.0003 | 0.0001 | 0.0061 | 0.0004 | 0.0047 | 0.0000 |
| 12.40 to 13.22 | 0.0751 | 0.0683 | 0.0002 | 0.0001 | 0.0036 | 0.0002 | 0.0027 | 0.0000 |
| 13.22 to 14.05 | 0.0972 | 0.0911 | 0.0002 | 0.0000 | 0.0038 | 0.0002 | 0.0018 | 0.0000 |
| 14.05 to 14.88 | 0.1071 | 0.1022 | 0.0005 | 0.0000 | 0.0026 | 0.0004 | 0.0013 | 0.0000 |
| 14.88 to 15.70 | 0.0773 | 0.0720 | 0.0001 | 0.0000 | 0.0023 | 0.0010 | 0.0018 | 0.0000 |
| 15.70 to 16.53 | 0.0061 | 0.0055 | 0.0000 | 0.0000 | 0.0001 | 0.0000 | 0.0005 | 0.0000 |
| 16.53 to 17.36 | 0.0185 | 0.0169 | 0.0000 | 0.0000 | 0.0003 | 0.0000 | 0.0013 | 0.0000 |
| 17.36 to 18.18 | 0.0459 | 0.0430 | 0.0000 | 0.0000 | 0.0003 | 0.0000 | 0.0024 | 0.0000 |
| 18.18 to 19.01 | 0.0809 | 0.0762 | 0.0000 | 0.0000 | 0.0005 | 0.0000 | 0.0042 | 0.0000 |
| 19.01 to 19.84 | 0.1089 | 0.1029 | 0.0000 | 0.0000 | 0.0006 | 0.0001 | 0.0053 | 0.0000 |
| 19.84 to 20.66 | 0.0728 | 0.0681 | 0.0000 | 0.0000 | 0.0003 | 0.0005 | 0.0039 | 0.0000 |
| 20.66 to 21.49 | 0.0526 | 0.0485 | 0.0000 | 0.0000 | 0.0003 | 0.0015 | 0.0023 | 0.0000 |
| 21.49 to 22.32 | 0.0397 | 0.0370 | 0.0000 | 0.0000 | 0.0003 | 0.0000 | 0.0023 | 0.0000 |
| 22.32 to 23.14 | 0.0033 | 0.0031 | 0.0000 | 0.0000 | 0.0000 | 0.0000 | 0.0003 | 0.0000 |
| 23.14 to 23.97 | 0.0490 | 0.0477 | 0.0000 | 0.0000 | 0.0003 | 0.0000 | 0.0010 | 0.0000 |
| 23.97 to 24.80 | 0.0938 | 0.0898 | 0.0000 | 0.0000 | 0.0005 | 0.0016 | 0.0020 | 0.0000 |

#### Heat capacity and entropy

With x = hν/kT, a mode adds k·x²eˣ/(eˣ − 1)² to the heat capacity, k[x/(eˣ − 1) − ln(1 − e⁻ˣ)] to the entropy, and hν/2 + kT ln(1 − e⁻ˣ) to the free energy. These are averaged over the mesh, and given per atom. The mean square frequency is 140.58 THz², which corresponds to a Debye temperature of (h/k)·√(5⟨ν²⟩/3) = 735 K.

| T (K) | Free energy (meV) | Energy (meV) | Entropy (k) | Cv (k) | Cv (J/(g K)) |
| --- | --- | --- | --- | --- | --- |
| 0 | 61.83 | 61.83 | 0.0000 | 0.0000 | 0.0000 |
| 30 | 61.74 | 62.05 | 0.1179 | 0.2412 | 0.0369 |
| 40 | 61.60 | 62.31 | 0.2049 | 0.3702 | 0.0566 |
| 50 | 61.39 | 62.69 | 0.3015 | 0.4999 | 0.0764 |
| 75 | 60.46 | 64.11 | 0.5645 | 0.8157 | 0.1247 |
| 100 | 58.95 | 66.18 | 0.8395 | 1.1048 | 0.1690 |
| 125 | 56.84 | 68.84 | 1.1141 | 1.3590 | 0.2078 |
| 150 | 54.15 | 72.01 | 1.3817 | 1.5783 | 0.2413 |
| 200 | 47.10 | 79.60 | 1.8860 | 1.9258 | 0.2945 |
| 250 | 37.97 | 88.47 | 2.3442 | 2.1769 | 0.3329 |
| 300 | 26.96 | 98.26 | 2.7580 | 2.3581 | 0.3606 |
| 350 | 14.26 | 108.72 | 3.1320 | 2.4901 | 0.3808 |
| 400 | 0.02 | 119.67 | 3.4712 | 2.5877 | 0.3957 |
| 450 | −15.61 | 130.98 | 3.7804 | 2.6611 | 0.4069 |
| 500 | −32.52 | 142.58 | 4.0638 | 2.7173 | 0.4155 |
| 600 | −69.76 | 166.36 | 4.5667 | 2.7957 | 0.4275 |
| 700 | −111.03 | 190.68 | 5.0018 | 2.8461 | 0.4352 |
| 800 | −155.82 | 215.36 | 5.3842 | 2.8802 | 0.4404 |
| 900 | −203.71 | 240.29 | 5.7249 | 2.9042 | 0.4441 |
| 1000 | −254.38 | 265.40 | 6.0318 | 2.9217 | 0.4468 |

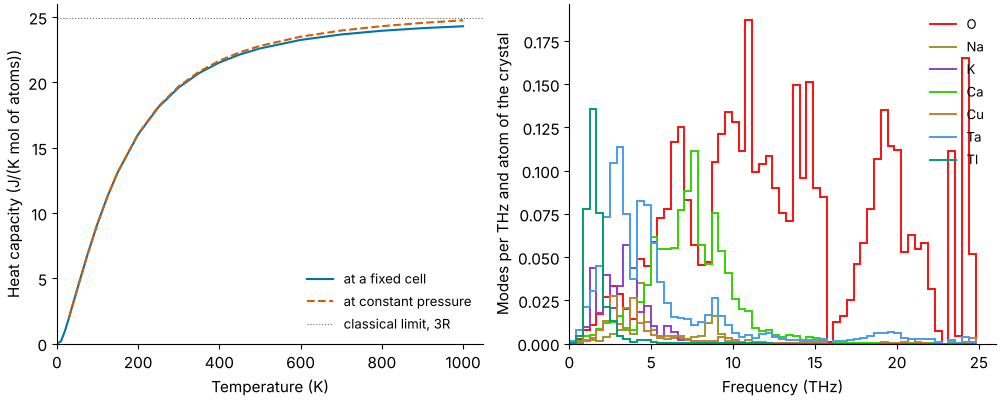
The lattice's heat capacity in ordering F1-1 (left), and the density of the phonons from which it comes, divided among the elements by their shares of each mode's kinetic energy (right).

#### Stiffness

The cell was strained by ±0.6% in each of the six Voigt directions, with shears as engineering strains, and its atoms were relaxed each time. x, y and z are the Cartesian axes in which the conventional cell's unit vectors are a = (−1.000, 0.000, 0.000), b = (0.000, 1.000, 0.000), c = (0.410, 0.000, −0.912). Stresses are in GPa, and positive in tension.

| Strain | xx | yy | zz | yz | xz | xy | Energy (meV/atom) | Largest shift (Å) |
| --- | --- | --- | --- | --- | --- | --- | --- | --- |
| +xx | 1.021 | 0.142 | 0.272 | 0.000 | 0.089 | 0.000 | 0.305 | 0.020 |
| −xx | −1.049 | −0.147 | −0.282 | 0.000 | −0.101 | 0.000 | 0.314 | 0.020 |
| +yy | 0.141 | 0.651 | 0.263 | 0.000 | −0.021 | 0.000 | 0.194 | 0.030 |
| −yy | −0.148 | −0.657 | −0.275 | 0.000 | 0.023 | 0.000 | 0.199 | 0.032 |
| +zz | 0.271 | 0.263 | 0.887 | 0.000 | 0.000 | 0.000 | 0.268 | 0.015 |
| −zz | −0.283 | −0.275 | −0.910 | 0.000 | 0.007 | 0.000 | 0.273 | 0.015 |
| +yz | 0.000 | −0.001 | −0.001 | 0.090 | 0.001 | −0.028 | 0.030 | 0.020 |
| −yz | 0.000 | −0.001 | −0.001 | −0.090 | 0.001 | 0.028 | 0.030 | 0.020 |
| +xz | 0.093 | −0.024 | −0.005 | 0.000 | 0.299 | 0.000 | 0.089 | 0.007 |
| −xz | −0.097 | 0.021 | 0.003 | 0.000 | −0.298 | 0.000 | 0.092 | 0.007 |
| +xy | 0.000 | −0.001 | 0.000 | −0.028 | 0.001 | 0.048 | 0.014 | 0.014 |
| −xy | 0.000 | 0.000 | 0.000 | 0.027 | 0.001 | −0.048 | 0.017 | 0.014 |

Each column of the stiffness is the difference between two such stresses over 0.012. So C₁₁ = (1.021 − (−1.049))/0.012 = 172.5 GPa. Making the matrix symmetric and giving it the relaxed structure's symmetry changes no entry by more than 0.1 GPa.

| C (GPa) | xx | yy | zz | yz | xz | xy |
| --- | --- | --- | --- | --- | --- | --- |
| xx | 172.5 | 24.1 | 46.2 | 0.0 | 15.9 | 0.0 |
| yy | 24.1 | 109.1 | 44.8 | 0.0 | −3.7 | 0.0 |
| zz | 46.2 | 44.8 | 149.8 | 0.0 | −0.6 | 0.0 |
| yz | 0.0 | 0.0 | 0.0 | 15.0 | 0.0 | −4.6 |
| xz | 15.9 | −3.7 | −0.6 | 0.0 | 49.8 | 0.0 |
| xy | 0.0 | 0.0 | 0.0 | −4.6 | 0.0 | 8.0 |

Its least eigenvalue is 5.7 GPa, so it resists every strain. Its inverse is the compliance S, and one over the sum of S's upper left nine entries is the static bulk modulus under even pressure, 70.2 GPa.

#### Grüneisen parameters

The force constants were calculated again in each of the twelve strained cells. A mode with eigenvector e and angular frequency ω then has γᵢ = −⟨e|∂D/∂εᵢ|e⟩/(2ω²) = −∂ln ω/∂εᵢ, where D is the dynamical matrix, and its volume parameter is the mean of γ along x, y and z. The optical modes at Γ are these. Each tensor is given the relaxed structure's symmetry, since a supercell can have less. Modes within 0.005 THz share their mean. No separate long-range electric term is added to the phonons, so the splitting of longitudinal from transverse optical modes is missing at Γ and rough near it.

| Mode | THz | Mostly | γ xx | γ yy | γ zz | γ volume |
| --- | --- | --- | --- | --- | --- | --- |
| 4 | 1.05 | Tl 73% | 1.15 | 0.86 | 3.32 | 1.78 |
| 5 | 1.31 | K 70% | −1.04 | 0.39 | 0.61 | −0.01 |
| 6 | 1.36 | Tl 88% | −0.77 | 0.32 | −0.60 | −0.35 |
| 7 | 1.39 | Tl 92% | 0.62 | 3.77 | 2.18 | 2.19 |
| 8 | 1.69 | Tl 83% | 1.92 | 0.71 | 1.38 | 1.34 |
| 9 | 1.86 | Tl 75% | 0.78 | 2.35 | 1.40 | 1.51 |
| 10 | 1.98 | Tl 68% | 0.63 | 0.29 | 0.48 | 0.47 |
| 11 | 2.15 | K 73% | −0.15 | −1.26 | −0.03 | −0.48 |
| 12 | 2.41 | Ta 66% | −0.85 | −0.59 | −0.18 | −0.54 |
| 13 | 2.50 | Cu 37% | 0.70 | −1.02 | −0.60 | −0.31 |
| 14 | 2.58 | Ta 64% | −1.07 | −0.68 | −0.31 | −0.69 |
| 15 | 2.76 | Ta 59% | 0.85 | −0.60 | 0.25 | 0.17 |
| 16 | 2.88 | Ta 38% | 0.39 | −1.03 | −0.38 | −0.34 |
| 17 | 2.94 | Ta 78% | 1.14 | 0.37 | −0.26 | 0.42 |
| 18 | 3.10 | Ta 60% | 0.90 | 0.01 | 0.65 | 0.52 |
| 19 | 3.14 | K 60% | 0.05 | 1.93 | 3.08 | 1.69 |
| 20 | 3.22 | Ta 53% | 0.80 | 0.32 | 0.25 | 0.46 |
| 21 | 3.37 | Na 34% | 0.95 | 1.93 | 0.73 | 1.20 |
| 22 | 3.39 | Ta 75% | 1.32 | −0.25 | −0.15 | 0.31 |
| 23 | 3.42 | Ta 34% | 0.99 | 0.93 | 0.74 | 0.89 |
| 24 | 3.70 | K 46% | 1.19 | 1.78 | 2.46 | 1.81 |
| 25 | 3.72 | K 45% | 0.70 | 1.72 | 1.84 | 1.42 |
| 26 | 3.95 | Ta 47% | 0.54 | 0.79 | 1.28 | 0.87 |
| 27 | 4.18 | Cu 47% | 0.66 | 0.09 | 0.56 | 0.44 |
| 28 | 4.25 | Ta 43% | 0.00 | −0.50 | 0.51 | 0.01 |
| 29 | 4.34 | Na 40% | 1.02 | 2.06 | 1.77 | 1.62 |
| 30 | 4.39 | O 54% | −0.52 | −1.07 | −0.32 | −0.64 |
| 31 | 4.43 | K 27% | 0.43 | 0.37 | 0.21 | 0.34 |
| 32 | 4.59 | Ta 60% | 0.53 | 0.78 | 0.89 | 0.73 |
| 33 | 4.89 | Ta 40% | 0.51 | 1.15 | 0.76 | 0.81 |
| 34 | 5.09 | Ta 38% | −0.03 | 0.10 | 0.04 | 0.04 |
| 35 | 5.12 | Ta 55% | 0.50 | 0.87 | 0.53 | 0.63 |
| 36 | 5.17 | O 41% | 0.10 | −0.22 | −0.02 | −0.05 |
| 37 | 5.32 | Ca 53% | 0.58 | −0.68 | 0.13 | 0.01 |
| 38 | 5.36 | Ca 41% | 0.84 | 0.97 | 0.97 | 0.93 |
| 39 | 5.63 | Ca 57% | 0.54 | 0.53 | 0.70 | 0.59 |
| 40 | 5.64 | O 63% | 0.33 | −0.03 | 0.19 | 0.16 |
| 41 | 5.77 | Ca 39% | 0.61 | 0.62 | 0.55 | 0.59 |
| 42 | 5.89 | O 70% | 0.26 | 0.80 | 0.30 | 0.45 |
| 43 | 6.01 | O 60% | 1.03 | 0.50 | 0.89 | 0.81 |
| 44 | 6.24 | O 74% | 0.36 | 0.81 | 0.77 | 0.65 |
| 45 | 6.26 | O 73% | 0.39 | 0.75 | 0.83 | 0.66 |
| 46 | 6.43 | O 76% | 0.76 | 0.91 | 0.36 | 0.68 |
| 47 | 6.50 | O 55% | 0.27 | 0.65 | 0.67 | 0.53 |
| 48 | 6.69 | O 60% | −0.14 | −0.50 | −0.12 | −0.25 |
| 49 | 6.70 | O 74% | 1.07 | 0.67 | 0.22 | 0.65 |
| 50 | 6.85 | Ca 60% | 1.02 | −0.08 | 0.44 | 0.46 |
| 51 | 7.04 | Ca 53% | 1.10 | 0.25 | 0.69 | 0.68 |
| 52 | 7.23 | O 51% | 1.29 | 0.46 | 0.65 | 0.80 |
| 53 | 7.28 | O 56% | 1.14 | 0.52 | 0.51 | 0.73 |
| 54 | 7.38 | Ca 84% | 1.22 | 0.70 | 1.80 | 1.24 |
| 55 | 7.38 | Ca 45% | 0.78 | 0.33 | 0.19 | 0.43 |
| 56 | 7.52 | Ca 69% | 1.81 | 0.28 | 0.67 | 0.92 |
| 57 | 7.69 | Ca 55% | 2.46 | −0.02 | −0.18 | 0.75 |
| 58 | 7.92 | O 60% | 2.06 | 0.30 | −0.16 | 0.73 |
| 59 | 8.14 | O 37% | 1.80 | 1.04 | 1.31 | 1.39 |
| 60 | 8.33 | Ca 63% | 2.59 | 0.95 | 0.40 | 1.31 |
| 61 | 8.54 | Na 52% | 0.68 | 1.56 | 0.94 | 1.06 |
| 62 | 8.74 | O 44% | 2.09 | 0.64 | 1.51 | 1.41 |
| 63 | 8.78 | Ca 46% | 1.36 | 0.79 | 2.54 | 1.56 |
| 64 | 8.95 | O 56% | 1.08 | 0.31 | 1.53 | 0.97 |
| 65 | 9.10 | O 59% | 1.64 | 0.50 | 1.82 | 1.32 |
| 66 | 9.16 | O 71% | 1.68 | 0.48 | 1.28 | 1.15 |
| 67 | 9.28 | O 44% | 1.19 | 0.52 | 0.66 | 0.79 |
| 68 | 9.31 | O 88% | 1.48 | 0.32 | 0.43 | 0.74 |
| 69 | 9.51 | O 40% | 0.75 | 0.82 | 1.12 | 0.89 |
| 70 | 9.58 | O 70% | 1.45 | 0.36 | 0.62 | 0.81 |
| 71 | 9.83 | O 49% | 2.29 | 0.37 | 0.84 | 1.17 |
| 72 | 9.99 | O 60% | 2.49 | 0.36 | 0.97 | 1.27 |
| 73 | 10.07 | O 69% | 2.23 | 0.42 | 0.36 | 1.00 |
| 74 | 10.18 | O 85% | 1.68 | −0.19 | 0.45 | 0.65 |
| 75 | 10.34 | O 78% | 1.82 | 0.15 | 0.62 | 0.86 |
| 76 | 10.45 | O 87% | 1.49 | 0.70 | 1.19 | 1.13 |
| 77 | 10.63 | O 88% | 1.40 | 0.57 | 0.84 | 0.93 |
| 78 | 10.97 | O 90% | 1.98 | 0.38 | 0.61 | 0.99 |
| 79 | 10.97 | O 82% | 1.98 | 0.38 | 0.61 | 0.99 |
| 80 | 11.03 | O 81% | 1.99 | 1.10 | 1.05 | 1.38 |
| 81 | 11.05 | O 91% | 1.43 | 0.62 | 0.63 | 0.89 |
| 82 | 11.20 | O 85% | 1.85 | 0.51 | 0.66 | 1.00 |
| 83 | 11.52 | O 91% | 1.80 | 0.50 | 0.60 | 0.97 |
| 84 | 11.64 | O 88% | 1.61 | 0.68 | 0.77 | 1.02 |
| 85 | 11.96 | O 89% | 1.04 | 0.83 | 0.63 | 0.83 |
| 86 | 12.16 | O 85% | 0.85 | 0.51 | 0.05 | 0.47 |
| 87 | 12.40 | O 90% | 0.61 | 0.60 | 0.32 | 0.51 |
| 88 | 12.51 | O 89% | 0.76 | 0.83 | 0.32 | 0.63 |
| 89 | 12.71 | O 91% | 0.78 | 0.81 | 0.42 | 0.67 |
| 90 | 12.76 | O 91% | 1.33 | 0.44 | 0.60 | 0.79 |
| 91 | 13.18 | O 96% | 1.48 | 0.42 | 0.77 | 0.89 |
| 92 | 13.49 | O 88% | 1.34 | 0.51 | 0.84 | 0.89 |
| 93 | 13.72 | O 97% | 0.39 | 0.37 | 0.74 | 0.50 |
| 94 | 13.81 | O 94% | 1.25 | 0.49 | 0.57 | 0.77 |
| 95 | 14.18 | O 96% | 0.82 | 0.51 | 0.64 | 0.66 |
| 96 | 14.19 | O 98% | 0.72 | 0.41 | 0.71 | 0.61 |
| 97 | 14.74 | O 97% | 1.20 | 0.98 | 0.67 | 0.95 |
| 98 | 14.80 | O 93% | 1.28 | 0.65 | 0.64 | 0.86 |
| 99 | 15.01 | O 94% | 1.51 | 0.78 | 0.68 | 0.99 |
| 100 | 15.06 | O 95% | 0.63 | 0.72 | 0.86 | 0.74 |
| 101 | 15.34 | O 87% | 1.21 | 1.22 | 0.75 | 1.06 |
| 102 | 15.49 | O 96% | 1.06 | 1.14 | 0.87 | 1.02 |
| 103 | 16.05 | O 89% | 0.46 | 0.47 | 2.52 | 1.15 |
| 104 | 16.94 | O 93% | 0.65 | 0.38 | 2.22 | 1.08 |
| 105 | 17.14 | O 92% | 0.63 | 0.32 | 2.33 | 1.09 |
| 106 | 18.22 | O 94% | 0.63 | 0.55 | 0.89 | 0.69 |
| 107 | 18.42 | O 96% | 0.73 | 0.43 | 1.76 | 0.97 |
| 108 | 18.70 | O 94% | 0.66 | 0.42 | 0.90 | 0.66 |
| 109 | 18.82 | O 96% | 0.76 | 0.23 | 2.05 | 1.01 |
| 110 | 19.01 | O 94% | 0.54 | 0.83 | 0.73 | 0.70 |
| 111 | 19.31 | O 95% | 0.67 | 0.54 | 1.26 | 0.82 |
| 112 | 19.32 | O 97% | 0.75 | 0.30 | 1.81 | 0.95 |
| 113 | 19.54 | O 94% | 0.44 | 0.36 | 0.80 | 0.53 |
| 114 | 19.93 | O 94% | 0.40 | 0.47 | 1.22 | 0.70 |
| 115 | 20.18 | O 95% | 0.48 | 0.40 | 1.12 | 0.67 |
| 116 | 20.19 | O 94% | 0.54 | 0.46 | 1.38 | 0.79 |
| 117 | 20.81 | O 90% | 0.67 | 1.25 | 0.78 | 0.90 |
| 118 | 21.23 | O 92% | 0.24 | 0.52 | 0.11 | 0.29 |
| 119 | 21.39 | O 97% | 0.58 | 1.05 | 0.93 | 0.85 |
| 120 | 21.42 | O 92% | 0.40 | 0.40 | 0.84 | 0.55 |
| 121 | 23.36 | O 98% | 0.34 | 0.29 | 0.54 | 0.39 |
| 122 | 23.48 | O 98% | 0.33 | 0.31 | 0.60 | 0.41 |
| 123 | 23.97 | O 97% | 0.29 | 0.31 | 0.34 | 0.31 |
| 124 | 24.00 | O 98% | 0.34 | 0.40 | 0.47 | 0.40 |
| 125 | 24.28 | O 97% | 0.50 | 0.97 | 0.48 | 0.65 |
| 126 | 24.34 | O 92% | 0.55 | 1.23 | 0.68 | 0.82 |

Over the whole mesh, with the branches numbered by frequency at each wave vector:

| Branch | Range (THz) | Mean γ | Its standard deviation | Heat capacity at 300 K (k) | Mostly |
| --- | --- | --- | --- | --- | --- |
| 1 | 0.21i to 0.97 | 0.90 | 0.89 | 0.991 | Tl 66% |
| 2 | 0.33 to 1.27 | 0.89 | 0.57 | 0.998 | Tl 54% |
| 3 | 0.47 to 1.31 | 0.48 | 0.52 | 0.997 | Tl 51% |
| 4 | 1.05 to 1.38 | 0.64 | 0.55 | 0.996 | Tl 57% |
| 5 | 1.31 to 1.46 | 0.85 | 0.47 | 0.996 | Tl 64% |
| 6 | 1.35 to 1.55 | 0.78 | 0.41 | 0.995 | Tl 60% |
| 7 | 1.39 to 1.80 | 0.73 | 0.34 | 0.994 | Tl 54% |
| 8 | 1.55 to 1.93 | 0.65 | 0.45 | 0.993 | Tl 52% |
| 9 | 1.78 to 2.05 | 0.40 | 0.42 | 0.992 | Tl 37% |
| 10 | 1.96 to 2.17 | −0.13 | 0.35 | 0.991 | Ta 30% |
| 11 | 2.08 to 2.33 | 0.02 | 0.33 | 0.990 | Ta 32% |
| 12 | 2.15 to 2.45 | 0.14 | 0.23 | 0.989 | Ta 43% |
| 13 | 2.27 to 2.57 | 0.17 | 0.22 | 0.987 | Ta 44% |
| 14 | 2.44 to 2.69 | 0.12 | 0.22 | 0.986 | Ta 49% |
| 15 | 2.55 to 2.81 | 0.19 | 0.20 | 0.985 | Ta 47% |
| 16 | 2.64 to 2.94 | 0.15 | 0.19 | 0.984 | Ta 46% |
| 17 | 2.71 to 3.00 | 0.33 | 0.24 | 0.983 | Ta 58% |
| 18 | 2.83 to 3.11 | 0.43 | 0.26 | 0.981 | Ta 55% |
| 19 | 2.96 to 3.22 | 0.65 | 0.25 | 0.980 | Ta 51% |
| 20 | 3.09 to 3.31 | 0.74 | 0.28 | 0.978 | Ta 51% |
| 21 | 3.22 to 3.44 | 0.97 | 0.45 | 0.977 | Ta 47% |
| 22 | 3.33 to 3.50 | 1.00 | 0.26 | 0.976 | Ta 44% |
| 23 | 3.42 to 3.63 | 1.04 | 0.15 | 0.974 | Ta 40% |
| 24 | 3.60 to 3.81 | 1.37 | 0.21 | 0.971 | K 50% |
| 25 | 3.72 to 3.92 | 1.31 | 0.16 | 0.970 | K 47% |
| 26 | 3.94 to 4.12 | 0.54 | 0.17 | 0.966 | Ta 35% |
| 27 | 4.10 to 4.24 | 0.76 | 0.29 | 0.963 | Ta 31% |
| 28 | 4.19 to 4.32 | 0.58 | 0.38 | 0.962 | Ta 33% |
| 29 | 4.28 to 4.59 | 0.40 | 0.32 | 0.960 | Ta 42% |
| 30 | 4.36 to 4.62 | 0.45 | 0.32 | 0.958 | Ta 43% |
| 31 | 4.45 to 4.75 | 0.54 | 0.23 | 0.956 | Ta 47% |
| 32 | 4.59 to 4.85 | 0.65 | 0.27 | 0.954 | Ta 37% |
| 33 | 4.76 to 5.06 | 0.54 | 0.25 | 0.951 | Ta 35% |
| 34 | 4.87 to 5.14 | 0.41 | 0.28 | 0.949 | Ta 36% |
| 35 | 4.93 to 5.22 | 0.51 | 0.29 | 0.947 | Ta 33% |
| 36 | 5.07 to 5.30 | 0.31 | 0.18 | 0.944 | Ca 36% |
| 37 | 5.25 to 5.49 | 0.36 | 0.25 | 0.941 | Ca 38% |
| 38 | 5.30 to 5.61 | 0.20 | 0.27 | 0.939 | O 37% |
| 39 | 5.43 to 5.70 | 0.22 | 0.19 | 0.936 | O 51% |
| 40 | 5.59 to 5.86 | 0.41 | 0.12 | 0.933 | O 40% |
| 41 | 5.72 to 5.97 | 0.60 | 0.16 | 0.930 | O 39% |
| 42 | 5.88 to 6.10 | 0.66 | 0.10 | 0.927 | O 47% |
| 43 | 6.01 to 6.23 | 0.74 | 0.11 | 0.923 | O 47% |
| 44 | 6.17 to 6.39 | 0.77 | 0.08 | 0.920 | O 62% |
| 45 | 6.26 to 6.49 | 0.79 | 0.11 | 0.917 | O 60% |
| 46 | 6.38 to 6.60 | 0.73 | 0.12 | 0.915 | O 54% |
| 47 | 6.46 to 6.71 | 0.46 | 0.30 | 0.912 | O 56% |
| 48 | 6.59 to 6.79 | 0.28 | 0.40 | 0.910 | O 60% |
| 49 | 6.70 to 6.94 | 0.60 | 0.20 | 0.906 | O 56% |
| 50 | 6.79 to 7.19 | 0.68 | 0.16 | 0.903 | O 47% |
| 51 | 6.89 to 7.37 | 0.70 | 0.14 | 0.901 | O 48% |
| 52 | 6.96 to 7.45 | 0.76 | 0.13 | 0.897 | O 48% |
| 53 | 7.07 to 7.54 | 0.78 | 0.13 | 0.894 | O 45% |
| 54 | 7.21 to 7.62 | 0.79 | 0.13 | 0.891 | Ca 51% |
| 55 | 7.37 to 7.84 | 0.87 | 0.18 | 0.888 | Ca 59% |
| 56 | 7.53 to 7.85 | 0.91 | 0.09 | 0.883 | Ca 61% |
| 57 | 7.64 to 7.98 | 0.99 | 0.11 | 0.881 | Ca 65% |
| 58 | 7.78 to 8.24 | 1.02 | 0.10 | 0.875 | Ca 47% |
| 59 | 7.83 to 8.41 | 1.08 | 0.12 | 0.870 | Ca 47% |
| 60 | 7.99 to 8.66 | 1.12 | 0.17 | 0.862 | Ca 38% |
| 61 | 8.14 to 8.91 | 1.08 | 0.22 | 0.858 | O 39% |
| 62 | 8.48 to 8.99 | 0.97 | 0.19 | 0.852 | O 48% |
| 63 | 8.56 to 9.02 | 0.96 | 0.17 | 0.849 | O 44% |
| 64 | 8.70 to 9.11 | 1.00 | 0.10 | 0.847 | O 46% |
| 65 | 8.78 to 9.22 | 0.98 | 0.11 | 0.844 | O 44% |
| 66 | 8.94 to 9.25 | 1.07 | 0.09 | 0.840 | O 58% |
| 67 | 9.12 to 9.35 | 1.05 | 0.15 | 0.837 | O 58% |
| 68 | 9.23 to 9.42 | 1.05 | 0.17 | 0.834 | O 69% |
| 69 | 9.34 to 9.68 | 0.91 | 0.17 | 0.828 | O 59% |
| 70 | 9.43 to 9.74 | 0.96 | 0.15 | 0.825 | O 67% |
| 71 | 9.57 to 9.83 | 0.96 | 0.14 | 0.821 | O 71% |
| 72 | 9.71 to 10.06 | 0.90 | 0.15 | 0.817 | O 75% |
| 73 | 9.83 to 10.12 | 0.94 | 0.06 | 0.812 | O 77% |
| 74 | 9.91 to 10.22 | 0.89 | 0.06 | 0.809 | O 79% |
| 75 | 10.02 to 10.55 | 0.89 | 0.11 | 0.802 | O 81% |
| 76 | 10.18 to 10.64 | 1.05 | 0.17 | 0.798 | O 81% |
| 77 | 10.49 to 10.83 | 1.06 | 0.15 | 0.790 | O 83% |
| 78 | 10.64 to 10.97 | 1.03 | 0.12 | 0.785 | O 84% |
| 79 | 10.81 to 11.01 | 0.96 | 0.08 | 0.781 | O 89% |
| 80 | 10.97 to 11.10 | 1.02 | 0.14 | 0.776 | O 87% |
| 81 | 11.02 to 11.21 | 1.03 | 0.17 | 0.773 | O 89% |
| 82 | 11.09 to 11.54 | 1.06 | 0.16 | 0.767 | O 87% |
| 83 | 11.20 to 11.72 | 0.85 | 0.15 | 0.760 | O 87% |
| 84 | 11.48 to 11.97 | 0.83 | 0.13 | 0.753 | O 88% |
| 85 | 11.74 to 12.15 | 0.78 | 0.08 | 0.746 | O 89% |
| 86 | 11.82 to 12.50 | 0.76 | 0.11 | 0.738 | O 87% |
| 87 | 12.05 to 12.60 | 0.78 | 0.09 | 0.732 | O 89% |
| 88 | 12.20 to 12.72 | 0.77 | 0.08 | 0.725 | O 90% |
| 89 | 12.42 to 13.08 | 0.69 | 0.08 | 0.715 | O 91% |
| 90 | 12.76 to 13.38 | 0.76 | 0.10 | 0.703 | O 92% |
| 91 | 13.16 to 13.50 | 0.84 | 0.08 | 0.696 | O 91% |
| 92 | 13.30 to 13.75 | 0.71 | 0.08 | 0.684 | O 93% |
| 93 | 13.66 to 13.86 | 0.60 | 0.07 | 0.677 | O 96% |
| 94 | 13.82 to 14.09 | 0.67 | 0.05 | 0.672 | O 95% |
| 95 | 13.93 to 14.23 | 0.63 | 0.06 | 0.666 | O 96% |
| 96 | 14.06 to 14.49 | 0.62 | 0.10 | 0.661 | O 96% |
| 97 | 14.55 to 14.76 | 0.88 | 0.04 | 0.646 | O 95% |
| 98 | 14.63 to 14.84 | 0.87 | 0.04 | 0.642 | O 95% |
| 99 | 14.75 to 15.04 | 0.92 | 0.05 | 0.637 | O 96% |
| 100 | 15.02 to 15.25 | 1.03 | 0.06 | 0.629 | O 93% |
| 101 | 15.17 to 15.54 | 1.04 | 0.05 | 0.619 | O 92% |
| 102 | 15.31 to 15.72 | 1.02 | 0.06 | 0.614 | O 94% |
| 103 | 16.13 to 17.99 | 1.01 | 0.08 | 0.554 | O 92% |
| 104 | 16.41 to 18.20 | 0.95 | 0.13 | 0.543 | O 93% |
| 105 | 17.15 to 18.36 | 0.95 | 0.09 | 0.526 | O 94% |
| 106 | 17.97 to 18.52 | 0.86 | 0.07 | 0.513 | O 94% |
| 107 | 18.23 to 18.88 | 0.81 | 0.07 | 0.501 | O 94% |
| 108 | 18.68 to 19.12 | 0.79 | 0.08 | 0.493 | O 94% |
| 109 | 18.83 to 19.33 | 0.81 | 0.05 | 0.487 | O 94% |
| 110 | 19.04 to 19.40 | 0.89 | 0.11 | 0.479 | O 95% |
| 111 | 19.27 to 19.53 | 0.84 | 0.10 | 0.475 | O 95% |
| 112 | 19.34 to 19.72 | 0.71 | 0.10 | 0.469 | O 94% |
| 113 | 19.55 to 19.94 | 0.72 | 0.08 | 0.462 | O 94% |
| 114 | 19.78 to 20.09 | 0.71 | 0.07 | 0.456 | O 94% |
| 115 | 19.92 to 20.29 | 0.73 | 0.04 | 0.450 | O 94% |
| 116 | 20.21 to 20.84 | 0.62 | 0.14 | 0.436 | O 92% |
| 117 | 20.57 to 21.14 | 0.76 | 0.12 | 0.427 | O 91% |
| 118 | 20.87 to 21.42 | 0.71 | 0.14 | 0.414 | O 93% |
| 119 | 21.37 to 21.87 | 0.81 | 0.11 | 0.402 | O 95% |
| 120 | 21.40 to 22.61 | 0.46 | 0.08 | 0.388 | O 91% |
| 121 | 23.35 to 23.50 | 0.40 | 0.01 | 0.347 | O 97% |
| 122 | 23.44 to 23.57 | 0.40 | 0.02 | 0.345 | O 97% |
| 123 | 23.95 to 24.11 | 0.37 | 0.02 | 0.331 | O 97% |
| 124 | 24.00 to 24.17 | 0.39 | 0.05 | 0.329 | O 97% |
| 125 | 24.20 to 24.41 | 0.65 | 0.05 | 0.324 | O 97% |
| 126 | 24.35 to 24.79 | 0.79 | 0.02 | 0.316 | O 92% |

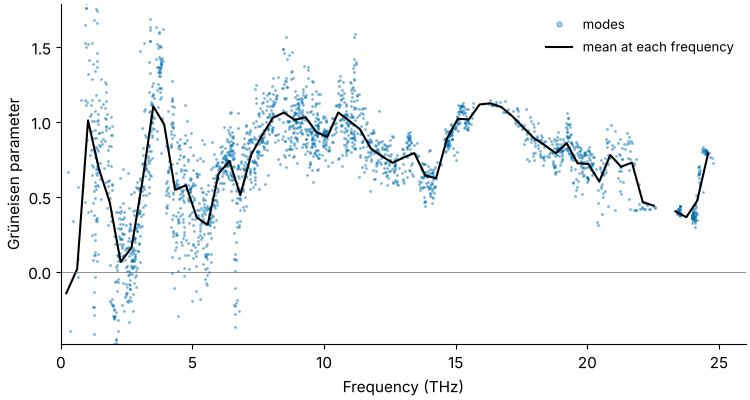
The volume Grüneisen parameters of 2,500 modes of ordering F1-1 picked at random from the mesh, of which 22 lie outside the plot. A positive one softens as the crystal swells. Modes with a negative one hold 4.2% of the heat capacity at 300 K.

#### Expansion to first order

Warming at a fixed cell builds up a thermal pressure, positive in compression, whose slope with temperature is Σ c·γᵢ/V over the modes, where c is a mode's heat capacity. Letting the cell yield turns that into α = S·Σ c·γ/V. At 300 K, Cv = 2.3581 k per atom and V = 15.914 Å³ per atom, so Cv/V = 2.0458 MPa/K.

| Direction | γ, weighted by heat capacity | Thermal pressure's slope (MPa/K) | α (10⁻⁶/K) |
| --- | --- | --- | --- |
| xx | 0.887 | 1.815 | 7.98 |
| yy | 0.512 | 1.047 | 5.24 |
| zz | 0.764 | 1.562 | 6.41 |
| yz | 0.000 | 0.000 | 0.00 |
| xz | 0.076 | 0.156 | 1.07 |
| xy | 0.000 | 0.000 | 0.00 |

The first three add up to a volume coefficient of 19.6×10⁻⁶/K, and the shears are engineering strains. The tensor's principal values are 5.2, 6.2, 8.1×10⁻⁶/K. Zero-point motion alone swells the static cell by 0.63% in volume. The heat capacity at constant pressure adds T·V·α·C·α, which is 0.0104 k per atom at 300 K.

| T (K) | γ = αBV/Cv | α along a (10⁻⁶/K) | along b | along c | α volume | Volume over the static one (%) | Cp (J/(K mol of atoms)) |
| --- | --- | --- | --- | --- | --- | --- | --- |
| 30 | 0.561 | 0.19 | 0.65 | 0.85 | 1.67 | 0.637 | 2.005 |
| 40 | 0.544 | 0.41 | 0.90 | 1.14 | 2.49 | 0.639 | 3.078 |
| 50 | 0.545 | 0.68 | 1.17 | 1.44 | 3.37 | 0.642 | 4.157 |
| 75 | 0.570 | 1.61 | 1.82 | 2.23 | 5.75 | 0.653 | 6.784 |
| 100 | 0.599 | 2.75 | 2.42 | 2.93 | 8.19 | 0.671 | 9.191 |
| 125 | 0.622 | 3.88 | 2.96 | 3.52 | 10.45 | 0.694 | 11.309 |
| 150 | 0.638 | 4.86 | 3.45 | 4.04 | 12.46 | 0.723 | 13.140 |
| 200 | 0.658 | 6.34 | 4.24 | 4.95 | 15.67 | 0.793 | 16.048 |
| 250 | 0.668 | 7.32 | 4.82 | 5.70 | 17.97 | 0.878 | 18.160 |
| 300 | 0.673 | 7.98 | 5.24 | 6.27 | 19.63 | 0.972 | 19.693 |
| 350 | 0.676 | 8.43 | 5.55 | 6.71 | 20.82 | 1.073 | 20.818 |
| 400 | 0.678 | 8.76 | 5.79 | 7.04 | 21.70 | 1.180 | 21.657 |
| 450 | 0.679 | 8.99 | 5.96 | 7.30 | 22.35 | 1.290 | 22.294 |
| 500 | 0.680 | 9.17 | 6.10 | 7.50 | 22.85 | 1.403 | 22.788 |
| 600 | 0.681 | 9.41 | 6.29 | 7.77 | 23.55 | 1.635 | 23.493 |
| 700 | 0.682 | 9.56 | 6.41 | 7.95 | 23.99 | 1.873 | 23.964 |
| 800 | 0.682 | 9.66 | 6.49 | 8.08 | 24.29 | 2.115 | 24.299 |
| 900 | 0.682 | 9.74 | 6.55 | 8.16 | 24.51 | 2.359 | 24.550 |
| 1000 | 0.683 | 9.79 | 6.60 | 8.23 | 24.66 | 2.605 | 24.745 |

Under 30 K the mesh is too coarse for the few modes that count.

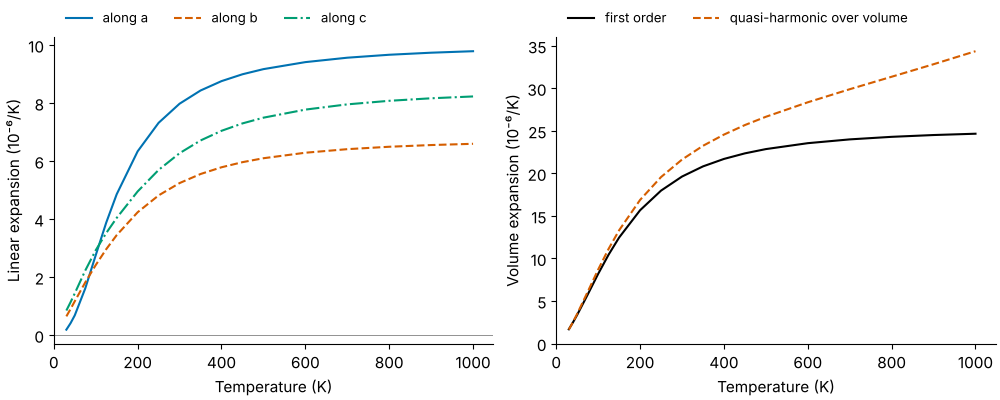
The coefficients of thermal expansion of ordering F1-1, along the conventional cell's axes to first order (left) and of its volume (right). The quasi-harmonic curve ends where its least free energy leaves the volumes in the fit, or at 1,000 K.

#### The quasi-harmonic approximation over volume

At each of these volumes the cell's shape and the atoms were relaxed in the static potential, and the phonons were calculated again. Energies are in meV per atom, the static one being measured from the static minimum.

| Change (%) | Volume (Å³/atom) | Static energy | Static pressure (GPa) | Lowest mode (THz) | Mean (THz) | Phonons' free energy at 0 K | 300 K | 600 K | 900 K | In the fit |
| --- | --- | --- | --- | --- | --- | --- | --- | --- | --- | --- |
| −3.5 | 15.357 | 4.48 | 2.641 | 0.23i | 10.214 | 63.37 | 29.17 | −66.10 | −198.45 | yes |
| −2.0 | 15.596 | 1.43 | 1.463 | 0.22i | 10.110 | 62.72 | 28.27 | −67.58 | −200.57 | yes |
| −1.0 | 15.755 | 0.35 | 0.717 | 0.68i | 10.035 | 62.25 | 27.53 | −68.81 | −202.32 | yes |
| 0.0 | 15.914 | 0.00 | 0.000 | 0.21i | 9.968 | 61.83 | 26.96 | −69.76 | −203.71 | yes |
| 1.0 | 16.074 | 0.34 | −0.687 | 0.20i | 9.895 | 61.38 | 26.25 | −70.96 | −205.44 | yes |
| 2.0 | 16.233 | 1.35 | −1.342 | 0.21i | 9.825 | 60.95 | 25.56 | −72.14 | −207.15 | yes |
| 3.5 | 16.471 | 4.05 | −2.268 | 0.20i | 9.717 | 60.28 | 24.46 | −74.03 | −209.89 | yes |
| 5.0 | 16.710 | 8.07 | −3.123 | 0.20i | 9.615 | 59.65 | 23.45 | −75.76 | −212.40 | yes |
| 7.0 | 17.028 | 15.33 | −4.157 | 0.20i | 9.475 | 58.78 | 21.84 | −78.60 | −216.54 | yes |
| 9.5 | 17.426 | 27.09 | −5.285 | 0.19i | 9.310 | 57.75 | 19.85 | −82.15 | −221.73 | yes |

Modes that are imaginary or under 0.1 THz are left out of the sums, and take their entropy with them. So the fit uses the longest run of volumes round the static one in which a real lowest mode keeps a third of its frequency, the share that is left out changes by under 0.05%, the cell relaxed, and the results lie on smooth curves.

The static energy is fitted by a third-order Birch–Murnaghan curve, which gives the calculated pressures within 0.04 GPa, and the phonons' free energy by a parabola, which misses it at 300 K by at most 0.065 meV per atom. Their sum F is least at the equilibrium volume. There B = V·∂²F/∂V², α = (∂s/∂V)/B with s the entropy, and Cp = Cv + T·V·B·α².

| T (K) | Volume (Å³/atom) | B (GPa) | α volume (10⁻⁶/K) | The same to first order | Cp (J/(K mol of atoms)) |
| --- | --- | --- | --- | --- | --- |
| 0 | 16.0143 | 68.7 | 0.0 | 0.0 | 0.000 |
| 50 | 16.0153 | 68.5 | 3.5 | 3.4 | 4.178 |
| 75 | 16.0169 | 68.4 | 6.1 | 5.8 | 6.818 |
| 100 | 16.0200 | 68.2 | 8.7 | 8.2 | 9.236 |
| 125 | 16.0241 | 67.9 | 11.1 | 10.5 | 11.362 |
| 150 | 16.0288 | 67.6 | 13.3 | 12.5 | 13.197 |
| 200 | 16.0412 | 67.1 | 16.9 | 15.7 | 16.109 |
| 250 | 16.0557 | 66.4 | 19.6 | 18.0 | 18.220 |
| 300 | 16.0722 | 65.8 | 21.6 | 19.6 | 19.752 |
| 350 | 16.0903 | 65.1 | 23.2 | 20.8 | 20.877 |
| 400 | 16.1095 | 64.4 | 24.6 | 21.7 | 21.716 |
| 450 | 16.1302 | 63.7 | 25.7 | 22.4 | 22.356 |
| 500 | 16.1509 | 63.0 | 26.7 | 22.9 | 22.854 |
| 600 | 16.1953 | 61.6 | 28.4 | 23.5 | 23.573 |
| 700 | 16.2429 | 60.1 | 29.9 | 24.0 | 24.066 |
| 800 | 16.2926 | 58.6 | 31.4 | 24.3 | 24.431 |
| 900 | 16.3448 | 57.1 | 32.8 | 24.5 | 24.720 |
| 1000 | 16.4002 | 55.5 | 34.4 | 24.7 | 24.966 |

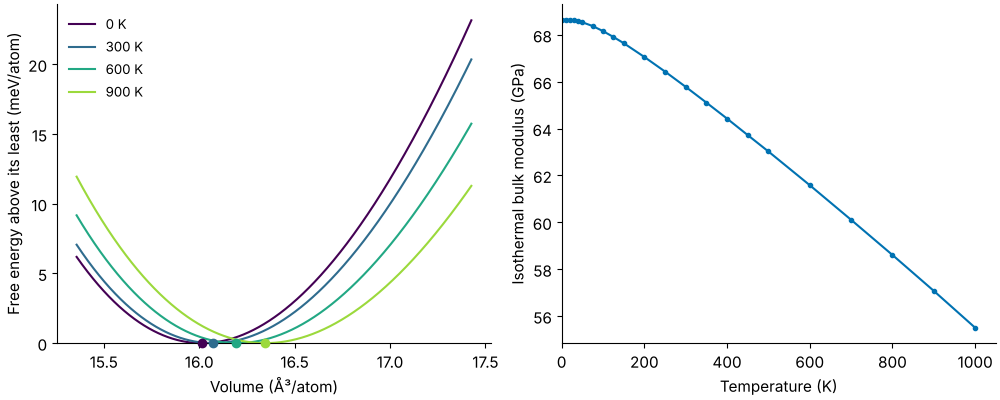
The fitted quasi-harmonic free energy of ordering F1-1 against volume, each curve measured from its own lowest value, with a dot on each minimum that lies inside the range (left). The bulk modulus is the curvature at the minimum (right).

#### Error bars

The first-order calculation was repeated with a supercell of 1008 atoms, a mesh of 6×6×6 and strains of ±1.0%. Its lowest mode is 0.46i THz. At 300 K the two runs give the following.

| Run | α along a (10⁻⁶/K) | along b | along c | α volume | γ = αBV/Cv | Static B (GPa) | Cp (J/(K mol of atoms)) | Entropy (J/(K mol of atoms)) |
| --- | --- | --- | --- | --- | --- | --- | --- | --- |
| Main | 7.98 | 5.24 | 6.27 | 19.63 | 0.67 | 70.16 | 19.69 | 22.93 |
| Repeated | 7.32 | 5.02 | 5.63 | 18.48 | 0.63 | 70.10 | 19.68 | 22.93 |

The fit over volume was repeated without an outer volume.

| Fit | B (GPa) | α volume (10⁻⁶/K) |
| --- | --- | --- |
| All volumes | 65.78 | 21.62 |
| Without the smallest | 66.16 | 21.43 |
| Without the largest | 65.80 | 21.62 |

| Value | Source | Arithmetic | Change |
| --- | --- | --- | --- |
| Volume expansion, first order (10⁻⁶/K) | supercell, mesh and strain | 18.48 − 19.63 | −1.15 |
| Volume expansion, first order (10⁻⁶/K) | the two theories | 21.62 − 19.63 | 1.99 |
| Volume expansion, quasi-harmonic over volume (10⁻⁶/K) | the two theories | 19.63 − 21.62 | −1.99 |
| Volume expansion, quasi-harmonic over volume (10⁻⁶/K) | the fit's range | 21.43 − 21.62 | −0.19 |
| Grüneisen parameter, αBV/Cv | supercell, mesh and strain | 0.63 − 0.67 | −0.04 |
| Grüneisen parameter, αBV/Cv | the two theories | 1.99 × 0.0343, which is BV/Cv in 10⁶ K | 0.07 |
| Cp (J/(K mol of atoms)) | supercell, mesh and strain | 19.68 − 19.69 | −0.01 |
| Cp (J/(K mol of atoms)) | the expansion's bar | 2 × 2.30/19.63 × 0.09, which is Cp − Cv | 0.02 |
| Vibrational entropy (J/(K mol of atoms)) | supercell, mesh and strain | 22.93 − 22.93 | 0.00 |
| Static bulk modulus (GPa) | supercell, mesh and strain | 70.10 − 70.16 | −0.06 |
| Bulk modulus, quasi-harmonic over volume (GPa) | the fit's range | 66.16 − 65.78 | 0.38 |

A value's bar is the root of the sum of the squares of its changes, and at least one in the last place that is printed.

### Ordering F1-19

The ordering (Cm, 42 atoms) was taken from DFT and relaxed again in the learned potential, since phonons need a structure at rest in the forces that are used. Its volume went from 15.798 to 15.908 Å³ per atom, a change of 0.7%, and the furthest that an atom moved within the cell was 0.095 Å. The conventional cell is then a = 11.042, b = 16.289 and c = 8.154 Å, with α = 90.0°, β = 114.3° and γ = 90.0°.

The force constants come from moving each of the 42 atoms of the primitive cell by ±0.02 Å along three axes, in a supercell of 2562 atoms whose shortest repeat is 36.9 Å. On a mesh of 8×8×8 wave vectors, which avoids Γ, the frequencies reach 25.09 THz and average 9.94 THz. As interpolated, the lowest is imaginary, at 0.22i THz, and the 0.01% of the modes that are imaginary or under 0.1 THz are left out of every sum.

The softest interpolated modes were calculated again in supercells that hold their wave vectors, which are given in the conventional cell's reciprocal axes.

| q | Atoms in the supercell | Lowest mode as interpolated (THz) | Calculated directly (THz) |
| --- | --- | --- | --- |
| (−2/11, 0, 1/11) | 462 | 0.26i | 0.21 |
| (1/4, 0, −1/8) | 336 | 0.19i | 0.31 |

The mesh's modes are spread as follows, per atom of the crystal. Each mode is divided among the elements by their shares of its kinetic energy.

| Frequency (THz) | All | O | Na | K | Ca | Cu | Ta | Tl |
| --- | --- | --- | --- | --- | --- | --- | --- | --- |
| 0.00 to 0.84 | 0.0104 | 0.0016 | 0.0001 | 0.0003 | 0.0010 | 0.0002 | 0.0045 | 0.0027 |
| 0.84 to 1.67 | 0.1630 | 0.0091 | 0.0033 | 0.0196 | 0.0045 | 0.0035 | 0.0241 | 0.0989 |
| 1.67 to 2.51 | 0.1481 | 0.0187 | 0.0029 | 0.0266 | 0.0077 | 0.0106 | 0.0503 | 0.0313 |
| 2.51 to 3.35 | 0.2137 | 0.0280 | 0.0105 | 0.0472 | 0.0121 | 0.0174 | 0.0923 | 0.0063 |
| 3.35 to 4.18 | 0.1195 | 0.0179 | 0.0082 | 0.0259 | 0.0068 | 0.0134 | 0.0464 | 0.0009 |
| 4.18 to 5.02 | 0.1528 | 0.0402 | 0.0099 | 0.0129 | 0.0245 | 0.0050 | 0.0597 | 0.0006 |
| 5.02 to 5.86 | 0.1762 | 0.0689 | 0.0071 | 0.0054 | 0.0521 | 0.0036 | 0.0384 | 0.0006 |
| 5.86 to 6.69 | 0.1659 | 0.0886 | 0.0033 | 0.0024 | 0.0483 | 0.0041 | 0.0184 | 0.0008 |
| 6.69 to 7.53 | 0.1480 | 0.0636 | 0.0029 | 0.0013 | 0.0663 | 0.0016 | 0.0120 | 0.0003 |
| 7.53 to 8.37 | 0.1150 | 0.0365 | 0.0025 | 0.0004 | 0.0657 | 0.0010 | 0.0087 | 0.0001 |
| 8.37 to 9.20 | 0.1532 | 0.0671 | 0.0080 | 0.0002 | 0.0567 | 0.0021 | 0.0190 | 0.0001 |
| 9.20 to 10.04 | 0.1805 | 0.1247 | 0.0069 | 0.0002 | 0.0366 | 0.0020 | 0.0101 | 0.0001 |
| 10.04 to 10.88 | 0.0878 | 0.0705 | 0.0017 | 0.0001 | 0.0120 | 0.0004 | 0.0031 | 0.0000 |
| 10.88 to 11.71 | 0.1481 | 0.1281 | 0.0017 | 0.0001 | 0.0134 | 0.0006 | 0.0040 | 0.0001 |
| 11.71 to 12.55 | 0.1084 | 0.0960 | 0.0004 | 0.0001 | 0.0065 | 0.0004 | 0.0049 | 0.0000 |
| 12.55 to 13.39 | 0.0662 | 0.0595 | 0.0003 | 0.0001 | 0.0036 | 0.0002 | 0.0026 | 0.0000 |
| 13.39 to 14.22 | 0.0798 | 0.0750 | 0.0004 | 0.0000 | 0.0030 | 0.0001 | 0.0012 | 0.0000 |
| 14.22 to 15.06 | 0.1436 | 0.1375 | 0.0011 | 0.0000 | 0.0031 | 0.0003 | 0.0015 | 0.0000 |
| 15.06 to 15.89 | 0.0484 | 0.0442 | 0.0000 | 0.0000 | 0.0013 | 0.0015 | 0.0013 | 0.0000 |
| 15.89 to 16.73 | 0.0093 | 0.0083 | 0.0000 | 0.0000 | 0.0001 | 0.0000 | 0.0008 | 0.0000 |
| 16.73 to 17.57 | 0.0231 | 0.0212 | 0.0000 | 0.0000 | 0.0003 | 0.0000 | 0.0015 | 0.0000 |
| 17.57 to 18.40 | 0.0620 | 0.0582 | 0.0000 | 0.0000 | 0.0004 | 0.0001 | 0.0034 | 0.0000 |
| 18.40 to 19.24 | 0.1044 | 0.0981 | 0.0000 | 0.0000 | 0.0005 | 0.0001 | 0.0056 | 0.0000 |
| 19.24 to 20.08 | 0.0846 | 0.0801 | 0.0000 | 0.0000 | 0.0004 | 0.0001 | 0.0039 | 0.0000 |
| 20.08 to 20.91 | 0.0672 | 0.0630 | 0.0000 | 0.0000 | 0.0004 | 0.0001 | 0.0036 | 0.0000 |
| 20.91 to 21.75 | 0.0542 | 0.0495 | 0.0000 | 0.0000 | 0.0003 | 0.0015 | 0.0029 | 0.0000 |
| 21.75 to 22.59 | 0.0219 | 0.0206 | 0.0000 | 0.0000 | 0.0001 | 0.0000 | 0.0012 | 0.0000 |
| 22.59 to 23.42 | 0.0496 | 0.0483 | 0.0000 | 0.0000 | 0.0003 | 0.0000 | 0.0009 | 0.0000 |
| 23.42 to 24.26 | 0.0476 | 0.0461 | 0.0000 | 0.0000 | 0.0003 | 0.0000 | 0.0012 | 0.0000 |
| 24.26 to 25.10 | 0.0476 | 0.0452 | 0.0000 | 0.0000 | 0.0002 | 0.0013 | 0.0008 | 0.0000 |

#### Heat capacity and entropy

With x = hν/kT, a mode adds k·x²eˣ/(eˣ − 1)² to the heat capacity, k[x/(eˣ − 1) − ln(1 − e⁻ˣ)] to the entropy, and hν/2 + kT ln(1 − e⁻ˣ) to the free energy. These are averaged over the mesh, and given per atom. The mean square frequency is 140.27 THz², which corresponds to a Debye temperature of (h/k)·√(5⟨ν²⟩/3) = 734 K.

| T (K) | Free energy (meV) | Energy (meV) | Entropy (k) | Cv (k) | Cv (J/(g K)) |
| --- | --- | --- | --- | --- | --- |
| 0 | 61.69 | 61.69 | 0.0000 | 0.0000 | 0.0000 |
| 30 | 61.59 | 61.91 | 0.1261 | 0.2511 | 0.0384 |
| 40 | 61.44 | 62.18 | 0.2162 | 0.3820 | 0.0584 |
| 50 | 61.21 | 62.57 | 0.3155 | 0.5123 | 0.0783 |
| 75 | 60.25 | 64.02 | 0.5832 | 0.8258 | 0.1263 |
| 100 | 58.69 | 66.11 | 0.8607 | 1.1115 | 0.1700 |
| 125 | 56.54 | 68.78 | 1.1364 | 1.3631 | 0.2084 |
| 150 | 53.80 | 71.96 | 1.4047 | 1.5809 | 0.2417 |
| 200 | 46.64 | 79.55 | 1.9095 | 1.9271 | 0.2947 |
| 250 | 37.41 | 88.43 | 2.3680 | 2.1778 | 0.3330 |
| 300 | 26.30 | 98.22 | 2.7819 | 2.3589 | 0.3607 |
| 350 | 13.50 | 108.68 | 3.1560 | 2.4909 | 0.3809 |
| 400 | −0.84 | 119.64 | 3.4953 | 2.5884 | 0.3958 |
| 450 | −16.58 | 130.95 | 3.8046 | 2.6617 | 0.4070 |
| 500 | −33.59 | 142.55 | 4.0881 | 2.7178 | 0.4156 |
| 600 | −71.04 | 166.33 | 4.5911 | 2.7961 | 0.4276 |
| 700 | −112.52 | 190.66 | 5.0261 | 2.8464 | 0.4353 |
| 800 | −157.52 | 215.34 | 5.4086 | 2.8804 | 0.4405 |
| 900 | −205.62 | 240.27 | 5.7493 | 2.9044 | 0.4441 |
| 1000 | −256.51 | 265.38 | 6.0563 | 2.9219 | 0.4468 |

#### Stiffness

The cell was strained by ±0.6% in each of the six Voigt directions, with shears as engineering strains, and its atoms were relaxed each time. x, y and z are the Cartesian axes in which the conventional cell's unit vectors are a = (−1.000, 0.000, 0.000), b = (0.000, 1.000, 0.000), c = (0.412, 0.000, −0.911). Stresses are in GPa, and positive in tension.

| Strain | xx | yy | zz | yz | xz | xy | Energy (meV/atom) | Largest shift (Å) |
| --- | --- | --- | --- | --- | --- | --- | --- | --- |
| +xx | 1.022 | 0.136 | 0.260 | 0.000 | 0.086 | 0.000 | 0.309 | 0.019 |
| −xx | −1.041 | −0.131 | −0.260 | 0.000 | −0.097 | 0.000 | 0.309 | 0.024 |
| +yy | 0.135 | 0.621 | 0.232 | 0.000 | −0.035 | 0.000 | 0.188 | 0.033 |
| −yy | −0.133 | −0.612 | −0.227 | 0.000 | 0.038 | 0.000 | 0.182 | 0.039 |
| +zz | 0.259 | 0.232 | 0.857 | 0.000 | −0.015 | 0.000 | 0.259 | 0.025 |
| −zz | −0.266 | −0.234 | −0.872 | 0.000 | 0.023 | 0.000 | 0.257 | 0.028 |
| +yz | 0.003 | 0.003 | 0.003 | 0.075 | 0.002 | −0.012 | 0.026 | 0.015 |
| −yz | 0.003 | 0.003 | 0.003 | −0.075 | 0.002 | 0.012 | 0.026 | 0.015 |
| +xz | 0.091 | −0.035 | −0.017 | 0.000 | 0.304 | 0.000 | 0.094 | 0.008 |
| −xz | −0.088 | 0.042 | 0.027 | 0.000 | −0.300 | 0.000 | 0.093 | 0.015 |
| +xy | 0.002 | 0.003 | 0.003 | −0.012 | 0.001 | 0.031 | 0.010 | 0.015 |
| −xy | 0.002 | 0.003 | 0.003 | 0.012 | 0.001 | −0.031 | 0.010 | 0.015 |

Each column of the stiffness is the difference between two such stresses over 0.012. So C₁₁ = (1.022 − (−1.041))/0.012 = 171.9 GPa. Making the matrix symmetric and giving it the relaxed structure's symmetry changes no entry by more than 0.3 GPa.

| C (GPa) | xx | yy | zz | yz | xz | xy |
| --- | --- | --- | --- | --- | --- | --- |
| xx | 171.9 | 22.3 | 43.5 | 0.0 | 15.1 | 0.0 |
| yy | 22.3 | 102.7 | 38.5 | 0.0 | −6.2 | 0.0 |
| zz | 43.5 | 38.5 | 144.1 | 0.0 | −3.4 | 0.0 |
| yz | 0.0 | 0.0 | 0.0 | 12.6 | 0.0 | −2.0 |
| xz | 15.1 | −6.2 | −3.4 | 0.0 | 50.4 | 0.0 |
| xy | 0.0 | 0.0 | 0.0 | −2.0 | 0.0 | 5.2 |

Its least eigenvalue is 4.7 GPa, so it resists every strain. Its inverse is the compliance S, and one over the sum of S's upper left nine entries is the static bulk modulus under even pressure, 66.1 GPa.

#### Grüneisen parameters

The force constants were calculated again in each of the twelve strained cells. A mode with eigenvector e and angular frequency ω then has γᵢ = −⟨e|∂D/∂εᵢ|e⟩/(2ω²) = −∂ln ω/∂εᵢ, where D is the dynamical matrix, and its volume parameter is the mean of γ along x, y and z. The optical modes at Γ are these. Each tensor is given the relaxed structure's symmetry, since a supercell can have less. Modes within 0.005 THz share their mean. No separate long-range electric term is added to the phonons, so the splitting of longitudinal from transverse optical modes is missing at Γ and rough near it.

| Mode | THz | Mostly | γ xx | γ yy | γ zz | γ volume |
| --- | --- | --- | --- | --- | --- | --- |
| 4 | 0.98 | Tl 93% | −1.33 | 0.13 | 0.45 | −0.25 |
| 5 | 1.03 | Tl 79% | −0.07 | 0.94 | −0.69 | 0.06 |
| 6 | 1.40 | Tl 95% | −0.85 | 4.21 | 3.33 | 2.23 |
| 7 | 1.48 | K 55% | −3.76 | 1.56 | −0.99 | −1.06 |
| 8 | 1.65 | Tl 58% | −0.79 | 1.15 | −0.45 | −0.03 |
| 9 | 1.78 | Tl 65% | 0.10 | 2.30 | 1.53 | 1.31 |
| 10 | 1.89 | K 63% | 0.96 | 0.93 | −0.45 | 0.48 |
| 11 | 2.08 | Tl 71% | 1.28 | 1.66 | 0.74 | 1.23 |
| 12 | 2.40 | Ta 61% | −0.82 | −0.46 | 0.14 | −0.38 |
| 13 | 2.47 | Cu 49% | 0.33 | −1.13 | −0.98 | −0.59 |
| 14 | 2.54 | Ta 53% | −0.79 | −0.10 | −0.21 | −0.36 |
| 15 | 2.69 | Ta 37% | 0.03 | 0.36 | 0.34 | 0.24 |
| 16 | 2.90 | Ta 73% | 1.09 | 0.41 | −0.30 | 0.40 |
| 17 | 2.96 | Ta 34% | 0.42 | −0.40 | −0.16 | −0.05 |
| 18 | 2.99 | K 56% | 0.05 | 0.44 | 1.01 | 0.50 |
| 19 | 3.02 | Ta 55% | 0.69 | −0.22 | 0.44 | 0.31 |
| 20 | 3.08 | Ta 44% | 1.15 | 1.05 | 0.71 | 0.97 |
| 21 | 3.11 | K 65% | 0.57 | 2.29 | 3.33 | 2.07 |
| 22 | 3.34 | Ta 72% | 0.85 | −0.31 | −0.02 | 0.17 |
| 23 | 3.38 | Ta 58% | 1.00 | 0.46 | 0.15 | 0.54 |
| 24 | 3.43 | K 43% | 0.01 | 0.49 | 0.06 | 0.19 |
| 25 | 3.57 | Ta 62% | 1.69 | 1.22 | 1.11 | 1.34 |
| 26 | 3.86 | Cu 38% | 0.64 | 0.36 | 0.47 | 0.49 |
| 27 | 3.95 | Ta 54% | 0.73 | 0.44 | 0.96 | 0.71 |
| 28 | 4.19 | Ta 44% | 0.29 | 0.04 | 0.43 | 0.25 |
| 29 | 4.27 | Ta 42% | 0.92 | 1.35 | 0.89 | 1.05 |
| 30 | 4.36 | O 54% | −0.63 | −1.01 | −0.58 | −0.74 |
| 31 | 4.53 | K 34% | 0.93 | 0.54 | 0.96 | 0.81 |
| 32 | 4.73 | Ta 45% | 0.73 | 0.73 | 0.41 | 0.62 |
| 33 | 4.84 | Ta 46% | 0.52 | 1.18 | 0.79 | 0.83 |
| 34 | 4.91 | O 57% | −0.68 | −0.99 | −0.79 | −0.82 |
| 35 | 5.04 | Ca 44% | 0.55 | 0.17 | 0.28 | 0.34 |
| 36 | 5.13 | Ta 34% | 0.49 | 0.64 | 0.49 | 0.54 |
| 37 | 5.21 | Ta 39% | 0.05 | 0.48 | 0.37 | 0.30 |
| 38 | 5.30 | Ca 48% | 0.87 | −0.01 | 0.06 | 0.31 |
| 39 | 5.45 | O 48% | −0.06 | −0.06 | −0.16 | −0.10 |
| 40 | 5.61 | Ca 39% | 0.30 | 0.32 | 0.48 | 0.37 |
| 41 | 5.79 | O 46% | 0.72 | 0.16 | 0.56 | 0.48 |
| 42 | 5.83 | O 77% | −1.18 | −0.30 | −0.32 | −0.60 |
| 43 | 5.89 | O 59% | 0.72 | 0.12 | 0.32 | 0.39 |
| 44 | 6.06 | O 49% | 0.69 | 1.03 | 0.28 | 0.67 |
| 45 | 6.13 | O 67% | −0.21 | 0.22 | 0.22 | 0.08 |
| 46 | 6.29 | O 60% | 0.80 | −0.09 | −0.08 | 0.21 |
| 47 | 6.44 | O 62% | −0.33 | −0.36 | −0.09 | −0.26 |
| 48 | 6.55 | O 64% | 0.32 | 0.50 | 0.64 | 0.49 |
| 49 | 6.55 | O 56% | 0.32 | 0.50 | 0.64 | 0.49 |
| 50 | 6.83 | Ca 63% | 1.17 | −0.38 | 0.53 | 0.44 |
| 51 | 7.17 | Ca 50% | 1.15 | 0.50 | 0.93 | 0.86 |
| 52 | 7.19 | O 52% | 1.21 | 0.53 | 0.23 | 0.65 |
| 53 | 7.23 | Ca 48% | 0.77 | 0.07 | 0.31 | 0.38 |
| 54 | 7.34 | O 54% | 0.66 | 0.26 | 0.61 | 0.51 |
| 55 | 7.43 | Ca 72% | 1.67 | 0.33 | 0.95 | 0.98 |
| 56 | 7.46 | Ca 78% | 1.61 | 0.59 | 1.51 | 1.24 |
| 57 | 7.65 | O 51% | 2.11 | 0.08 | −0.24 | 0.65 |
| 58 | 7.96 | Ca 57% | 2.41 | 0.35 | 0.18 | 0.98 |
| 59 | 8.23 | Ca 45% | 1.99 | 1.17 | 0.98 | 1.38 |
| 60 | 8.32 | Ca 60% | 2.84 | 0.76 | −0.02 | 1.19 |
| 61 | 8.54 | O 42% | 2.01 | 1.17 | 0.72 | 1.30 |
| 62 | 8.67 | Ca 47% | 1.59 | 0.86 | 2.68 | 1.71 |
| 63 | 8.88 | Ca 41% | 1.08 | 0.42 | 1.25 | 0.92 |
| 64 | 9.05 | O 70% | 1.14 | 0.11 | 0.66 | 0.63 |
| 65 | 9.11 | O 73% | 1.28 | 0.28 | 1.20 | 0.92 |
| 66 | 9.16 | O 65% | 1.56 | 0.36 | 1.05 | 0.99 |
| 67 | 9.35 | O 66% | 1.05 | 0.48 | 0.91 | 0.81 |
| 68 | 9.37 | O 50% | 1.17 | 0.15 | 1.12 | 0.81 |
| 69 | 9.55 | O 47% | 1.27 | 0.55 | 0.57 | 0.80 |
| 70 | 9.55 | O 48% | 1.27 | 0.55 | 0.57 | 0.80 |
| 71 | 9.88 | O 54% | 2.43 | 0.33 | 0.66 | 1.14 |
| 72 | 10.01 | O 70% | 1.55 | 0.08 | 0.83 | 0.82 |
| 73 | 10.12 | O 86% | 1.42 | −0.41 | 0.25 | 0.42 |
| 74 | 10.23 | O 83% | 2.03 | 0.06 | 0.57 | 0.89 |
| 75 | 10.31 | O 71% | 2.27 | 0.61 | 1.38 | 1.42 |
| 76 | 10.52 | O 74% | 1.71 | 0.25 | −0.13 | 0.61 |
| 77 | 10.76 | O 85% | 1.43 | 0.69 | 0.97 | 1.03 |
| 78 | 10.94 | O 92% | 1.15 | 0.77 | 0.51 | 0.81 |
| 79 | 10.96 | O 81% | 2.51 | 0.59 | 0.76 | 1.29 |
| 80 | 11.15 | O 97% | 1.40 | 0.50 | 0.65 | 0.85 |
| 81 | 11.23 | O 84% | 1.92 | 0.44 | 0.56 | 0.97 |
| 82 | 11.44 | O 85% | 1.99 | 0.55 | 0.52 | 1.02 |
| 83 | 11.53 | O 86% | 1.76 | 0.66 | 0.95 | 1.12 |
| 84 | 12.03 | O 78% | 1.50 | 0.39 | 0.24 | 0.71 |
| 85 | 12.09 | O 90% | 1.15 | 0.56 | 0.54 | 0.75 |
| 86 | 12.18 | O 90% | 1.34 | 0.93 | 0.65 | 0.97 |
| 87 | 12.35 | O 92% | 0.80 | 0.53 | 0.28 | 0.54 |
| 88 | 12.40 | O 88% | 0.61 | 0.64 | 0.29 | 0.51 |
| 89 | 12.65 | O 91% | 0.57 | 0.60 | 0.32 | 0.50 |
| 90 | 12.68 | O 83% | 0.91 | 0.68 | 0.23 | 0.60 |
| 91 | 13.32 | O 95% | 1.31 | 0.50 | 0.72 | 0.85 |
| 92 | 13.46 | O 92% | 1.05 | 0.32 | 0.78 | 0.72 |
| 93 | 13.77 | O 97% | 1.19 | 0.34 | 0.72 | 0.75 |
| 94 | 14.06 | O 95% | 0.54 | 0.42 | 0.51 | 0.49 |
| 95 | 14.46 | O 97% | 0.73 | 0.38 | 0.40 | 0.50 |
| 96 | 14.51 | O 96% | 0.77 | 0.44 | 0.55 | 0.59 |
| 97 | 14.57 | O 99% | 0.59 | 0.39 | 0.37 | 0.45 |
| 98 | 14.68 | O 96% | 1.05 | 0.70 | 0.56 | 0.77 |
| 99 | 14.91 | O 93% | 1.37 | 0.30 | 0.34 | 0.67 |
| 100 | 14.92 | O 92% | 0.86 | 0.43 | 0.77 | 0.69 |
| 101 | 15.36 | O 96% | 1.17 | 1.24 | 0.72 | 1.04 |
| 102 | 15.41 | O 87% | 1.24 | 1.36 | 0.69 | 1.10 |
| 103 | 16.02 | O 89% | 0.41 | 0.45 | 2.47 | 1.11 |
| 104 | 16.86 | O 93% | 0.64 | 0.34 | 2.26 | 1.08 |
| 105 | 17.17 | O 92% | 0.60 | 0.33 | 2.11 | 1.01 |
| 106 | 18.21 | O 93% | 0.56 | 0.30 | 0.48 | 0.45 |
| 107 | 18.46 | O 95% | 0.68 | 0.24 | 1.64 | 0.85 |
| 108 | 18.77 | O 95% | 0.62 | 0.36 | 1.36 | 0.78 |
| 109 | 18.83 | O 94% | 0.49 | 0.40 | 0.65 | 0.51 |
| 110 | 18.91 | O 93% | 0.55 | 0.36 | 1.06 | 0.65 |
| 111 | 19.03 | O 94% | 0.58 | 0.39 | 1.16 | 0.71 |
| 112 | 19.31 | O 95% | 0.55 | 0.47 | 1.36 | 0.79 |
| 113 | 19.40 | O 97% | 0.76 | 0.23 | 2.12 | 1.04 |
| 114 | 19.79 | O 95% | 0.59 | 0.52 | 1.22 | 0.78 |
| 115 | 20.34 | O 94% | 0.37 | 0.48 | 0.52 | 0.46 |
| 116 | 20.37 | O 93% | 0.44 | 0.38 | 0.98 | 0.60 |
| 117 | 20.56 | O 95% | 0.34 | 0.38 | 1.05 | 0.59 |
| 118 | 20.83 | O 93% | 0.49 | 0.32 | 1.04 | 0.62 |
| 119 | 21.46 | O 90% | 0.55 | 1.14 | 0.60 | 0.76 |
| 120 | 21.86 | O 96% | 0.45 | 1.02 | 0.38 | 0.62 |
| 121 | 23.14 | O 98% | 0.39 | 0.20 | 0.50 | 0.37 |
| 122 | 23.23 | O 98% | 0.41 | 0.21 | 0.55 | 0.39 |
| 123 | 23.53 | O 97% | 0.22 | 0.23 | 0.41 | 0.28 |
| 124 | 23.63 | O 98% | 0.22 | 0.24 | 0.43 | 0.30 |
| 125 | 24.50 | O 98% | 0.51 | 0.92 | 0.52 | 0.65 |
| 126 | 24.67 | O 93% | 0.53 | 1.12 | 0.60 | 0.75 |

Over the whole mesh, with the branches numbered by frequency at each wave vector:

| Branch | Range (THz) | Mean γ | Its standard deviation | Heat capacity at 300 K (k) | Mostly |
| --- | --- | --- | --- | --- | --- |
| 1 | 0.22i to 0.94 | −0.31 | 0.35 | 0.991 | Tl 69% |
| 2 | 0.33 to 1.02 | 0.00 | 0.28 | 0.998 | Tl 79% |
| 3 | 0.46 to 1.33 | 0.35 | 0.41 | 0.997 | Tl 66% |
| 4 | 0.98 to 1.42 | 0.59 | 0.41 | 0.997 | Tl 63% |
| 5 | 1.04 to 1.47 | 0.90 | 0.67 | 0.996 | Tl 69% |
| 6 | 1.38 to 1.59 | 0.08 | 0.95 | 0.995 | Tl 36% |
| 7 | 1.46 to 1.74 | 0.15 | 0.60 | 0.995 | Tl 33% |
| 8 | 1.56 to 1.83 | 0.57 | 0.50 | 0.994 | Tl 31% |
| 9 | 1.64 to 2.03 | 0.58 | 0.30 | 0.993 | Ta 27% |
| 10 | 1.84 to 2.14 | 0.41 | 0.25 | 0.992 | Ta 30% |
| 11 | 2.01 to 2.32 | 0.47 | 0.33 | 0.990 | Ta 38% |
| 12 | 2.17 to 2.43 | 0.25 | 0.30 | 0.989 | Ta 38% |
| 13 | 2.29 to 2.56 | 0.20 | 0.31 | 0.988 | Ta 37% |
| 14 | 2.36 to 2.63 | 0.24 | 0.26 | 0.987 | Ta 44% |
| 15 | 2.50 to 2.78 | 0.20 | 0.23 | 0.985 | Ta 48% |
| 16 | 2.61 to 2.93 | 0.23 | 0.20 | 0.984 | Ta 48% |
| 17 | 2.68 to 2.95 | 0.30 | 0.24 | 0.983 | Ta 48% |
| 18 | 2.86 to 3.03 | 0.45 | 0.33 | 0.982 | Ta 43% |
| 19 | 2.90 to 3.10 | 0.51 | 0.30 | 0.981 | Ta 42% |
| 20 | 3.03 to 3.24 | 0.72 | 0.34 | 0.980 | Ta 39% |
| 21 | 3.11 to 3.29 | 0.69 | 0.32 | 0.979 | Ta 37% |
| 22 | 3.17 to 3.38 | 0.87 | 0.33 | 0.978 | Ta 42% |
| 23 | 3.24 to 3.48 | 0.85 | 0.36 | 0.976 | Ta 43% |
| 24 | 3.34 to 3.55 | 0.55 | 0.31 | 0.975 | Ta 50% |
| 25 | 3.46 to 3.75 | 0.45 | 0.29 | 0.973 | Ta 42% |
| 26 | 3.85 to 3.95 | 0.52 | 0.16 | 0.968 | Cu 33% |
| 27 | 3.92 to 4.12 | 0.52 | 0.25 | 0.966 | Ta 40% |
| 28 | 4.01 to 4.28 | 0.27 | 0.47 | 0.964 | Ta 39% |
| 29 | 4.24 to 4.42 | 0.41 | 0.33 | 0.961 | Ta 42% |
| 30 | 4.31 to 4.56 | 0.30 | 0.26 | 0.959 | Ta 42% |
| 31 | 4.44 to 4.66 | 0.43 | 0.23 | 0.957 | Ta 45% |
| 32 | 4.61 to 4.82 | 0.48 | 0.25 | 0.954 | Ta 37% |
| 33 | 4.70 to 5.00 | 0.42 | 0.32 | 0.952 | Ta 37% |
| 34 | 4.81 to 5.13 | 0.21 | 0.35 | 0.949 | Ta 30% |
| 35 | 4.90 to 5.22 | 0.28 | 0.19 | 0.946 | O 30% |
| 36 | 5.02 to 5.39 | 0.27 | 0.18 | 0.944 | O 33% |
| 37 | 5.19 to 5.46 | 0.26 | 0.13 | 0.942 | O 35% |
| 38 | 5.25 to 5.51 | 0.25 | 0.12 | 0.940 | O 33% |
| 39 | 5.42 to 5.64 | 0.20 | 0.09 | 0.937 | O 42% |
| 40 | 5.49 to 5.70 | 0.25 | 0.15 | 0.936 | O 44% |
| 41 | 5.66 to 5.89 | 0.26 | 0.16 | 0.932 | O 48% |
| 42 | 5.79 to 5.99 | 0.18 | 0.19 | 0.929 | O 59% |
| 43 | 5.90 to 6.08 | 0.49 | 0.11 | 0.926 | O 50% |
| 44 | 5.98 to 6.23 | 0.42 | 0.24 | 0.924 | O 54% |
| 45 | 6.09 to 6.33 | 0.22 | 0.16 | 0.922 | O 57% |
| 46 | 6.20 to 6.45 | 0.29 | 0.20 | 0.919 | O 52% |
| 47 | 6.31 to 6.63 | 0.04 | 0.30 | 0.916 | O 57% |
| 48 | 6.45 to 6.82 | 0.30 | 0.34 | 0.913 | O 53% |
| 49 | 6.52 to 6.94 | 0.58 | 0.14 | 0.909 | Ca 44% |
| 50 | 6.71 to 7.26 | 0.60 | 0.15 | 0.904 | O 45% |
| 51 | 6.95 to 7.36 | 0.69 | 0.13 | 0.899 | O 49% |
| 52 | 7.08 to 7.50 | 0.67 | 0.15 | 0.896 | O 46% |
| 53 | 7.16 to 7.53 | 0.69 | 0.15 | 0.894 | Ca 44% |
| 54 | 7.27 to 7.60 | 0.81 | 0.17 | 0.891 | Ca 49% |
| 55 | 7.36 to 7.76 | 0.96 | 0.19 | 0.887 | Ca 60% |
| 56 | 7.50 to 7.87 | 0.97 | 0.14 | 0.884 | Ca 65% |
| 57 | 7.61 to 7.98 | 0.93 | 0.13 | 0.881 | Ca 64% |
| 58 | 7.79 to 8.27 | 1.00 | 0.12 | 0.873 | Ca 53% |
| 59 | 7.93 to 8.52 | 1.07 | 0.16 | 0.868 | Ca 49% |
| 60 | 8.03 to 8.72 | 1.08 | 0.27 | 0.862 | Ca 43% |
| 61 | 8.18 to 8.83 | 1.11 | 0.26 | 0.858 | Ca 42% |
| 62 | 8.46 to 8.95 | 0.89 | 0.17 | 0.852 | O 45% |
| 63 | 8.55 to 9.08 | 0.86 | 0.10 | 0.849 | O 42% |
| 64 | 8.70 to 9.15 | 0.94 | 0.12 | 0.846 | O 44% |
| 65 | 8.82 to 9.23 | 0.93 | 0.14 | 0.843 | O 46% |
| 66 | 8.99 to 9.28 | 0.93 | 0.13 | 0.839 | O 60% |
| 67 | 9.18 to 9.41 | 0.81 | 0.12 | 0.835 | O 64% |
| 68 | 9.29 to 9.52 | 0.86 | 0.10 | 0.832 | O 70% |
| 69 | 9.38 to 9.59 | 0.87 | 0.13 | 0.828 | O 67% |
| 70 | 9.45 to 9.84 | 0.91 | 0.12 | 0.824 | O 61% |
| 71 | 9.63 to 9.91 | 0.91 | 0.10 | 0.819 | O 68% |
| 72 | 9.73 to 10.00 | 0.87 | 0.13 | 0.816 | O 73% |
| 73 | 9.86 to 10.10 | 0.74 | 0.10 | 0.813 | O 79% |
| 74 | 9.89 to 10.25 | 0.70 | 0.08 | 0.809 | O 82% |
| 75 | 10.10 to 10.71 | 0.85 | 0.18 | 0.800 | O 78% |
| 76 | 10.16 to 10.87 | 0.83 | 0.18 | 0.793 | O 81% |
| 77 | 10.60 to 10.94 | 1.05 | 0.13 | 0.785 | O 80% |
| 78 | 10.83 to 11.06 | 0.99 | 0.19 | 0.780 | O 85% |
| 79 | 10.88 to 11.18 | 1.05 | 0.19 | 0.777 | O 85% |
| 80 | 11.03 to 11.27 | 0.92 | 0.15 | 0.773 | O 88% |
| 81 | 11.09 to 11.37 | 0.88 | 0.09 | 0.770 | O 88% |
| 82 | 11.29 to 11.53 | 0.98 | 0.12 | 0.763 | O 87% |
| 83 | 11.42 to 11.73 | 0.94 | 0.12 | 0.758 | O 86% |
| 84 | 11.63 to 12.08 | 0.85 | 0.13 | 0.748 | O 87% |
| 85 | 11.67 to 12.21 | 0.88 | 0.15 | 0.743 | O 87% |
| 86 | 11.89 to 12.32 | 0.72 | 0.10 | 0.737 | O 88% |
| 87 | 12.02 to 12.66 | 0.64 | 0.11 | 0.732 | O 90% |
| 88 | 12.22 to 12.84 | 0.65 | 0.09 | 0.726 | O 89% |
| 89 | 12.39 to 13.17 | 0.59 | 0.11 | 0.715 | O 88% |
| 90 | 12.71 to 13.42 | 0.73 | 0.07 | 0.700 | O 91% |
| 91 | 13.23 to 13.63 | 0.79 | 0.06 | 0.692 | O 92% |
| 92 | 13.42 to 13.73 | 0.71 | 0.04 | 0.684 | O 93% |
| 93 | 13.66 to 13.91 | 0.69 | 0.03 | 0.677 | O 94% |
| 94 | 13.81 to 14.25 | 0.58 | 0.06 | 0.668 | O 95% |
| 95 | 14.33 to 14.54 | 0.49 | 0.05 | 0.653 | O 97% |
| 96 | 14.44 to 14.56 | 0.52 | 0.06 | 0.651 | O 97% |
| 97 | 14.48 to 14.62 | 0.56 | 0.07 | 0.649 | O 96% |
| 98 | 14.56 to 14.77 | 0.62 | 0.06 | 0.645 | O 96% |
| 99 | 14.66 to 15.02 | 0.64 | 0.10 | 0.641 | O 95% |
| 100 | 14.92 to 15.11 | 0.65 | 0.07 | 0.633 | O 93% |
| 101 | 15.18 to 15.49 | 1.18 | 0.07 | 0.621 | O 93% |
| 102 | 15.24 to 15.55 | 1.11 | 0.03 | 0.618 | O 90% |
| 103 | 16.12 to 17.95 | 0.92 | 0.14 | 0.554 | O 92% |
| 104 | 16.40 to 18.14 | 0.88 | 0.17 | 0.543 | O 92% |
| 105 | 17.19 to 18.34 | 0.88 | 0.14 | 0.525 | O 94% |
| 106 | 18.05 to 18.63 | 0.68 | 0.16 | 0.511 | O 94% |
| 107 | 18.26 to 18.74 | 0.68 | 0.12 | 0.505 | O 94% |
| 108 | 18.59 to 18.93 | 0.66 | 0.09 | 0.496 | O 94% |
| 109 | 18.79 to 19.07 | 0.67 | 0.11 | 0.490 | O 94% |
| 110 | 18.92 to 19.29 | 0.75 | 0.10 | 0.484 | O 94% |
| 111 | 19.11 to 19.45 | 0.84 | 0.09 | 0.479 | O 95% |
| 112 | 19.28 to 19.75 | 0.84 | 0.09 | 0.473 | O 95% |
| 113 | 19.39 to 20.01 | 0.75 | 0.08 | 0.465 | O 94% |
| 114 | 19.66 to 20.31 | 0.65 | 0.10 | 0.455 | O 94% |
| 115 | 20.04 to 20.38 | 0.66 | 0.05 | 0.446 | O 94% |
| 116 | 20.26 to 20.62 | 0.66 | 0.05 | 0.439 | O 94% |
| 117 | 20.56 to 21.21 | 0.67 | 0.08 | 0.425 | O 93% |
| 118 | 20.81 to 21.47 | 0.59 | 0.08 | 0.413 | O 91% |
| 119 | 21.34 to 21.75 | 0.66 | 0.07 | 0.405 | O 91% |
| 120 | 21.83 to 22.86 | 0.60 | 0.03 | 0.382 | O 94% |
| 121 | 23.14 to 23.25 | 0.37 | 0.01 | 0.354 | O 97% |
| 122 | 23.19 to 23.33 | 0.40 | 0.02 | 0.352 | O 98% |
| 123 | 23.53 to 23.71 | 0.29 | 0.01 | 0.342 | O 97% |
| 124 | 23.62 to 23.82 | 0.28 | 0.02 | 0.339 | O 97% |
| 125 | 24.45 to 24.65 | 0.66 | 0.01 | 0.317 | O 98% |
| 126 | 24.68 to 25.09 | 0.75 | 0.01 | 0.308 | O 92% |

#### Expansion to first order

Warming at a fixed cell builds up a thermal pressure, positive in compression, whose slope with temperature is Σ c·γᵢ/V over the modes, where c is a mode's heat capacity. Letting the cell yield turns that into α = S·Σ c·γ/V. At 300 K, Cv = 2.3589 k per atom and V = 15.908 Å³ per atom, so Cv/V = 2.0473 MPa/K.

| Direction | γ, weighted by heat capacity | Thermal pressure's slope (MPa/K) | α (10⁻⁶/K) |
| --- | --- | --- | --- |
| xx | 0.746 | 1.528 | 6.89 |
| yy | 0.460 | 0.943 | 5.97 |
| zz | 0.585 | 1.198 | 4.65 |
| yz | 0.000 | 0.000 | 0.00 |
| xz | 0.039 | 0.080 | 0.57 |
| xy | 0.000 | 0.000 | 0.00 |

The first three add up to a volume coefficient of 17.5×10⁻⁶/K, and the shears are engineering strains. The tensor's principal values are 4.6, 6.0, 6.9×10⁻⁶/K. Zero-point motion alone swells the static cell by 0.59% in volume. The heat capacity at constant pressure adds T·V·α·C·α, which is 0.0075 k per atom at 300 K.

| T (K) | γ = αBV/Cv | α along a (10⁻⁶/K) | along b | along c | α volume | Volume over the static one (%) | Cp (J/(K mol of atoms)) |
| --- | --- | --- | --- | --- | --- | --- | --- |
| 30 | 0.440 | −0.54 | 1.69 | −0.22 | 1.45 | 0.594 | 2.088 |
| 40 | 0.440 | −0.39 | 2.13 | 0.02 | 2.21 | 0.596 | 3.176 |
| 50 | 0.439 | −0.17 | 2.45 | 0.30 | 2.95 | 0.598 | 4.260 |
| 75 | 0.454 | 0.70 | 3.04 | 1.04 | 4.92 | 0.608 | 6.867 |
| 100 | 0.480 | 1.79 | 3.53 | 1.69 | 7.01 | 0.623 | 9.244 |
| 125 | 0.504 | 2.88 | 3.98 | 2.23 | 9.02 | 0.643 | 11.340 |
| 150 | 0.522 | 3.83 | 4.39 | 2.72 | 10.84 | 0.668 | 13.156 |
| 200 | 0.545 | 5.28 | 5.08 | 3.57 | 13.80 | 0.730 | 16.048 |
| 250 | 0.558 | 6.24 | 5.59 | 4.27 | 15.96 | 0.804 | 18.151 |
| 300 | 0.565 | 6.89 | 5.97 | 4.82 | 17.51 | 0.888 | 19.676 |
| 350 | 0.569 | 7.33 | 6.25 | 5.23 | 18.63 | 0.979 | 20.793 |
| 400 | 0.572 | 7.65 | 6.45 | 5.55 | 19.46 | 1.074 | 21.624 |
| 450 | 0.574 | 7.88 | 6.61 | 5.79 | 20.08 | 1.173 | 22.254 |
| 500 | 0.576 | 8.05 | 6.73 | 5.98 | 20.55 | 1.275 | 22.742 |
| 600 | 0.578 | 8.29 | 6.90 | 6.24 | 21.21 | 1.484 | 23.433 |
| 700 | 0.579 | 8.44 | 7.01 | 6.42 | 21.63 | 1.698 | 23.890 |
| 800 | 0.579 | 8.54 | 7.09 | 6.53 | 21.92 | 1.916 | 24.212 |
| 900 | 0.580 | 8.61 | 7.14 | 6.61 | 22.12 | 2.136 | 24.449 |
| 1000 | 0.580 | 8.66 | 7.18 | 6.67 | 22.27 | 2.358 | 24.633 |

Under 30 K the mesh is too coarse for the few modes that count.

#### The quasi-harmonic approximation over volume

At each of these volumes the cell's shape and the atoms were relaxed in the static potential, and the phonons were calculated again. Energies are in meV per atom, the static one being measured from the static minimum.

| Change (%) | Volume (Å³/atom) | Static energy | Static pressure (GPa) | Lowest mode (THz) | Mean (THz) | Phonons' free energy at 0 K | 300 K | 600 K | 900 K | In the fit |
| --- | --- | --- | --- | --- | --- | --- | --- | --- | --- | --- |
| −3.5 | 15.351 | 4.21 | 2.477 | 0.22i | 10.159 | 63.02 | 28.26 | −67.81 | −200.98 | yes |
| −2.0 | 15.590 | 1.35 | 1.377 | 0.22i | 10.069 | 62.46 | 27.48 | −69.08 | −202.80 | yes |
| −1.0 | 15.749 | 0.33 | 0.673 | 0.21i | 10.008 | 62.08 | 26.95 | −69.95 | −204.03 | yes |
| 0.0 | 15.908 | 0.00 | 0.000 | 0.22i | 9.944 | 61.69 | 26.30 | −71.04 | −205.62 | yes |
| 1.0 | 16.067 | 0.33 | −0.654 | 0.22i | 9.880 | 61.29 | 25.72 | −72.02 | −207.02 | yes |
| 2.0 | 16.226 | 1.29 | −1.279 | 0.21i | 9.815 | 60.89 | 25.06 | −73.14 | −208.64 | yes |
| 3.5 | 16.465 | 3.85 | −2.149 | 0.21i | 9.719 | 60.29 | 24.03 | −74.91 | −211.22 | yes |
| 5.0 | 16.703 | 7.66 | −2.964 | 0.21i | 9.624 | 59.70 | 23.07 | −76.57 | −213.63 | yes |
| 7.0 | 17.021 | 14.56 | −3.968 | 0.21i | 9.500 | 58.93 | 21.76 | −78.85 | −216.94 | yes |
| 9.5 | 17.419 | 25.80 | −5.066 | 0.21i | 9.346 | 57.98 | 19.94 | −82.07 | −221.64 | yes |

Modes that are imaginary or under 0.1 THz are left out of the sums, and take their entropy with them. So the fit uses the longest run of volumes round the static one in which a real lowest mode keeps a third of its frequency, the share that is left out changes by under 0.05%, the cell relaxed, and the results lie on smooth curves.

The static energy is fitted by a third-order Birch–Murnaghan curve, which gives the calculated pressures within 0.03 GPa, and the phonons' free energy by a parabola, which misses it at 300 K by at most 0.066 meV per atom. Their sum F is least at the equilibrium volume. There B = V·∂²F/∂V², α = (∂s/∂V)/B with s the entropy, and Cp = Cv + T·V·B·α².

| T (K) | Volume (Å³/atom) | B (GPa) | α volume (10⁻⁶/K) | The same to first order | Cp (J/(K mol of atoms)) |
| --- | --- | --- | --- | --- | --- |
| 0 | 16.0014 | 64.8 | 0.0 | 0.0 | 0.000 |
| 50 | 16.0024 | 64.7 | 4.1 | 3.0 | 4.275 |
| 75 | 16.0045 | 64.5 | 6.3 | 4.9 | 6.894 |
| 100 | 16.0076 | 64.4 | 8.6 | 7.0 | 9.282 |
| 125 | 16.0117 | 64.2 | 10.7 | 9.0 | 11.386 |
| 150 | 16.0164 | 64.0 | 12.7 | 10.8 | 13.207 |
| 200 | 16.0278 | 63.5 | 16.0 | 13.8 | 16.105 |
| 250 | 16.0417 | 63.0 | 18.5 | 16.0 | 18.210 |
| 300 | 16.0572 | 62.4 | 20.4 | 17.5 | 19.737 |
| 350 | 16.0743 | 61.9 | 21.9 | 18.6 | 20.856 |
| 400 | 16.0924 | 61.3 | 23.1 | 19.5 | 21.690 |
| 450 | 16.1115 | 60.7 | 24.1 | 20.1 | 22.324 |
| 500 | 16.1312 | 60.2 | 24.9 | 20.6 | 22.816 |
| 600 | 16.1725 | 59.0 | 26.4 | 21.2 | 23.521 |
| 700 | 16.2165 | 57.7 | 27.7 | 21.6 | 23.999 |
| 800 | 16.2625 | 56.5 | 28.9 | 21.9 | 24.346 |
| 900 | 16.3106 | 55.2 | 30.1 | 22.1 | 24.616 |
| 1000 | 16.3607 | 53.9 | 31.4 | 22.3 | 24.839 |

#### Error bars

The first-order calculation was repeated with a supercell of 1008 atoms, a mesh of 6×6×6 and strains of ±1.0%. Its lowest mode is 0.48i THz. At 300 K the two runs give the following.

| Run | α along a (10⁻⁶/K) | along b | along c | α volume | γ = αBV/Cv | Static B (GPa) | Cp (J/(K mol of atoms)) | Entropy (J/(K mol of atoms)) |
| --- | --- | --- | --- | --- | --- | --- | --- | --- |
| Main | 6.89 | 5.97 | 4.82 | 17.51 | 0.57 | 66.08 | 19.68 | 23.13 |
| Repeated | 7.03 | 5.32 | 5.01 | 17.98 | 0.58 | 66.25 | 19.68 | 23.13 |

The fit over volume was repeated without an outer volume.

| Fit | B (GPa) | α volume (10⁻⁶/K) |
| --- | --- | --- |
| All volumes | 62.44 | 20.38 |
| Without the smallest | 62.98 | 20.67 |
| Without the largest | 62.31 | 20.42 |

| Value | Source | Arithmetic | Change |
| --- | --- | --- | --- |
| Volume expansion, first order (10⁻⁶/K) | supercell, mesh and strain | 17.98 − 17.51 | 0.47 |
| Volume expansion, first order (10⁻⁶/K) | the two theories | 20.38 − 17.51 | 2.87 |
| Volume expansion, quasi-harmonic over volume (10⁻⁶/K) | the two theories | 17.51 − 20.38 | −2.87 |
| Volume expansion, quasi-harmonic over volume (10⁻⁶/K) | the fit's range | 20.67 − 20.38 | 0.29 |
| Grüneisen parameter, αBV/Cv | supercell, mesh and strain | 0.58 − 0.57 | 0.01 |
| Grüneisen parameter, αBV/Cv | the two theories | 2.87 × 0.0323, which is BV/Cv in 10⁶ K | 0.09 |
| Cp (J/(K mol of atoms)) | supercell, mesh and strain | 19.68 − 19.68 | 0.00 |
| Cp (J/(K mol of atoms)) | the expansion's bar | 2 × 2.91/17.51 × 0.06, which is Cp − Cv | 0.02 |
| Vibrational entropy (J/(K mol of atoms)) | supercell, mesh and strain | 23.13 − 23.13 | 0.00 |
| Static bulk modulus (GPa) | supercell, mesh and strain | 66.25 − 66.08 | 0.17 |
| Bulk modulus, quasi-harmonic over volume (GPa) | the fit's range | 62.98 − 62.44 | 0.54 |

A value's bar is the root of the sum of the squares of its changes, and at least one in the last place that is printed.

### The polymorph's values

| At 300 K | Value | Error bar | The bar covers | Spread among orderings |
| --- | --- | --- | --- | --- |
| Volume expansion, first order (10⁻⁶/K) | 19.2 | ±2.4 | supercell, mesh and strain; the two theories | 0.8 |
| Volume expansion, quasi-harmonic over volume (10⁻⁶/K) | 21.4 | ±2.2 | the two theories; the fit's range | 0.5 |
| Grüneisen parameter, αBV/Cv | 0.65 | ±0.08 | supercell, mesh and strain; the two theories | 0.04 |
| Cp (J/(K mol of atoms)) | 19.69 | ±0.02 | supercell, mesh and strain; the expansion's bar | 0.01 |
| Vibrational entropy (J/(K mol of atoms)) | 22.97 | ±0.01 | supercell, mesh and strain | 0.08 |
| Static bulk modulus (GPa) | 69.4 | ±0.1 | supercell, mesh and strain | 1.6 |
| Bulk modulus, quasi-harmonic over volume (GPa) | 65.2 | ±0.4 | the fit's range | 1.3 |
| Cp (J/(g K)) | 0.362 | ±0.001 | supercell, mesh and strain; the expansion's bar | 0.000 |
| Debye temperature of the hot limit, from the mean square frequency (K) | 734 | not calculated | nothing | 0 |

The linear expansion of ordering F1-1 at 300 K, to first order and in 10⁻⁶/K, is:

| Run | Along a | Along b | Along c | Least principal value | Middle | Greatest |
| --- | --- | --- | --- | --- | --- | --- |
| Main | 8.0 | 5.2 | 6.3 | 5.2 | 6.2 | 8.1 |
| Repeated with other settings | 7.3 | 5.0 | 5.6 | 5.0 | 5.6 | 7.8 |

As a test, six supercells were drawn from the harmonic phonons' own distribution of displacements, with zero-point motion. This is the rms force that the harmonic constants miss in them, as a share of the whole, at the first of 100, 300 and 600 K where it passes 40%. The test's supercell is smaller than the phonons', and has harmonic constants of its own. A large share need not shift an element's mean frequency much.

| T (K) | All atoms of ordering F1-1 | O | Na | K | Ca | Cu | Ta | Tl |
| --- | --- | --- | --- | --- | --- | --- | --- | --- |
| 600 | 27% | 26% | 39% | 43% | 31% | 28% | 25% | 48% |

| T (K) | All atoms of ordering F1-19 | O | Na | K | Ca | Cu | Ta | Tl |
| --- | --- | --- | --- | --- | --- | --- | --- | --- |
| 300 | 22% | 21% | 31% | 36% | 24% | 22% | 21% | 41% |

Each error bar is the weighted mean of the orderings' own. No bar covers anharmonicity beyond the quasi-harmonic level or the functional's error. With the force constants interpolated between the supercell's own wave vectors, ordering F1-1 has imaginary modes down to 0.23i THz, which are left out of any sum that meets them. At q = (−2/11, 0, 1/11) in the conventional cell's reciprocal axes, interpolation gives 0.23i THz, and a supercell that holds that wave vector gives 0.25 THz. So that mode is an artefact of the interpolation. With the force constants interpolated between the supercell's own wave vectors, ordering F1-19 has imaginary modes down to 0.26i THz, which are left out of any sum that meets them. At q = (−2/11, 0, 1/11) in the conventional cell's reciprocal axes, interpolation gives 0.26i THz, and a supercell that holds that wave vector gives 0.21 THz. So that mode is an artefact of the interpolation. For Tl in ordering F1-1 48% of the rms force isn't harmonic at 600 K, so that element's motion is rough from there. For Tl in ordering F1-19 41% of the rms force isn't harmonic at 300 K, so that element's motion is rough from there. No separate long-range electric term is added to the phonons, so the splitting of longitudinal from transverse optical modes is missing at Γ and rough near it. Values above room temperature assume that the phase survives.

## Inelastic neutron scattering of polymorph F1

The phonons here are calculated in the learned interatomic potential that was used for the structure search.

A neutron that creates a phonon loses that phonon's energy, so the scattering at each momentum transfer Q maps the spectrum. For one mode of angular frequency ω and eigenvector e, the strength is |Σ b·exp(−Q·U·Q/2)·(Q·e)/√m|²·(n + 1)·ħ/(2ω). Σ runs over the primitive cell's N atoms, b is the natural element's coherent scattering length in pymatgen's table, U the atom's mean square displacement, m its mass and n the mode's occupation. The dynamical matrix is taken at Q with the atoms' positions in its phases, so e already holds the phase factor through which the atoms interfere. S(Q, E) is the sum of the strengths in an energy bin, averaged over the directions of Q, and divided by N and by the bin's width. Modes under 0.1 THz are left out.

Polymorph F1 is an ensemble of orderings. This covers ordering F1-1 (Cm, 42 atoms) and ordering F1-19 (Cm, 42 atoms), which stand for 80% and 19% of its weight at 300 K, each for itself and for any uncalculated orderings that are assigned to it.

### Ordering F1-1

The phonons are the learned potential's, from a supercell of 2562 atoms. In each of 40 shells of Q, 0.25 1/Å thick, 100 vectors were drawn at random. The table gives S(Q, E) in thousandths of fm² per meV and atom, averaged over ranges of Q in 1/Å. Empty rows are skipped. Below the optical modes the scattering comes from few of the vectors, and is the least sure. Warming fills the low modes, but its thermal factor also weakens every one-phonon line, so the warm spectrum can lie under the cold one at high energies.

| Energy (meV) | 20 K, Q 0 to 2 | 20 K, Q 2 to 4 | 20 K, Q 4 to 6 | 20 K, Q 6 to 8 | 20 K, Q 8 to 10 | 300 K, Q 2 to 10 |
| --- | --- | --- | --- | --- | --- | --- |
| 0.0 to 2.6 | 0.4 | 6.0 | 11.3 | 15.8 | 38.2 | 131.4 |
| 2.6 to 5.2 | 1.7 | 20.6 | 51.2 | 101.5 | 141.0 | 278.8 |
| 5.2 to 7.8 | 2.7 | 26.9 | 63.6 | 119.3 | 183.6 | 240.4 |
| 7.8 to 10.4 | 2.1 | 20.2 | 50.9 | 90.4 | 138.8 | 161.7 |
| 10.4 to 13.0 | 1.9 | 20.3 | 48.2 | 89.9 | 136.6 | 138.2 |
| 13.0 to 15.6 | 1.1 | 11.9 | 28.7 | 56.0 | 77.9 | 67.6 |
| 15.6 to 18.2 | 1.1 | 11.6 | 27.6 | 51.6 | 75.7 | 55.9 |
| 18.2 to 20.8 | 1.4 | 12.6 | 31.6 | 63.6 | 86.5 | 62.6 |
| 20.8 to 23.4 | 1.4 | 14.4 | 33.1 | 63.9 | 94.4 | 61.0 |
| 23.4 to 26.0 | 1.3 | 13.5 | 31.5 | 58.0 | 85.7 | 52.4 |
| 26.0 to 28.6 | 1.7 | 17.3 | 43.0 | 82.1 | 115.2 | 67.3 |
| 28.6 to 31.2 | 1.2 | 12.1 | 29.6 | 53.9 | 78.7 | 45.0 |
| 31.2 to 33.8 | 0.8 | 7.7 | 18.1 | 34.5 | 57.7 | 30.0 |
| 33.8 to 36.4 | 0.7 | 6.1 | 16.8 | 31.2 | 46.5 | 24.5 |
| 36.4 to 39.0 | 1.5 | 11.8 | 32.7 | 61.9 | 89.3 | 47.5 |
| 39.0 to 41.6 | 1.3 | 11.6 | 32.9 | 57.5 | 79.6 | 43.3 |
| 41.6 to 44.2 | 1.2 | 8.8 | 23.0 | 38.6 | 56.9 | 29.7 |
| 44.2 to 46.8 | 1.5 | 11.8 | 31.1 | 51.7 | 77.3 | 39.5 |
| 46.8 to 49.4 | 1.0 | 7.1 | 18.5 | 31.0 | 46.5 | 22.9 |
| 49.4 to 52.0 | 1.0 | 7.0 | 18.1 | 29.4 | 44.1 | 21.5 |
| 52.0 to 54.6 | 0.8 | 4.6 | 12.6 | 20.9 | 32.9 | 15.3 |
| 54.6 to 57.2 | 1.2 | 5.8 | 14.9 | 27.8 | 42.1 | 19.4 |
| 57.2 to 59.8 | 1.4 | 6.0 | 14.5 | 27.6 | 41.5 | 19.1 |
| 59.8 to 62.4 | 1.6 | 6.4 | 17.6 | 31.3 | 46.8 | 20.9 |
| 62.4 to 65.0 | 0.7 | 4.3 | 11.8 | 19.2 | 29.7 | 13.4 |
| 65.0 to 67.6 | 0.0 | 0.1 | 0.7 | 1.4 | 2.0 | 0.9 |
| 67.6 to 70.2 | 0.1 | 0.7 | 1.9 | 4.2 | 6.2 | 2.8 |
| 70.2 to 72.8 | 0.1 | 1.6 | 3.6 | 7.1 | 9.1 | 4.6 |
| 72.8 to 75.4 | 0.4 | 3.0 | 7.5 | 12.5 | 19.6 | 8.9 |
| 75.4 to 78.0 | 0.5 | 3.5 | 9.1 | 17.7 | 25.7 | 11.5 |
| 78.0 to 80.6 | 0.9 | 4.9 | 13.6 | 24.0 | 38.0 | 16.6 |
| 80.6 to 83.2 | 0.7 | 4.6 | 12.1 | 23.2 | 33.2 | 14.9 |
| 83.2 to 85.8 | 0.3 | 2.4 | 5.9 | 11.7 | 17.7 | 7.5 |
| 85.8 to 88.4 | 0.3 | 2.1 | 5.7 | 10.5 | 16.7 | 6.9 |
| 88.4 to 91.0 | 0.3 | 1.8 | 4.7 | 9.2 | 13.1 | 5.7 |
| 91.0 to 93.6 | 0.1 | 0.7 | 1.9 | 3.2 | 4.8 | 2.1 |
| 93.6 to 96.2 | 0.0 | 0.0 | 0.0 | 0.0 | 0.0 | 0.0 |
| 96.2 to 98.8 | 0.7 | 2.4 | 6.5 | 10.7 | 17.7 | 7.3 |
| 98.8 to 101.4 | 1.1 | 4.1 | 11.1 | 18.4 | 29.2 | 11.9 |
| 101.4 to 104.0 | 0.1 | 0.6 | 1.5 | 2.4 | 4.4 | 1.7 |

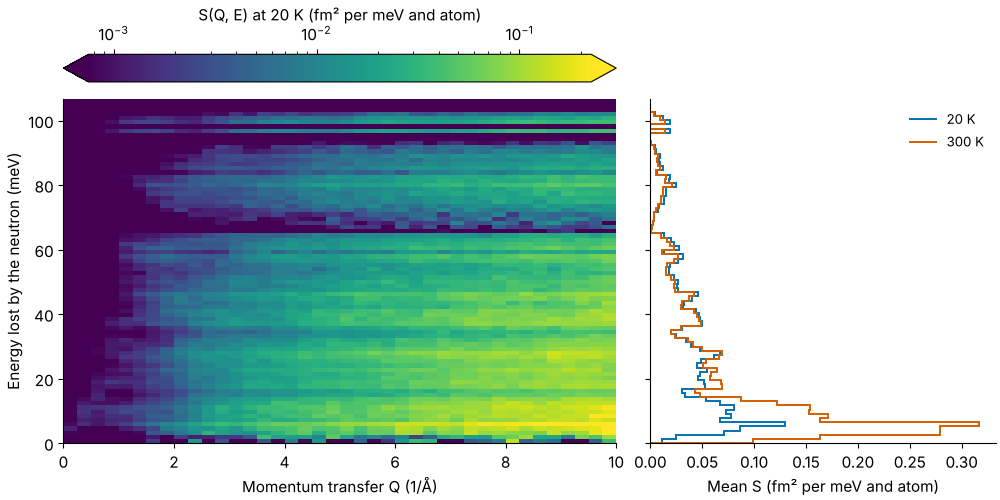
The coherent one-phonon scattering by a powder of ordering F1-1 at 20 K (left, on a logarithmic scale), and its mean over Q from 2 to 10 1/Å at two temperatures (right). The speckle comes from sampling 100 vectors in each shell of Q.

These are the peaks of the mean spectrum at 20 K. A peak is a bin, 1.30 meV wide, that stands over three combined standard errors above the dip between it and any higher one. The search starts after the first bin that lies wholly above 0.1 THz, and at most the ten highest are listed.

| Energy (meV) | THz | S (fm² per meV and atom) | Standard error of S over ten batches of directions |
| --- | --- | --- | --- |
| 5.9 | 1.41 | 0.1297 | ±0.0022 |
| 11.1 | 2.67 | 0.0807 | ±0.0028 |
| 17.6 | 4.24 | 0.0525 | ±0.0007 |
| 22.8 | 5.50 | 0.0549 | ±0.0013 |
| 28.0 | 6.76 | 0.0670 | ±0.0012 |
| 37.1 | 8.96 | 0.0496 | ±0.0012 |
| 46.2 | 11.16 | 0.0459 | ±0.0011 |
| 57.9 | 13.99 | 0.0316 | ±0.0006 |
| 60.5 | 14.62 | 0.0281 | ±0.0005 |
| 80.0 | 19.34 | 0.0251 | ±0.0007 |

### Ordering F1-19

The phonons are the learned potential's, from a supercell of 2562 atoms. In each of 40 shells of Q, 0.25 1/Å thick, 100 vectors were drawn at random. The table gives S(Q, E) in thousandths of fm² per meV and atom, averaged over ranges of Q in 1/Å. Empty rows are skipped. Below the optical modes the scattering comes from few of the vectors, and is the least sure. Warming fills the low modes, but its thermal factor also weakens every one-phonon line, so the warm spectrum can lie under the cold one at high energies.

| Energy (meV) | 20 K, Q 0 to 2 | 20 K, Q 2 to 4 | 20 K, Q 4 to 6 | 20 K, Q 6 to 8 | 20 K, Q 8 to 10 | 300 K, Q 2 to 10 |
| --- | --- | --- | --- | --- | --- | --- |
| 0.0 to 2.6 | 0.5 | 5.4 | 16.3 | 21.7 | 45.9 | 157.6 |
| 2.6 to 5.3 | 2.4 | 24.0 | 60.9 | 116.4 | 168.6 | 293.1 |
| 5.3 to 7.9 | 2.5 | 28.3 | 64.3 | 121.3 | 179.3 | 239.2 |
| 7.9 to 10.5 | 2.1 | 19.7 | 49.7 | 88.7 | 141.9 | 156.2 |
| 10.5 to 13.2 | 2.1 | 21.4 | 50.5 | 94.5 | 142.3 | 136.1 |
| 13.2 to 15.8 | 1.1 | 10.2 | 25.9 | 50.7 | 68.5 | 59.4 |
| 15.8 to 18.4 | 1.4 | 12.8 | 30.1 | 59.7 | 82.5 | 61.3 |
| 18.4 to 21.1 | 1.2 | 11.8 | 28.2 | 57.3 | 79.3 | 55.4 |
| 21.1 to 23.7 | 1.6 | 16.6 | 38.7 | 74.8 | 109.9 | 69.7 |
| 23.7 to 26.3 | 1.8 | 17.8 | 41.9 | 77.3 | 111.0 | 66.5 |
| 26.3 to 29.0 | 1.0 | 10.7 | 27.7 | 50.1 | 70.8 | 40.7 |
| 29.0 to 31.6 | 1.2 | 12.5 | 30.3 | 55.2 | 82.8 | 46.2 |
| 31.6 to 34.2 | 0.6 | 6.3 | 15.2 | 29.1 | 48.2 | 24.8 |
| 34.2 to 36.9 | 0.8 | 7.3 | 18.7 | 35.8 | 52.7 | 27.6 |
| 36.9 to 39.5 | 1.5 | 12.1 | 34.4 | 65.5 | 92.6 | 49.2 |
| 39.5 to 42.1 | 1.4 | 11.5 | 31.3 | 53.2 | 77.6 | 40.8 |
| 42.1 to 44.8 | 0.7 | 5.8 | 15.3 | 26.3 | 38.0 | 19.6 |
| 44.8 to 47.4 | 1.7 | 12.7 | 34.0 | 54.4 | 82.0 | 41.5 |
| 47.4 to 50.0 | 0.9 | 7.0 | 18.3 | 31.1 | 45.6 | 22.3 |
| 50.0 to 52.6 | 1.1 | 7.4 | 19.5 | 32.0 | 47.0 | 22.9 |
| 52.6 to 55.3 | 0.7 | 4.3 | 10.8 | 17.9 | 30.2 | 13.3 |
| 55.3 to 57.9 | 1.3 | 5.9 | 14.7 | 28.4 | 43.0 | 19.3 |
| 57.9 to 60.5 | 1.9 | 7.4 | 19.4 | 35.2 | 52.6 | 23.9 |
| 60.5 to 63.2 | 1.2 | 5.5 | 14.7 | 26.1 | 39.1 | 17.3 |
| 63.2 to 65.8 | 0.5 | 2.5 | 7.1 | 11.4 | 17.4 | 7.6 |
| 65.8 to 68.4 | 0.0 | 0.2 | 1.0 | 2.1 | 3.6 | 1.5 |
| 68.4 to 71.1 | 0.1 | 0.9 | 2.4 | 5.1 | 5.9 | 3.0 |
| 71.1 to 73.7 | 0.2 | 2.1 | 4.9 | 8.4 | 11.7 | 5.6 |
| 73.7 to 76.3 | 0.4 | 3.7 | 9.4 | 16.0 | 26.1 | 11.1 |
| 76.3 to 79.0 | 0.7 | 4.4 | 11.3 | 22.4 | 32.1 | 14.1 |
| 79.0 to 81.6 | 0.8 | 4.5 | 12.3 | 22.8 | 34.6 | 15.1 |
| 81.6 to 84.2 | 0.5 | 3.2 | 8.8 | 17.1 | 25.4 | 11.0 |
| 84.2 to 86.9 | 0.3 | 2.1 | 5.8 | 10.9 | 16.1 | 7.0 |
| 86.9 to 89.5 | 0.4 | 2.6 | 6.5 | 12.0 | 18.7 | 7.7 |
| 89.5 to 92.1 | 0.1 | 0.9 | 2.2 | 4.1 | 5.5 | 2.4 |
| 92.1 to 94.8 | 0.1 | 0.5 | 1.3 | 2.2 | 3.6 | 1.4 |
| 94.8 to 97.4 | 0.7 | 2.5 | 6.6 | 11.0 | 17.9 | 7.3 |
| 97.4 to 100.0 | 0.6 | 2.3 | 6.4 | 10.2 | 16.8 | 6.8 |
| 100.0 to 102.7 | 0.4 | 1.6 | 4.4 | 7.4 | 10.9 | 4.6 |
| 102.7 to 105.3 | 0.2 | 0.7 | 1.8 | 2.7 | 5.2 | 1.9 |

These are the peaks of the mean spectrum at 20 K. A peak is a bin, 1.32 meV wide, that stands over three combined standard errors above the dip between it and any higher one. The search starts after the first bin that lies wholly above 0.1 THz, and at most the ten highest are listed.

| Energy (meV) | THz | S (fm² per meV and atom) | Standard error of S over ten batches of directions |
| --- | --- | --- | --- |
| 5.9 | 1.43 | 0.1182 | ±0.0023 |
| 9.9 | 2.39 | 0.0908 | ±0.0016 |
| 12.5 | 3.02 | 0.0858 | ±0.0013 |
| 17.8 | 4.30 | 0.0509 | ±0.0009 |
| 21.7 | 5.25 | 0.0631 | ±0.0007 |
| 25.7 | 6.21 | 0.0659 | ±0.0011 |
| 29.6 | 7.16 | 0.0515 | ±0.0015 |
| 38.8 | 9.39 | 0.0578 | ±0.0012 |
| 45.4 | 10.98 | 0.0515 | ±0.0018 |
| 59.9 | 14.48 | 0.0497 | ±0.0009 |

### Limits

As a test, six supercells were drawn from the harmonic phonons' own distribution of displacements, with zero-point motion. This is the rms force that the harmonic constants miss in them, as a share of the whole, at the first of 100, 300 and 600 K where it passes 40%. The test's supercell is smaller than the phonons', and has harmonic constants of its own. A large share need not shift an element's mean frequency much.

| T (K) | All atoms of ordering F1-1 | O | Na | K | Ca | Cu | Ta | Tl |
| --- | --- | --- | --- | --- | --- | --- | --- | --- |
| 600 | 27% | 26% | 39% | 43% | 31% | 28% | 25% | 48% |

| T (K) | All atoms of ordering F1-19 | O | Na | K | Ca | Cu | Ta | Tl |
| --- | --- | --- | --- | --- | --- | --- | --- | --- |
| 300 | 22% | 21% | 31% | 36% | 24% | 22% | 21% | 41% |

The bars cover the sampling alone. Incoherent scattering, absorption, scattering by several phonons and the modes' widths are left out, as is which Q and E an instrument can reach. With the force constants interpolated between the supercell's own wave vectors, ordering F1-1 has imaginary modes down to 0.23i THz, which are left out of any sum that meets them. At q = (−2/11, 0, 1/11) in the conventional cell's reciprocal axes, interpolation gives 0.23i THz, and a supercell that holds that wave vector gives 0.25 THz. So that mode is an artefact of the interpolation. With the force constants interpolated between the supercell's own wave vectors, ordering F1-19 has imaginary modes down to 0.26i THz, which are left out of any sum that meets them. At q = (−2/11, 0, 1/11) in the conventional cell's reciprocal axes, interpolation gives 0.26i THz, and a supercell that holds that wave vector gives 0.21 THz. So that mode is an artefact of the interpolation. For Tl in ordering F1-1 48% of the rms force isn't harmonic at 600 K, so that element's motion is rough from there. For Tl in ordering F1-19 41% of the rms force isn't harmonic at 300 K, so that element's motion is rough from there. No separate long-range electric term is added to the phonons, so the splitting of longitudinal from transverse optical modes is missing at Γ and rough near it.

Further known sources of error: the cell's limited size.

## Powder patterns and thermal motion of polymorph F1

DFT here is VASP in r²SCAN+rVV10.

The phonons here are calculated in the learned interatomic potential that was used for the structure search.

A powder pattern is how a laboratory would recognise the phase. The lines' places follow from the cell by Bragg's law, λ = 2d sin θ, and their strengths from the structure factor F = Σ f·exp(−2π² g·U·g)·exp(2πi g·r), summed over the atoms. Here g is the reciprocal vector of length 1/d, r an atom's place, U its tensor of mean square displacements, and f its scattering strength. For X-rays f starts at the atomic number and falls with sin θ/λ, and for neutrons it's a fixed length, which doesn't grow with the atomic number. Both come from standard tables for neutral, natural atoms. The wavelength is set to λ = 1.5406 Å (copper Kα₁) throughout.

Polymorph F1 is an ensemble of orderings. Patterns were simulated for ordering F1-1 (Cm, 42 atoms) and ordering F1-19 (Cm, 42 atoms), which stand for 80% and 19% of its weight at 300 K, each for itself and for any uncalculated orderings that are assigned to it. The drawn pattern is their sum with those weights. Each is a periodic ordering, so disorder within a crystal isn't included.

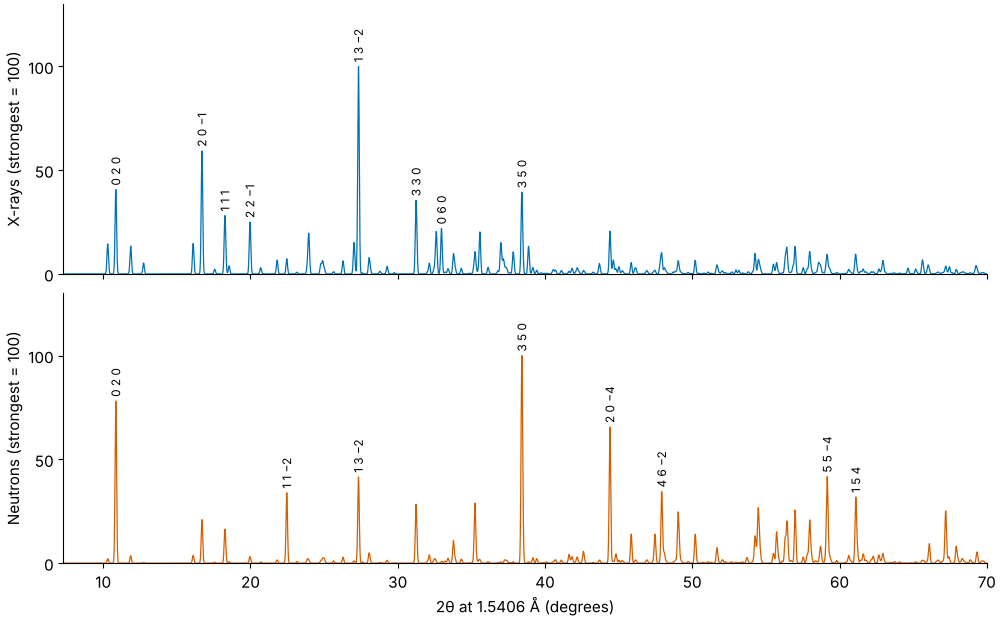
The calculated powder pattern of ordering F1-1 and ordering F1-19, added by their weights as separate crystallites, for X-rays (top) and neutrons (bottom). Lines are given a full width of 0.12°, and some strong peaks are labelled, in the conventional cell of ordering F1-1, by the reflection that adds the most at their top.

### Ordering F1-1

DFT's static cell, in Cm, has a = 11.018, b = 16.248 and c = 8.133 Å, with α = 90.0°, β = 114.1° and γ = 90.0°. The thermal strain comes from the learned potential's phonons in twelve strained cells. To first order it is the elastic compliance times Σ E·γ/V, where E is a mode's energy with its zero-point part, γ its Grüneisen tensor and V the volume. At 300 K that gives 0.37%, 0.26% and 0.34% along a, b and c. The cell then has a = 11.059, b = 16.291 and c = 8.161 Å, with α = 90.0°, β = 114.1° and γ = 90.0°, which is 1.0% larger in volume. The fractional coordinates are left as DFT's.

#### Thermal motion

An atom of mass m has U = Σ E·e·e*/(m·ω²), averaged over the mesh's wave vectors and summed over the branches, where E is a mode's energy with its zero-point part and e the atom's part of its eigenvector. These come from the learned potential's harmonic phonons, on a mesh of 8×8×8. A finite mesh misses a little of the longest waves' motion. At 300 K the distinct sites have the following, in Å², with B = 8π²U for the mean.

| Element and Wyckoff letter | x | y | z | Least U | Middle | Greatest | Mean U | B |
| --- | --- | --- | --- | --- | --- | --- | --- | --- |
| O b | 0.4402 | 0.6059 | 0.3249 | 0.0061 | 0.0088 | 0.0140 | 0.0096 | 0.76 |
| O b | 0.5682 | 0.7213 | 0.1500 | 0.0048 | 0.0072 | 0.0100 | 0.0074 | 0.58 |
| O b | 0.5816 | 0.7206 | 0.6218 | 0.0048 | 0.0071 | 0.0094 | 0.0071 | 0.56 |
| O b | 0.2155 | 0.1092 | 0.4459 | 0.0056 | 0.0078 | 0.0214 | 0.0116 | 0.92 |
| O b | 0.7327 | 0.7791 | 0.4836 | 0.0048 | 0.0068 | 0.0085 | 0.0067 | 0.53 |
| O b | 0.7474 | 0.7823 | 0.9564 | 0.0049 | 0.0075 | 0.0103 | 0.0076 | 0.60 |
| O b | 0.5398 | 0.8939 | 0.1132 | 0.0062 | 0.0083 | 0.0145 | 0.0097 | 0.76 |
| O b | 0.6023 | 0.1065 | 0.6546 | 0.0062 | 0.0086 | 0.0141 | 0.0096 | 0.76 |
| O b | 0.8782 | 0.1069 | 0.7818 | 0.0062 | 0.0096 | 0.0150 | 0.0103 | 0.81 |
| O b | 0.3977 | 0.7794 | 0.8154 | 0.0050 | 0.0070 | 0.0102 | 0.0074 | 0.58 |
| O b | 0.4162 | 0.7753 | 0.2900 | 0.0049 | 0.0063 | 0.0093 | 0.0069 | 0.54 |
| O b | 0.2685 | 0.1107 | 0.0000 | 0.0062 | 0.0084 | 0.0184 | 0.0110 | 0.87 |
| Na a | 0.3919 | 0.0000 | 0.1273 | 0.0087 | 0.0179 | 0.0305 | 0.0190 | 1.50 |
| K a | 0.5391 | 0.0000 | 0.8583 | 0.0120 | 0.0149 | 0.0727 | 0.0332 | 2.62 |
| K a | 0.9510 | 0.0000 | 0.0644 | 0.0139 | 0.0178 | 0.0504 | 0.0274 | 2.16 |
| Ca b | 0.7391 | 0.1745 | 0.2215 | 0.0056 | 0.0060 | 0.0090 | 0.0069 | 0.54 |
| Ca b | 0.4086 | 0.1804 | 0.5512 | 0.0055 | 0.0061 | 0.0082 | 0.0066 | 0.52 |
| Ca b | 0.5751 | 0.6786 | 0.8860 | 0.0055 | 0.0060 | 0.0096 | 0.0070 | 0.56 |
| Cu a | 0.2231 | 0.0000 | 0.4498 | 0.0055 | 0.0099 | 0.0189 | 0.0114 | 0.90 |
| Ta b | 0.7423 | 0.8150 | 0.7221 | 0.0042 | 0.0051 | 0.0059 | 0.0051 | 0.40 |
| Ta b | 0.5715 | 0.6884 | 0.3833 | 0.0043 | 0.0050 | 0.0054 | 0.0049 | 0.39 |
| Ta b | 0.4057 | 0.8140 | 0.0514 | 0.0043 | 0.0052 | 0.0057 | 0.0051 | 0.40 |
| Tl a | 0.6965 | 0.0000 | 0.5137 | 0.0120 | 0.0141 | 0.0257 | 0.0172 | 1.36 |
| Tl a | 0.0178 | 0.0000 | 0.5825 | 0.0148 | 0.0180 | 0.0215 | 0.0181 | 1.43 |

| T (K) | Mean U of O | Mean U of Na | Mean U of K | Mean U of Ca | Mean U of Cu | Mean U of Ta | Mean U of Tl |
| --- | --- | --- | --- | --- | --- | --- | --- |
| 0 | 0.0032 | 0.0049 | 0.0049 | 0.0020 | 0.0022 | 0.0008 | 0.0018 |
| 100 | 0.0043 | 0.0077 | 0.0110 | 0.0030 | 0.0043 | 0.0018 | 0.0061 |
| 200 | 0.0064 | 0.0132 | 0.0205 | 0.0048 | 0.0078 | 0.0034 | 0.0118 |
| 300 | 0.0087 | 0.0190 | 0.0303 | 0.0068 | 0.0114 | 0.0050 | 0.0177 |
| 400 | 0.0112 | 0.0251 | 0.0402 | 0.0089 | 0.0151 | 0.0066 | 0.0235 |
| 600 | 0.0163 | 0.0372 | 0.0601 | 0.0132 | 0.0225 | 0.0099 | 0.0352 |
| 900 | 0.0242 | 0.0556 | 0.0899 | 0.0196 | 0.0337 | 0.0148 | 0.0528 |

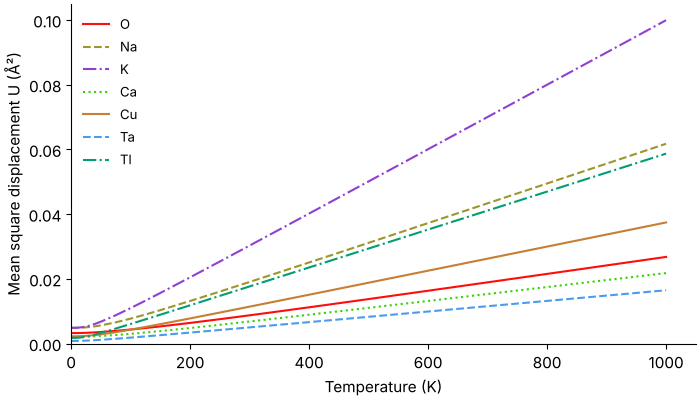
The harmonic mean square displacement along one direction in ordering F1-1, averaged over directions and over each element's atoms. What remains at 0 K is zero-point motion.

#### The strongest X-ray line, worked through

For 1 3 −2, d = 3.2603 Å, so 2θ = 27.33° and sin θ/λ = 0.1534 per Å. Each element's sum is over its atoms in the calculated cell of 42, and holds their phases and thermal factors.

| Element | f (electrons) | Sum, real part | Imaginary part |
| --- | --- | --- | --- |
| O | 6.42 | −0.327 | 0.837 |
| Na | 8.97 | 0.624 | 0.728 |
| K | 15.14 | 0.854 | −1.748 |
| Ca | 15.62 | 1.850 | −5.480 |
| Cu | 25.24 | −0.435 | 0.872 |
| Ta | 64.96 | 1.772 | −5.243 |
| Tl | 72.63 | 0.109 | −1.627 |

Adding f times each sum gives |F| = 559.5 electrons. The line's strength is |F|² times the number of equivalent reflections, 4, times the Lorentz and polarisation factor (1 + cos²2θ)/(sin²θ·cos θ) = 33.0. Neutrons have the same form without the factor 1 + cos²2θ.

#### Lines

From 2θ = 3.1° to 70°, 154 distinct reflections reach 1% of the strongest for X-rays or for neutrons. These are the 150 strongest. Reflections that overlap are listed apart.

| h k l | d (Å) | 2θ (°) | Equivalents | X-ray F (electrons) | X-ray strength (strongest = 100) | Neutron F (fm) | Neutron strength (strongest = 100) |
| --- | --- | --- | --- | --- | --- | --- | --- |
| 1 1 0 | 8.5829 | 10.30 | 4 | 65.5 | 10.2 | 4.2 | 0.8 |
| 0 2 0 | 8.1453 | 10.85 | 2 | 200.6 | 43.0 | 59.8 | 72.9 |
| 0 0 1 | 7.4520 | 11.87 | 2 | 139.5 | 17.3 | 15.4 | 4.0 |
| 1 1 −1 | 6.9426 | 12.74 | 4 | 66.4 | 6.8 | 2.4 | 0.2 |
| 0 2 1 | 5.4982 | 16.11 | 4 | 140.7 | 19.0 | 15.1 | 4.3 |
| 2 0 −1 | 5.3027 | 16.71 | 2 | 382.4 | 65.0 | 48.2 | 20.2 |
| 2 0 0 | 5.0491 | 17.55 | 2 | 59.0 | 1.4 | 5.5 | 0.2 |
| 1 1 1 | 4.8555 | 18.26 | 4 | 199.1 | 29.4 | 32.4 | 15.4 |
| 1 3 0 | 4.7825 | 18.54 | 4 | 58.8 | 2.5 | 3.8 | 0.2 |
| 2 2 −1 | 4.4439 | 19.96 | 4 | 194.1 | 23.2 | 14.5 | 2.6 |
| 1 3 −1 | 4.4327 | 20.01 | 4 | 62.2 | 2.4 | 3.2 | 0.1 |
| 2 2 0 | 4.2914 | 20.68 | 4 | 63.7 | 2.3 | 6.0 | 0.4 |
| 0 4 0 | 4.0726 | 21.81 | 2 | 166.8 | 7.1 | 16.7 | 1.4 |
| 1 1 −2 | 3.9549 | 22.46 | 4 | 127.9 | 7.9 | 57.1 | 31.8 |
| 0 0 2 | 3.7260 | 23.86 | 2 | 144.2 | 4.4 | 21.8 | 2.1 |
| 1 3 1 | 3.7123 | 23.95 | 4 | 226.8 | 21.7 | 12.6 | 1.4 |
| 3 1 −1 | 3.5914 | 24.77 | 4 | 121.5 | 5.8 | 12.1 | 1.2 |
| 0 4 1 | 3.5738 | 24.89 | 4 | 139.7 | 7.6 | 17.3 | 2.4 |
| 2 0 1 | 3.5600 | 24.99 | 2 | 121.9 | 2.9 | 23.5 | 2.2 |
| 0 2 2 | 3.3883 | 26.28 | 4 | 151.4 | 8.0 | 21.4 | 3.3 |
| 3 1 0 | 3.2964 | 27.03 | 4 | 229.1 | 17.2 | 13.5 | 1.2 |
| 2 2 1 | 3.2621 | 27.32 | 4 | 136.8 | 6.0 | 26.6 | 4.8 |
| 1 3 −2 | 3.2603 | 27.33 | 4 | 559.5 | 100.0 | 71.9 | 34.6 |
| 3 1 −2 | 3.1774 | 28.06 | 4 | 155.6 | 7.3 | 25.8 | 4.2 |
| 2 4 0 | 3.1699 | 28.13 | 4 | 67.6 | 1.4 | 7.4 | 0.3 |
| 3 3 −1 | 3.0475 | 29.28 | 4 | 110.8 | 3.4 | 9.1 | 0.5 |
| 3 3 0 | 2.8610 | 31.24 | 4 | 413.7 | 41.1 | 74.5 | 28.8 |
| 3 3 −2 | 2.7821 | 32.15 | 4 | 146.8 | 4.9 | 26.3 | 3.4 |
| 4 0 −1 | 2.7569 | 32.45 | 2 | 143.6 | 2.3 | 25.1 | 1.5 |
| 0 4 2 | 2.7491 | 32.54 | 4 | 141.0 | 4.4 | 20.3 | 2.0 |
| 1 5 1 | 2.7436 | 32.61 | 4 | 307.4 | 20.7 | 7.5 | 0.3 |
| 0 6 0 | 2.7151 | 32.96 | 2 | 470.4 | 23.7 | 17.3 | 0.7 |
| 2 4 1 | 2.6803 | 33.40 | 4 | 117.3 | 2.9 | 22.7 | 2.4 |
| 4 0 −2 | 2.6513 | 33.78 | 2 | 305.0 | 9.4 | 64.2 | 9.3 |
| 3 1 1 | 2.6487 | 33.81 | 4 | 101.1 | 2.1 | 8.9 | 0.4 |
| 1 1 −3 | 2.6432 | 33.89 | 4 | 115.3 | 2.7 | 19.7 | 1.7 |
| 4 2 −1 | 2.6113 | 34.31 | 4 | 130.1 | 3.3 | 22.1 | 2.1 |
| 0 6 1 | 2.5510 | 35.15 | 4 | 114.7 | 2.4 | 12.3 | 0.6 |
| 1 5 −2 | 2.5452 | 35.23 | 4 | 177.3 | 5.8 | 70.5 | 20.7 |
| 2 0 2 | 2.5433 | 35.26 | 2 | 269.0 | 6.7 | 62.9 | 8.2 |
| 3 1 −3 | 2.5272 | 35.49 | 4 | 88.6 | 1.4 | 11.0 | 0.5 |
| 4 0 0 | 2.5245 | 35.53 | 2 | 110.3 | 1.1 | 20.9 | 0.9 |
| 4 2 −2 | 2.5211 | 35.58 | 4 | 325.8 | 19.2 | 14.6 | 0.9 |
| 0 0 3 | 2.4840 | 36.13 | 2 | 202.6 | 3.6 | 19.8 | 0.8 |
| 3 5 −1 | 2.4400 | 36.81 | 4 | 107.0 | 1.9 | 9.0 | 0.3 |
| 2 2 2 | 2.4277 | 37.00 | 4 | 336.1 | 18.8 | 14.3 | 0.8 |
| 2 6 −1 | 2.4167 | 37.17 | 4 | 207.5 | 7.1 | 6.4 | 0.2 |
| 4 2 0 | 2.4114 | 37.26 | 4 | 111.0 | 2.0 | 19.5 | 1.4 |
| 3 3 1 | 2.4064 | 37.34 | 4 | 116.5 | 2.2 | 10.6 | 0.4 |
| 1 3 −3 | 2.4023 | 37.40 | 4 | 102.0 | 1.7 | 13.9 | 0.7 |
| 0 2 3 | 2.3760 | 37.83 | 4 | 274.6 | 11.9 | 14.1 | 0.7 |
| 3 5 0 | 2.3411 | 38.42 | 4 | 540.3 | 44.6 | 167.9 | 100.0 |
| 3 3 −3 | 2.3142 | 38.88 | 4 | 313.2 | 14.6 | 14.0 | 0.7 |
| 4 0 −3 | 2.3005 | 39.13 | 2 | 121.4 | 1.1 | 14.5 | 0.4 |
| 3 5 −2 | 2.2973 | 39.18 | 4 | 132.9 | 2.6 | 24.7 | 2.1 |
| 4 4 −1 | 2.2830 | 39.44 | 4 | 122.5 | 2.2 | 26.6 | 2.4 |
| 4 4 −2 | 2.2220 | 40.57 | 4 | 123.0 | 2.0 | 14.7 | 0.7 |
| 4 2 −3 | 2.2139 | 40.72 | 4 | 122.8 | 2.0 | 20.2 | 1.3 |
| 0 6 2 | 2.1943 | 41.10 | 4 | 125.3 | 2.1 | 23.0 | 1.7 |
| 5 1 −1 | 2.1679 | 41.63 | 4 | 93.4 | 1.1 | 34.0 | 3.6 |
| 2 6 1 | 2.1589 | 41.81 | 4 | 107.7 | 1.5 | 23.8 | 1.7 |
| 2 4 2 | 2.1572 | 41.84 | 4 | 124.5 | 2.0 | 23.7 | 1.7 |
| 4 0 1 | 2.1405 | 42.18 | 2 | 236.3 | 3.5 | 46.0 | 3.2 |
| 0 4 3 | 2.1207 | 42.60 | 4 | 118.4 | 1.7 | 43.7 | 5.6 |
| 3 1 2 | 2.0894 | 43.27 | 4 | 100.8 | 1.2 | 11.5 | 0.4 |
| 4 2 1 | 2.0702 | 43.69 | 4 | 190.9 | 4.2 | 16.0 | 0.7 |
| 1 5 −3 | 2.0691 | 43.71 | 4 | 104.6 | 1.3 | 14.9 | 0.6 |
| 2 0 −4 | 2.0384 | 44.41 | 2 | 605.9 | 20.3 | 210.1 | 60.5 |
| 0 8 0 | 2.0363 | 44.45 | 2 | 191.9 | 2.0 | 20.3 | 0.6 |
| 5 3 −1 | 2.0290 | 44.62 | 4 | 242.4 | 6.4 | 15.6 | 0.7 |
| 1 7 −2 | 2.0211 | 44.81 | 4 | 157.3 | 2.7 | 39.8 | 4.3 |
| 3 5 −3 | 2.0120 | 45.02 | 4 | 184.9 | 3.7 | 22.9 | 1.4 |
| 4 4 −3 | 2.0030 | 45.23 | 4 | 122.3 | 1.6 | 20.4 | 1.1 |
| 2 2 −4 | 1.9774 | 45.85 | 4 | 240.1 | 5.9 | 71.2 | 13.2 |
| 1 1 −4 | 1.9674 | 46.10 | 4 | 125.5 | 1.6 | 17.5 | 0.8 |
| 0 8 1 | 1.9643 | 46.18 | 4 | 113.4 | 1.3 | 16.1 | 0.7 |
| 3 3 2 | 1.9641 | 46.18 | 4 | 111.0 | 1.2 | 15.5 | 0.6 |
| 4 6 −1 | 1.9345 | 46.93 | 4 | 131.8 | 1.7 | 24.3 | 1.5 |
| 3 7 0 | 1.9142 | 47.46 | 4 | 150.8 | 2.2 | 76.8 | 14.4 |
| 2 8 −1 | 1.9010 | 47.81 | 4 | 231.6 | 5.0 | 5.8 | 0.1 |
| 4 6 −2 | 1.8969 | 47.92 | 4 | 334.9 | 10.4 | 112.2 | 30.3 |
| 4 4 1 | 1.8948 | 47.98 | 4 | 70.4 | 0.5 | 48.5 | 5.6 |
| 3 7 −2 | 1.8901 | 48.10 | 4 | 144.1 | 1.9 | 31.9 | 2.4 |
| 2 2 3 | 1.8852 | 48.23 | 4 | 112.7 | 1.2 | 18.8 | 0.8 |
| 4 2 −4 | 1.8675 | 48.72 | 4 | 111.0 | 1.1 | 14.2 | 0.5 |
| 1 3 −4 | 1.8618 | 48.88 | 4 | 107.5 | 1.0 | 16.0 | 0.6 |
| 2 6 2 | 1.8562 | 49.04 | 4 | 298.1 | 7.9 | 108.0 | 27.0 |
| 5 5 −1 | 1.8161 | 50.19 | 4 | 297.1 | 7.4 | 80.1 | 14.3 |
| 0 8 2 | 1.7869 | 51.07 | 4 | 120.0 | 1.2 | 19.6 | 0.8 |
| 2 8 1 | 1.7676 | 51.67 | 4 | 111.6 | 1.0 | 27.6 | 1.6 |
| 6 0 −3 | 1.7676 | 51.67 | 2 | 209.0 | 1.7 | 65.1 | 4.5 |
| 5 1 −4 | 1.7668 | 51.70 | 4 | 119.2 | 1.1 | 24.1 | 1.2 |
| 4 6 −3 | 1.7552 | 52.06 | 4 | 112.1 | 1.0 | 23.6 | 1.2 |
| 4 4 −4 | 1.7356 | 52.69 | 4 | 120.7 | 1.1 | 16.2 | 0.5 |
| 6 2 −3 | 1.7274 | 52.97 | 4 | 175.0 | 2.3 | 10.9 | 0.2 |
| 3 7 −3 | 1.7214 | 53.16 | 4 | 161.4 | 1.9 | 10.5 | 0.2 |
| 1 9 1 | 1.7053 | 53.71 | 4 | 23.8 | 0.0 | 37.0 | 2.7 |
| 1 1 4 | 1.7024 | 53.80 | 4 | 137.0 | 1.3 | 5.6 | 0.1 |
| 1 5 −4 | 1.6932 | 54.12 | 4 | 125.6 | 1.1 | 20.9 | 0.9 |
| 5 3 −4 | 1.6891 | 54.26 | 4 | 400.1 | 11.2 | 79.9 | 12.5 |
| 3 1 3 | 1.6864 | 54.36 | 4 | 51.1 | 0.2 | 50.1 | 4.9 |
| 6 0 0 | 1.6830 | 54.48 | 2 | 456.1 | 7.2 | 164.6 | 26.4 |
| 4 6 1 | 1.6810 | 54.55 | 4 | 212.0 | 3.1 | 41.3 | 3.3 |
| 1 9 −2 | 1.6543 | 55.50 | 4 | 276.1 | 5.1 | 49.0 | 4.5 |
| 6 2 0 | 1.6482 | 55.73 | 4 | 325.6 | 7.0 | 95.2 | 17.0 |
| 4 8 −1 | 1.6379 | 56.11 | 4 | 103.3 | 0.7 | 23.9 | 1.1 |
| 1 3 4 | 1.6326 | 56.31 | 4 | 367.8 | 8.7 | 83.8 | 13.0 |
| 2 6 −4 | 1.6301 | 56.40 | 4 | 316.7 | 6.4 | 5.9 | 0.1 |
| 0 10 0 | 1.6291 | 56.44 | 2 | 419.6 | 5.7 | 137.9 | 17.5 |
| 3 3 3 | 1.6185 | 56.84 | 4 | 272.6 | 4.7 | 7.7 | 0.1 |
| 4 8 −2 | 1.6150 | 56.98 | 4 | 445.4 | 12.5 | 114.9 | 23.9 |
| 4 0 −5 | 1.6005 | 57.54 | 2 | 320.1 | 3.1 | 55.7 | 2.8 |
| 3 9 0 | 1.5942 | 57.79 | 4 | 164.2 | 1.6 | 30.5 | 1.7 |
| 5 7 −1 | 1.5939 | 57.80 | 4 | 129.4 | 1.0 | 38.0 | 2.6 |
| 2 8 2 | 1.5896 | 57.97 | 4 | 457.9 | 12.7 | 112.2 | 22.2 |
| 0 8 3 | 1.5748 | 58.57 | 4 | 318.6 | 6.0 | 16.6 | 0.5 |
| 7 1 −2 | 1.5721 | 58.68 | 4 | 233.2 | 3.2 | 56.9 | 5.6 |
| 4 2 −5 | 1.5704 | 58.75 | 4 | 179.4 | 1.9 | 45.2 | 3.5 |
| 1 1 −5 | 1.5625 | 59.07 | 4 | 218.9 | 2.8 | 49.8 | 4.3 |
| 5 5 −4 | 1.5602 | 59.17 | 4 | 372.1 | 8.0 | 144.8 | 35.9 |
| 2 10 −1 | 1.5572 | 59.30 | 4 | 227.2 | 3.0 | 44.3 | 3.3 |
| 6 4 0 | 1.5554 | 59.37 | 4 | 107.1 | 0.7 | 26.0 | 1.2 |
| 7 1 −3 | 1.5452 | 59.80 | 4 | 131.4 | 1.0 | 28.7 | 1.4 |
| 5 1 2 | 1.5262 | 60.62 | 4 | 179.0 | 1.8 | 41.0 | 2.8 |
| 7 3 −2 | 1.5166 | 61.05 | 4 | 279.1 | 4.2 | 36.1 | 2.1 |
| 1 5 4 | 1.5154 | 61.10 | 4 | 384.4 | 7.9 | 143.6 | 33.6 |
| 1 3 −5 | 1.5080 | 61.43 | 4 | 141.7 | 1.1 | 26.6 | 1.1 |
| 3 5 3 | 1.5041 | 61.61 | 4 | 208.1 | 2.3 | 51.8 | 4.3 |
| 4 4 −5 | 1.4896 | 62.28 | 4 | 92.6 | 0.4 | 35.6 | 2.0 |
| 6 6 −3 | 1.4813 | 62.67 | 4 | 198.3 | 2.0 | 42.7 | 2.9 |
| 3 9 −3 | 1.4776 | 62.84 | 4 | 154.2 | 1.2 | 23.5 | 0.9 |
| 4 8 1 | 1.4754 | 62.95 | 4 | 258.7 | 3.4 | 47.7 | 3.5 |
| 5 3 2 | 1.4753 | 62.95 | 4 | 309.4 | 4.8 | 31.6 | 1.6 |
| 2 8 −4 | 1.4406 | 64.65 | 4 | 255.8 | 3.1 | 3.4 | 0.0 |
| 6 6 0 | 1.4305 | 65.16 | 4 | 254.8 | 3.0 | 22.9 | 0.8 |
| 1 11 1 | 1.4219 | 65.60 | 4 | 264.6 | 3.2 | 28.8 | 1.2 |
| 7 5 −2 | 1.4212 | 65.64 | 4 | 331.9 | 5.1 | 8.8 | 0.1 |
| 1 5 −5 | 1.4142 | 66.01 | 4 | 317.6 | 4.6 | 25.6 | 1.0 |
| 5 7 −4 | 1.4125 | 66.10 | 4 | 164.7 | 1.2 | 78.8 | 9.0 |
| 7 5 −3 | 1.4013 | 66.69 | 4 | 130.6 | 0.8 | 29.1 | 1.2 |
| 1 11 −2 | 1.3920 | 67.20 | 4 | 300.3 | 3.9 | 133.6 | 25.4 |
| 4 10 −2 | 1.3880 | 67.42 | 4 | 149.9 | 1.0 | 43.1 | 2.6 |
| 5 5 2 | 1.3871 | 67.47 | 4 | 289.4 | 3.6 | 9.0 | 0.1 |
| 1 7 4 | 1.3789 | 67.92 | 4 | 130.3 | 0.7 | 78.9 | 8.7 |
| 4 6 −5 | 1.3788 | 67.93 | 4 | 194.8 | 1.6 | 13.5 | 0.3 |
| 2 10 2 | 1.3718 | 68.32 | 4 | 120.1 | 0.6 | 40.1 | 2.2 |
| 0 10 3 | 1.3622 | 68.87 | 4 | 125.3 | 0.7 | 34.8 | 1.7 |
| 3 11 0 | 1.3556 | 69.26 | 4 | 320.0 | 4.2 | 19.1 | 0.5 |
| 3 1 −6 | 1.3542 | 69.33 | 4 | 161.6 | 1.1 | 59.6 | 4.8 |
| 2 6 4 | 1.3488 | 69.65 | 4 | 118.3 | 0.6 | 28.0 | 1.1 |

### Ordering F1-19

DFT's static cell, in Cm, has a = 11.016, b = 16.231 and c = 8.138 Å, with α = 90.0°, β = 114.2° and γ = 90.0°. The thermal strain comes from the learned potential's phonons in twelve strained cells. To first order it is the elastic compliance times Σ E·γ/V, where E is a mode's energy with its zero-point part, γ its Grüneisen tensor and V the volume. At 300 K that gives 0.34%, 0.27% and 0.29% along a, b and c. The cell then has a = 11.053, b = 16.275 and c = 8.161 Å, with α = 90.0°, β = 114.2° and γ = 90.0°, which is 0.9% larger in volume. The fractional coordinates are left as DFT's.

#### Thermal motion

An atom of mass m has U = Σ E·e·e*/(m·ω²), averaged over the mesh's wave vectors and summed over the branches, where E is a mode's energy with its zero-point part and e the atom's part of its eigenvector. These come from the learned potential's harmonic phonons, on a mesh of 8×8×8. A finite mesh misses a little of the longest waves' motion. At 300 K the distinct sites have the following, in Å², with B = 8π²U for the mean.

| Element and Wyckoff letter | x | y | z | Least U | Middle | Greatest | Mean U | B |
| --- | --- | --- | --- | --- | --- | --- | --- | --- |
| O b | 0.5609 | 0.6081 | 0.6790 | 0.0063 | 0.0089 | 0.0136 | 0.0096 | 0.76 |
| O b | 0.4325 | 0.7218 | 0.8563 | 0.0050 | 0.0071 | 0.0103 | 0.0075 | 0.59 |
| O b | 0.4162 | 0.7203 | 0.3822 | 0.0050 | 0.0074 | 0.0101 | 0.0075 | 0.59 |
| O b | 0.7857 | 0.1096 | 0.5606 | 0.0059 | 0.0084 | 0.0227 | 0.0123 | 0.97 |
| O b | 0.2652 | 0.7789 | 0.5220 | 0.0051 | 0.0070 | 0.0095 | 0.0072 | 0.57 |
| O b | 0.2466 | 0.7798 | 0.0478 | 0.0051 | 0.0070 | 0.0101 | 0.0074 | 0.58 |
| O b | 0.4556 | 0.8939 | 0.8979 | 0.0066 | 0.0093 | 0.0170 | 0.0110 | 0.87 |
| O b | 0.3926 | 0.1087 | 0.3419 | 0.0062 | 0.0084 | 0.0189 | 0.0112 | 0.88 |
| O b | 0.1190 | 0.1051 | 0.2307 | 0.0063 | 0.0084 | 0.0137 | 0.0095 | 0.75 |
| O b | 0.5977 | 0.7796 | 0.1895 | 0.0051 | 0.0071 | 0.0100 | 0.0074 | 0.58 |
| O b | 0.5818 | 0.7791 | 0.7156 | 0.0051 | 0.0067 | 0.0100 | 0.0073 | 0.58 |
| O b | 0.7292 | 0.1073 | 0.0122 | 0.0067 | 0.0092 | 0.0181 | 0.0113 | 0.89 |
| Na a | 0.2820 | 0.0000 | 0.3714 | 0.0085 | 0.0162 | 0.0421 | 0.0223 | 1.76 |
| K a | 0.0654 | 0.0000 | 0.9312 | 0.0142 | 0.0195 | 0.0592 | 0.0310 | 2.45 |
| K a | 0.9893 | 0.0000 | 0.4011 | 0.0153 | 0.0210 | 0.0440 | 0.0268 | 2.11 |
| Ca b | 0.2591 | 0.1763 | 0.7851 | 0.0058 | 0.0062 | 0.0093 | 0.0071 | 0.56 |
| Ca b | 0.5883 | 0.1776 | 0.4516 | 0.0056 | 0.0062 | 0.0092 | 0.0070 | 0.55 |
| Ca b | 0.4226 | 0.6801 | 0.1171 | 0.0057 | 0.0060 | 0.0090 | 0.0069 | 0.54 |
| Cu a | 0.7726 | 0.0000 | 0.5612 | 0.0062 | 0.0116 | 0.0188 | 0.0122 | 0.96 |
| Ta b | 0.2550 | 0.8149 | 0.2852 | 0.0044 | 0.0051 | 0.0057 | 0.0051 | 0.40 |
| Ta b | 0.4287 | 0.6882 | 0.6211 | 0.0043 | 0.0051 | 0.0057 | 0.0051 | 0.40 |
| Ta b | 0.5920 | 0.8141 | 0.9554 | 0.0045 | 0.0055 | 0.0063 | 0.0054 | 0.43 |
| Tl a | 0.5325 | 0.0000 | 0.1537 | 0.0141 | 0.0179 | 0.0338 | 0.0219 | 1.73 |
| Tl a | 0.6111 | 0.0000 | 0.7714 | 0.0115 | 0.0141 | 0.0316 | 0.0191 | 1.51 |

| T (K) | Mean U of O | Mean U of Na | Mean U of K | Mean U of Ca | Mean U of Cu | Mean U of Ta | Mean U of Tl |
| --- | --- | --- | --- | --- | --- | --- | --- |
| 0 | 0.0033 | 0.0051 | 0.0049 | 0.0020 | 0.0023 | 0.0008 | 0.0019 |
| 100 | 0.0045 | 0.0088 | 0.0105 | 0.0031 | 0.0046 | 0.0019 | 0.0070 |
| 200 | 0.0066 | 0.0153 | 0.0195 | 0.0049 | 0.0083 | 0.0035 | 0.0137 |
| 300 | 0.0091 | 0.0223 | 0.0289 | 0.0070 | 0.0122 | 0.0052 | 0.0205 |
| 400 | 0.0117 | 0.0294 | 0.0383 | 0.0091 | 0.0161 | 0.0069 | 0.0273 |
| 600 | 0.0170 | 0.0437 | 0.0572 | 0.0135 | 0.0240 | 0.0103 | 0.0409 |
| 900 | 0.0252 | 0.0653 | 0.0857 | 0.0201 | 0.0360 | 0.0154 | 0.0614 |

#### The strongest X-ray line, worked through

For 1 3 −2, d = 3.2590 Å, so 2θ = 27.34° and sin θ/λ = 0.1534 per Å. Each element's sum is over its atoms in the calculated cell of 42, and holds their phases and thermal factors.

| Element | f (electrons) | Sum, real part | Imaginary part |
| --- | --- | --- | --- |
| O | 6.41 | −0.341 | −0.915 |
| Na | 8.97 | −0.920 | −0.231 |
| K | 15.14 | 0.655 | 1.820 |
| Ca | 15.62 | 2.214 | 5.343 |
| Cu | 25.23 | −0.572 | −0.789 |
| Ta | 64.95 | 2.226 | 5.066 |
| Tl | 72.62 | 1.040 | 1.363 |

Adding f times each sum gives |F| = 564.7 electrons. The line's strength is |F|² times the number of equivalent reflections, 4, times the Lorentz and polarisation factor (1 + cos²2θ)/(sin²θ·cos θ) = 33.0. Neutrons have the same form without the factor 1 + cos²2θ.

#### Lines

From 2θ = 3.1° to 70°, 135 distinct reflections reach 1% of the strongest for X-rays or for neutrons. Reflections that overlap are listed apart.

| h k l | d (Å) | 2θ (°) | Equivalents | X-ray F (electrons) | X-ray strength (strongest = 100) | Neutron F (fm) | Neutron strength (strongest = 100) |
| --- | --- | --- | --- | --- | --- | --- | --- |
| 1 1 0 | 8.5692 | 10.31 | 4 | 127.1 | 37.6 | 12.6 | 6.9 |
| 0 2 0 | 8.1377 | 10.86 | 2 | 200.5 | 42.1 | 59.8 | 69.3 |
| 2 0 −1 | 5.3040 | 16.70 | 2 | 342.2 | 51.2 | 43.9 | 16.0 |
| 2 0 0 | 5.0397 | 17.58 | 2 | 136.2 | 7.3 | 12.7 | 1.2 |
| 1 1 1 | 4.8444 | 18.30 | 4 | 234.5 | 39.8 | 36.5 | 18.5 |
| 1 3 0 | 4.7771 | 18.56 | 4 | 127.2 | 11.4 | 12.8 | 2.2 |
| 2 2 −1 | 4.4435 | 19.97 | 4 | 232.7 | 32.8 | 18.2 | 3.9 |
| 2 2 0 | 4.2846 | 20.71 | 4 | 117.1 | 7.7 | 11.1 | 1.3 |
| 0 4 0 | 4.0689 | 21.83 | 2 | 166.5 | 7.0 | 16.6 | 1.4 |
| 1 1 −2 | 3.9544 | 22.47 | 4 | 120.3 | 6.9 | 56.2 | 29.4 |
| 2 0 −2 | 3.8398 | 23.15 | 2 | 116.3 | 3.0 | 12.1 | 0.6 |
| 0 0 2 | 3.7213 | 23.89 | 2 | 73.3 | 1.1 | 3.1 | 0.0 |
| 1 3 1 | 3.7059 | 23.99 | 4 | 199.6 | 16.5 | 12.7 | 1.3 |
| 2 0 1 | 3.5510 | 25.06 | 2 | 136.1 | 3.5 | 23.8 | 2.1 |
| 2 2 −2 | 3.4726 | 25.63 | 4 | 106.5 | 4.1 | 11.3 | 0.9 |
| 0 2 2 | 3.3842 | 26.31 | 4 | 67.9 | 1.6 | 3.4 | 0.1 |
| 3 1 0 | 3.2904 | 27.08 | 4 | 226.4 | 16.4 | 0.6 | 0.0 |
| 1 3 −2 | 3.2590 | 27.34 | 4 | 564.7 | 100.0 | 72.0 | 33.1 |
| 2 2 1 | 3.2546 | 27.38 | 4 | 155.1 | 7.5 | 25.1 | 4.0 |
| 3 1 −2 | 3.1792 | 28.04 | 4 | 183.4 | 10.0 | 30.5 | 5.7 |
| 2 4 0 | 3.1658 | 28.16 | 4 | 116.1 | 4.0 | 11.6 | 0.8 |
| 1 5 0 | 3.0976 | 28.80 | 4 | 110.7 | 3.4 | 12.5 | 0.9 |
| 1 1 2 | 3.0470 | 29.29 | 4 | 121.8 | 4.0 | 24.1 | 3.3 |
| 3 3 0 | 2.8564 | 31.29 | 4 | 377.2 | 33.5 | 69.4 | 23.8 |
| 2 4 −2 | 2.7926 | 32.02 | 4 | 114.2 | 2.9 | 12.6 | 0.7 |
| 3 3 −2 | 2.7827 | 32.14 | 4 | 188.4 | 7.9 | 31.5 | 4.7 |
| 0 4 2 | 2.7460 | 32.58 | 4 | 69.2 | 1.0 | 3.4 | 0.1 |
| 1 5 1 | 2.7398 | 32.66 | 4 | 335.1 | 24.1 | 10.3 | 0.5 |
| 0 6 0 | 2.7126 | 32.99 | 2 | 470.3 | 23.2 | 17.4 | 0.7 |
| 1 3 2 | 2.6928 | 33.24 | 4 | 124.3 | 3.2 | 23.4 | 2.4 |
| 2 4 1 | 2.6754 | 33.47 | 4 | 134.6 | 3.7 | 23.5 | 2.4 |
| 4 0 −2 | 2.6520 | 33.77 | 2 | 224.4 | 5.0 | 72.4 | 11.2 |
| 3 1 1 | 2.6422 | 33.90 | 4 | 106.7 | 2.2 | 10.9 | 0.5 |
| 1 1 −3 | 2.6419 | 33.90 | 4 | 127.6 | 3.2 | 22.2 | 2.1 |
| 4 2 −1 | 2.6092 | 34.34 | 4 | 79.3 | 1.2 | 12.4 | 0.6 |
| 2 2 −3 | 2.5708 | 34.87 | 4 | 96.9 | 1.7 | 14.8 | 0.9 |
| 1 5 −2 | 2.5437 | 35.26 | 4 | 171.0 | 5.3 | 71.0 | 20.0 |
| 2 0 2 | 2.5372 | 35.35 | 2 | 278.5 | 7.0 | 60.8 | 7.3 |
| 4 2 −2 | 2.5215 | 35.58 | 4 | 373.7 | 24.8 | 15.1 | 0.9 |
| 0 0 3 | 2.4809 | 36.18 | 2 | 193.8 | 3.2 | 17.6 | 0.6 |
| 2 2 2 | 2.4222 | 37.09 | 4 | 307.9 | 15.4 | 6.9 | 0.2 |
| 2 6 −1 | 2.4151 | 37.20 | 4 | 174.5 | 4.9 | 7.2 | 0.2 |
| 4 2 0 | 2.4071 | 37.33 | 4 | 103.9 | 1.7 | 20.4 | 1.5 |
| 3 3 1 | 2.4012 | 37.42 | 4 | 81.9 | 1.1 | 7.7 | 0.2 |
| 1 3 −3 | 2.4009 | 37.43 | 4 | 128.1 | 2.6 | 22.2 | 1.7 |
| 2 6 0 | 2.3886 | 37.63 | 4 | 111.0 | 1.9 | 10.2 | 0.4 |
| 0 2 3 | 2.3730 | 37.88 | 4 | 280.7 | 12.2 | 6.1 | 0.1 |
| 3 5 0 | 2.3378 | 38.48 | 4 | 552.9 | 45.8 | 172.0 | 100.0 |
| 3 3 −3 | 2.3151 | 38.87 | 4 | 286.9 | 12.1 | 11.2 | 0.4 |
| 3 5 −2 | 2.2969 | 39.19 | 4 | 157.6 | 3.6 | 30.3 | 3.0 |
| 1 7 0 | 2.2656 | 39.75 | 4 | 113.6 | 1.8 | 13.9 | 0.6 |
| 2 4 −3 | 2.2552 | 39.94 | 4 | 88.7 | 1.1 | 14.4 | 0.7 |
| 1 5 2 | 2.2456 | 40.12 | 4 | 106.5 | 1.5 | 23.8 | 1.8 |
| 4 4 −2 | 2.2218 | 40.57 | 4 | 134.2 | 2.4 | 14.3 | 0.6 |
| 2 6 −2 | 2.2155 | 40.69 | 4 | 93.9 | 1.2 | 9.5 | 0.3 |
| 1 1 3 | 2.1878 | 41.23 | 4 | 109.3 | 1.5 | 10.8 | 0.3 |
| 5 1 −2 | 2.1685 | 41.62 | 4 | 107.7 | 1.5 | 15.4 | 0.7 |
| 5 1 −1 | 2.1657 | 41.67 | 4 | 85.6 | 0.9 | 45.4 | 6.0 |
| 2 6 1 | 2.1556 | 41.87 | 4 | 122.8 | 1.9 | 24.4 | 1.7 |
| 2 4 2 | 2.1529 | 41.93 | 4 | 84.2 | 0.9 | 21.3 | 1.3 |
| 4 0 1 | 2.1354 | 42.29 | 2 | 329.5 | 6.6 | 32.5 | 1.5 |
| 0 4 3 | 2.1182 | 42.65 | 4 | 124.4 | 1.8 | 45.1 | 5.7 |
| 3 5 1 | 2.0680 | 43.74 | 4 | 106.1 | 1.3 | 12.9 | 0.4 |
| 1 5 −3 | 2.0678 | 43.74 | 4 | 118.7 | 1.6 | 22.9 | 1.4 |
| 2 0 −4 | 2.0383 | 44.41 | 2 | 623.2 | 21.1 | 211.8 | 58.7 |
| 0 8 0 | 2.0344 | 44.50 | 2 | 193.2 | 2.0 | 19.2 | 0.5 |
| 5 3 −1 | 2.0269 | 44.67 | 4 | 327.9 | 11.5 | 21.6 | 1.2 |
| 1 7 −2 | 2.0197 | 44.84 | 4 | 161.5 | 2.8 | 39.3 | 4.0 |
| 3 5 −3 | 2.0122 | 45.02 | 4 | 188.1 | 3.7 | 19.0 | 0.9 |
| 2 2 −4 | 1.9772 | 45.86 | 4 | 226.5 | 5.2 | 69.6 | 12.0 |
| 3 7 0 | 1.9119 | 47.52 | 4 | 103.1 | 1.0 | 71.5 | 11.9 |
| 2 8 −1 | 1.8995 | 47.85 | 4 | 262.1 | 6.3 | 6.4 | 0.1 |
| 4 6 −2 | 1.8963 | 47.93 | 4 | 267.4 | 6.5 | 104.1 | 24.9 |
| 4 4 1 | 1.8908 | 48.08 | 4 | 149.9 | 2.0 | 62.5 | 8.9 |
| 3 7 −2 | 1.8893 | 48.12 | 4 | 163.9 | 2.4 | 33.0 | 2.5 |
| 2 2 3 | 1.8811 | 48.35 | 4 | 108.4 | 1.1 | 12.6 | 0.4 |
| 1 7 2 | 1.8604 | 48.92 | 4 | 105.3 | 1.0 | 25.3 | 1.4 |
| 2 6 2 | 1.8530 | 49.13 | 4 | 306.8 | 8.1 | 105.5 | 24.5 |
| 5 5 −2 | 1.8159 | 50.20 | 4 | 112.1 | 1.0 | 17.3 | 0.6 |
| 5 5 −1 | 1.8143 | 50.25 | 4 | 226.6 | 4.2 | 67.5 | 9.7 |
| 5 1 −4 | 1.7680 | 51.66 | 4 | 187.8 | 2.7 | 11.4 | 0.3 |
| 6 0 −3 | 1.7680 | 51.66 | 2 | 240.2 | 2.2 | 50.8 | 2.6 |
| 2 8 1 | 1.7652 | 51.74 | 4 | 127.2 | 1.2 | 27.3 | 1.5 |
| 1 7 −3 | 1.7555 | 52.05 | 4 | 104.9 | 0.8 | 23.5 | 1.1 |
| 6 2 −3 | 1.7277 | 52.96 | 4 | 124.3 | 1.1 | 23.8 | 1.1 |
| 3 7 −3 | 1.7211 | 53.17 | 4 | 132.5 | 1.3 | 9.1 | 0.2 |
| 1 9 1 | 1.7034 | 53.77 | 4 | 25.8 | 0.0 | 40.4 | 3.1 |
| 5 3 −4 | 1.6901 | 54.23 | 4 | 326.8 | 7.4 | 65.0 | 7.9 |
| 3 1 3 | 1.6824 | 54.50 | 4 | 80.6 | 0.4 | 66.8 | 8.3 |
| 6 0 0 | 1.6799 | 54.59 | 2 | 472.9 | 7.6 | 166.6 | 25.7 |
| 4 6 1 | 1.6779 | 54.66 | 4 | 297.6 | 6.0 | 56.2 | 5.8 |
| 1 9 −2 | 1.6530 | 55.55 | 4 | 280.7 | 5.2 | 50.1 | 4.5 |
| 6 2 0 | 1.6452 | 55.84 | 4 | 273.0 | 4.8 | 88.7 | 14.1 |
| 1 3 4 | 1.6299 | 56.41 | 4 | 404.8 | 10.3 | 89.3 | 14.0 |
| 2 6 −4 | 1.6295 | 56.42 | 4 | 334.2 | 7.0 | 12.0 | 0.3 |
| 0 10 0 | 1.6275 | 56.50 | 2 | 419.2 | 5.5 | 138.7 | 16.9 |
| 3 3 3 | 1.6148 | 56.98 | 4 | 335.2 | 6.9 | 12.5 | 0.3 |
| 4 8 −2 | 1.6142 | 57.01 | 4 | 489.1 | 14.7 | 121.7 | 25.6 |
| 4 0 −5 | 1.6012 | 57.51 | 2 | 330.1 | 3.3 | 55.1 | 2.6 |
| 5 7 −1 | 1.5923 | 57.86 | 4 | 203.7 | 2.5 | 50.3 | 4.3 |
| 2 8 2 | 1.5872 | 58.07 | 4 | 435.3 | 11.2 | 110.4 | 20.5 |
| 3 9 −2 | 1.5793 | 58.39 | 4 | 136.5 | 1.1 | 28.6 | 1.4 |
| 0 8 3 | 1.5731 | 58.64 | 4 | 323.0 | 6.0 | 9.8 | 0.2 |
| 4 2 −5 | 1.5711 | 58.72 | 4 | 161.6 | 1.5 | 44.6 | 3.3 |
| 7 1 −2 | 1.5711 | 58.72 | 4 | 161.1 | 1.5 | 51.9 | 4.4 |
| 1 1 −5 | 1.5613 | 59.13 | 4 | 218.0 | 2.7 | 52.7 | 4.5 |
| 5 5 −4 | 1.5608 | 59.15 | 4 | 443.1 | 11.1 | 160.2 | 42.0 |
| 2 10 −1 | 1.5559 | 59.35 | 4 | 197.2 | 2.2 | 39.9 | 2.6 |
| 5 1 2 | 1.5224 | 60.79 | 4 | 194.4 | 2.0 | 41.1 | 2.6 |
| 7 3 −2 | 1.5156 | 61.09 | 4 | 341.6 | 6.2 | 44.4 | 3.1 |
| 1 5 4 | 1.5130 | 61.21 | 4 | 347.3 | 6.3 | 136.7 | 29.0 |
| 1 3 −5 | 1.5068 | 61.49 | 4 | 144.8 | 1.1 | 26.9 | 1.1 |
| 3 5 3 | 1.5009 | 61.76 | 4 | 148.2 | 1.1 | 43.0 | 2.8 |
| 4 4 −5 | 1.4900 | 62.26 | 4 | 100.3 | 0.5 | 45.8 | 3.2 |
| 6 6 −3 | 1.4812 | 62.67 | 4 | 223.6 | 2.5 | 53.1 | 4.2 |
| 4 8 1 | 1.4730 | 63.06 | 4 | 174.8 | 1.5 | 33.3 | 1.6 |
| 5 3 2 | 1.4718 | 63.12 | 4 | 276.7 | 3.8 | 28.3 | 1.2 |
| 0 2 5 | 1.4642 | 63.48 | 4 | 128.9 | 0.8 | 26.4 | 1.0 |
| 2 8 −4 | 1.4399 | 64.68 | 4 | 244.6 | 2.8 | 9.3 | 0.1 |
| 6 6 0 | 1.4282 | 65.28 | 4 | 263.2 | 3.2 | 16.8 | 0.4 |
| 1 11 1 | 1.4204 | 65.68 | 4 | 286.9 | 3.7 | 32.7 | 1.5 |
| 7 5 −2 | 1.4203 | 65.69 | 4 | 262.3 | 3.1 | 20.5 | 0.6 |
| 1 5 −5 | 1.4130 | 66.07 | 4 | 311.2 | 4.3 | 19.5 | 0.5 |
| 5 7 −4 | 1.4126 | 66.09 | 4 | 107.4 | 0.5 | 64.3 | 5.7 |
| 5 9 −1 | 1.3932 | 67.13 | 4 | 169.4 | 1.2 | 33.2 | 1.5 |
| 1 11 −2 | 1.3908 | 67.26 | 4 | 296.4 | 3.8 | 133.6 | 24.2 |
| 4 10 −2 | 1.3872 | 67.46 | 4 | 88.4 | 0.3 | 50.7 | 3.5 |
| 5 5 2 | 1.3840 | 67.64 | 4 | 309.7 | 4.1 | 9.1 | 0.1 |
| 4 6 −5 | 1.3789 | 67.92 | 4 | 208.5 | 1.8 | 13.8 | 0.3 |
| 1 7 4 | 1.3769 | 68.03 | 4 | 163.2 | 1.1 | 83.3 | 9.3 |
| 2 10 2 | 1.3699 | 68.43 | 4 | 123.4 | 0.6 | 38.4 | 2.0 |
| 3 7 3 | 1.3678 | 68.55 | 4 | 208.7 | 1.8 | 34.5 | 1.6 |
| 0 10 3 | 1.3608 | 68.95 | 4 | 116.3 | 0.5 | 34.1 | 1.5 |
| 3 1 −6 | 1.3541 | 69.34 | 4 | 141.9 | 0.8 | 54.8 | 3.9 |
| 3 11 0 | 1.3541 | 69.34 | 4 | 326.8 | 4.3 | 12.1 | 0.2 |

### Limits

As a test, six supercells were drawn from the harmonic phonons' own distribution of displacements, with zero-point motion. This is the rms force that the harmonic constants miss in them, as a share of the whole, at the first of 100, 300 and 600 K where it passes 40%. The test's supercell is smaller than the phonons', and has harmonic constants of its own. A large share need not shift an element's mean frequency much.

| T (K) | All atoms of ordering F1-1 | O | Na | K | Ca | Cu | Ta | Tl |
| --- | --- | --- | --- | --- | --- | --- | --- | --- |
| 600 | 27% | 26% | 39% | 43% | 31% | 28% | 25% | 48% |

| T (K) | All atoms of ordering F1-19 | O | Na | K | Ca | Cu | Ta | Tl |
| --- | --- | --- | --- | --- | --- | --- | --- | --- |
| 300 | 22% | 21% | 31% | 36% | 24% | 22% | 21% | 41% |

Texture, absorption, anomalous scattering and diffuse scattering are left out. Each ordering is periodic, so lines that come only from its order would be weaker, broader or absent in a disordered sample. With the force constants interpolated between the supercell's own wave vectors, ordering F1-1 has imaginary modes down to 0.23i THz, which are left out of any sum that meets them. At q = (−2/11, 0, 1/11) in the conventional cell's reciprocal axes, interpolation gives 0.23i THz, and a supercell that holds that wave vector gives 0.25 THz. So that mode is an artefact of the interpolation. With the force constants interpolated between the supercell's own wave vectors, ordering F1-19 has imaginary modes down to 0.26i THz, which are left out of any sum that meets them. At q = (−2/11, 0, 1/11) in the conventional cell's reciprocal axes, interpolation gives 0.26i THz, and a supercell that holds that wave vector gives 0.21 THz. So that mode is an artefact of the interpolation. For Tl in ordering F1-1 48% of the rms force isn't harmonic at 600 K, so that element's motion is rough from there. For Tl in ordering F1-19 41% of the rms force isn't harmonic at 300 K, so that element's motion is rough from there. No separate long-range electric term is added to the phonons, so the splitting of longitudinal from transverse optical modes is missing at Γ and rough near it.

## Local structure and the atoms' vibrations of polymorph F1

The phonons here are calculated in the learned interatomic potential that was used for the structure search.

Total scattering and X-ray absorption fine structure see distances between atoms, blurred by vibration. Neighbours tend to move together, so the blur is less than their separate motions would give. For two atoms joined by the unit vector d, the mean square relative displacement is σ² = d·U₁·d + d·U₂·d − 2⟨(d·u₁)(d·u₂)⟩, where U is an atom's own mean square displacement and the last term is summed over all the phonons with their phases.

Polymorph F1 is an ensemble of orderings. This covers ordering F1-1 (Cm, 42 atoms) and ordering F1-19 (Cm, 42 atoms), which stand for 80% and 19% of its weight at 300 K, each for itself and for any uncalculated orderings that are assigned to it.

### Ordering F1-1

The phonons are the learned potential's, from a supercell of 2562 atoms and a mesh of 8×8×8 wave vectors. Distances are those of its static structure, with no thermal expansion.

#### Near contacts

Each row is a set of contacts that symmetry makes equal, in the first shell of its two elements. Two elements are listed if their shortest distance is within 1.25 times the larger of their nearest-neighbour distances. A shell ends at the widest gap in their distances that begins within 1.35 times the shortest. σ² is in Å². The last column is the share of the two atoms' separate motion at 300 K that their moving together removes.

| Pair | Length (Å) | In the primitive cell | σ² at 20 K | σ² at 100 K | σ² at 200 K | σ² at 300 K | σ² at 450 K | σ² at 600 K | Correlation |
| --- | --- | --- | --- | --- | --- | --- | --- | --- | --- |
| Na–O | 2.235 | 2 | 0.0051 | 0.0055 | 0.0069 | 0.0089 | 0.0122 | 0.0157 | 57% |
| Na–O | 2.426 | 2 | 0.0070 | 0.0082 | 0.0118 | 0.0161 | 0.0231 | 0.0302 | 32% |
| K–O | 2.683 | 2 | 0.0059 | 0.0072 | 0.0106 | 0.0146 | 0.0210 | 0.0275 | 40% |
| K–O | 2.689 | 2 | 0.0061 | 0.0072 | 0.0106 | 0.0146 | 0.0210 | 0.0276 | 39% |
| K–O | 2.728 | 2 | 0.0067 | 0.0083 | 0.0127 | 0.0178 | 0.0258 | 0.0339 | 35% |
| K–O | 2.774 | 2 | 0.0072 | 0.0091 | 0.0141 | 0.0197 | 0.0287 | 0.0378 | 31% |
| Ca–O | 2.248 | 2 | 0.0034 | 0.0035 | 0.0041 | 0.0050 | 0.0066 | 0.0083 | 65% |
| Ca–O | 2.265 | 2 | 0.0035 | 0.0036 | 0.0042 | 0.0051 | 0.0068 | 0.0087 | 63% |
| Ca–O | 2.280 | 2 | 0.0034 | 0.0035 | 0.0042 | 0.0051 | 0.0069 | 0.0087 | 54% |
| Ca–O | 2.290 | 2 | 0.0034 | 0.0036 | 0.0042 | 0.0052 | 0.0070 | 0.0089 | 53% |
| Ca–O | 2.291 | 2 | 0.0034 | 0.0036 | 0.0043 | 0.0054 | 0.0072 | 0.0091 | 53% |
| Ca–O | 2.292 | 2 | 0.0034 | 0.0036 | 0.0043 | 0.0053 | 0.0071 | 0.0091 | 52% |
| Ca–O | 2.299 | 2 | 0.0039 | 0.0040 | 0.0048 | 0.0059 | 0.0080 | 0.0102 | 60% |
| Ca–O | 2.300 | 2 | 0.0039 | 0.0040 | 0.0048 | 0.0059 | 0.0080 | 0.0102 | 59% |
| Ca–O | 2.301 | 2 | 0.0035 | 0.0037 | 0.0044 | 0.0055 | 0.0074 | 0.0094 | 52% |
| Ca–O | 2.305 | 2 | 0.0035 | 0.0037 | 0.0045 | 0.0056 | 0.0076 | 0.0097 | 52% |
| Ca–O | 2.310 | 2 | 0.0041 | 0.0042 | 0.0050 | 0.0063 | 0.0086 | 0.0110 | 60% |
| Ca–O | 2.321 | 2 | 0.0041 | 0.0042 | 0.0051 | 0.0064 | 0.0087 | 0.0111 | 57% |
| Ca–O | 2.379 | 2 | 0.0045 | 0.0048 | 0.0060 | 0.0078 | 0.0107 | 0.0138 | 50% |
| Ca–O | 2.399 | 2 | 0.0047 | 0.0050 | 0.0063 | 0.0082 | 0.0113 | 0.0147 | 45% |
| Ca–O | 2.417 | 2 | 0.0050 | 0.0054 | 0.0070 | 0.0092 | 0.0129 | 0.0167 | 45% |
| Ca–O | 2.423 | 2 | 0.0050 | 0.0054 | 0.0071 | 0.0094 | 0.0131 | 0.0171 | 46% |
| Ca–O | 2.425 | 2 | 0.0049 | 0.0053 | 0.0070 | 0.0092 | 0.0128 | 0.0166 | 46% |
| Ca–O | 2.426 | 2 | 0.0049 | 0.0053 | 0.0069 | 0.0091 | 0.0127 | 0.0164 | 43% |
| Cu–O | 1.791 | 2 | 0.0019 | 0.0020 | 0.0021 | 0.0023 | 0.0027 | 0.0032 | 80% |
| Ta–O | 1.847 | 2 | 0.0016 | 0.0016 | 0.0016 | 0.0017 | 0.0020 | 0.0024 | 85% |
| Ta–O | 1.863 | 2 | 0.0017 | 0.0017 | 0.0018 | 0.0019 | 0.0023 | 0.0027 | 84% |
| Ta–O | 1.869 | 2 | 0.0017 | 0.0017 | 0.0017 | 0.0019 | 0.0022 | 0.0026 | 84% |
| Ta–O | 1.883 | 2 | 0.0018 | 0.0018 | 0.0019 | 0.0021 | 0.0025 | 0.0031 | 81% |
| Ta–O | 1.902 | 2 | 0.0019 | 0.0019 | 0.0020 | 0.0022 | 0.0027 | 0.0033 | 81% |
| Ta–O | 1.933 | 2 | 0.0018 | 0.0019 | 0.0020 | 0.0022 | 0.0028 | 0.0034 | 80% |
| Ta–O | 1.956 | 2 | 0.0019 | 0.0020 | 0.0021 | 0.0024 | 0.0030 | 0.0037 | 76% |
| Ta–O | 1.957 | 2 | 0.0019 | 0.0020 | 0.0022 | 0.0025 | 0.0031 | 0.0038 | 75% |
| Ta–O | 1.966 | 2 | 0.0020 | 0.0020 | 0.0022 | 0.0026 | 0.0032 | 0.0040 | 74% |
| Ta–O | 1.971 | 2 | 0.0020 | 0.0020 | 0.0022 | 0.0025 | 0.0031 | 0.0038 | 76% |
| Ta–O | 1.987 | 2 | 0.0021 | 0.0021 | 0.0023 | 0.0027 | 0.0034 | 0.0042 | 72% |
| Ta–O | 1.997 | 2 | 0.0021 | 0.0021 | 0.0023 | 0.0027 | 0.0034 | 0.0042 | 73% |
| Ta–O | 2.111 | 2 | 0.0027 | 0.0029 | 0.0034 | 0.0042 | 0.0056 | 0.0072 | 63% |
| Ta–O | 2.182 | 2 | 0.0031 | 0.0034 | 0.0043 | 0.0054 | 0.0075 | 0.0096 | 58% |
| Ta–O | 2.191 | 2 | 0.0032 | 0.0035 | 0.0044 | 0.0057 | 0.0079 | 0.0102 | 53% |
| Ta–O | 2.222 | 2 | 0.0033 | 0.0035 | 0.0045 | 0.0058 | 0.0079 | 0.0102 | 55% |
| Ta–O | 2.231 | 2 | 0.0034 | 0.0037 | 0.0048 | 0.0063 | 0.0087 | 0.0113 | 52% |
| Ta–O | 2.231 | 2 | 0.0034 | 0.0037 | 0.0047 | 0.0061 | 0.0084 | 0.0109 | 54% |
| Tl–O | 2.495 | 2 | 0.0044 | 0.0059 | 0.0088 | 0.0122 | 0.0176 | 0.0231 | 50% |
| Tl–O | 2.545 | 2 | 0.0047 | 0.0069 | 0.0108 | 0.0152 | 0.0221 | 0.0292 | 45% |
| K–Na | 3.204 | 1 | 0.0077 | 0.0103 | 0.0168 | 0.0240 | 0.0353 | 0.0467 | 50% |
| Tl–Cu | 2.934 | 1 | 0.0036 | 0.0067 | 0.0121 | 0.0178 | 0.0265 | 0.0353 | 44% |

Where a shell is narrow, a measurement sees its thermal σ² and the static variance of its lengths added together. By kind, and split at any gap of over 0.2 Å, these are:

| Pair | Contacts in the primitive cell | Mean length (Å) | Static variance (Å²) | Thermal σ² at 20 K (Å²) | At 300 K | Range of lengths (Å) | Range of σ² at 300 K |
| --- | --- | --- | --- | --- | --- | --- | --- |
| Na–O | 4 | 2.330 | 0.0091 | 0.0060 | 0.0125 | 2.235 to 2.426 | 0.0089 to 0.0161 |
| K–O | 8 | 2.718 | 0.0013 | 0.0065 | 0.0167 | 2.683 to 2.774 | 0.0146 to 0.0197 |
| Ca–O | 36 | 2.332 | 0.0035 | 0.0040 | 0.0066 | 2.248 to 2.426 | 0.0050 to 0.0094 |
| Cu–O | 2 | 1.791 | 0.0000 | 0.0019 | 0.0023 | 1.791 to 1.791 | 0.0023 to 0.0023 |
| Ta–O | 36 | 2.017 | 0.0181 | 0.0023 | 0.0034 | 1.847 to 2.231 | 0.0017 to 0.0063 |
| Tl–O | 4 | 2.520 | 0.0006 | 0.0046 | 0.0137 | 2.495 to 2.545 | 0.0122 to 0.0152 |
| K–Na | 1 | 3.204 | 0.0000 | 0.0077 | 0.0240 | 3.204 to 3.204 | 0.0240 to 0.0240 |
| Tl–Cu | 1 | 2.934 | 0.0000 | 0.0036 | 0.0178 | 2.934 to 2.934 | 0.0178 to 0.0178 |

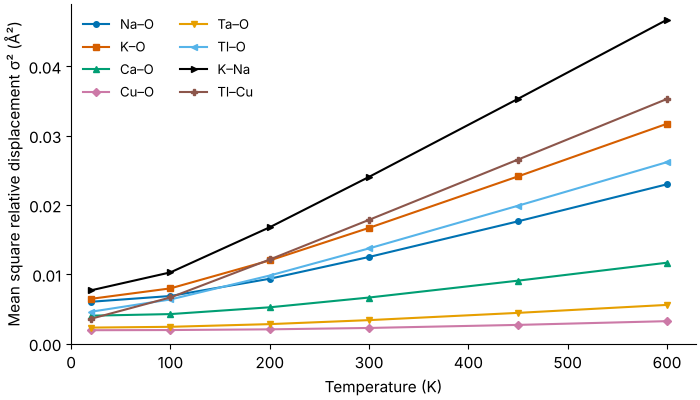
The mean σ² of each kind of near contact in ordering F1-1. A stiff bond has a small value that rises slowly.

#### Pair distribution

Every pair within 13.5 Å adds a Gaussian of variance σ² at its distance. With ρᵢⱼ(r) the pairs of two elements per Å and per atom, each counted from both of its atoms, ρ the atoms per Å³ and w an element's weight, G(r) = Σ wᵢ·wⱼ·ρᵢⱼ(r)/(⟨w⟩²·r) − 4πr·ρ. Here ρ = 1/15.914. For X-rays w is taken as the atomic number, and for neutrons it is the natural element's scattering length in pymatgen's table. At 300 K, in 1/Å²:

| r (Å) | X-rays | neutrons |
| --- | --- | --- |
| 1.20 | −0.95 | −0.95 |
| 1.30 | −1.03 | −1.03 |
| 1.40 | −1.11 | −1.11 |
| 1.50 | −1.18 | −1.18 |
| 1.60 | −1.26 | −1.26 |
| 1.70 | −1.31 | −1.24 |
| 1.80 | −0.48 | 0.00 |
| 1.90 | 1.62 | 2.02 |
| 2.00 | 0.72 | 1.00 |
| 2.10 | −0.75 | −0.55 |
| 2.20 | −0.04 | 0.93 |
| 2.30 | −0.24 | 1.53 |
| 2.40 | −1.05 | 0.14 |
| 2.50 | −1.36 | −0.37 |
| 2.60 | −1.57 | −0.62 |
| 2.70 | −1.60 | 0.19 |
| 2.80 | −1.58 | 0.74 |
| 2.90 | −1.69 | −0.04 |
| 3.00 | −1.72 | −0.38 |
| 3.10 | −1.67 | −0.84 |
| 3.20 | −0.20 | −0.88 |
| 3.30 | 6.86 | 0.55 |
| 3.40 | 5.54 | 1.30 |
| 3.50 | 2.33 | 0.80 |
| 3.60 | −0.07 | −0.49 |
| 3.70 | −0.93 | −1.15 |
| 3.80 | −0.67 | −0.27 |
| 3.90 | 0.27 | 1.08 |
| 4.00 | 0.84 | 1.30 |
| 4.10 | 0.55 | 0.44 |
| 4.20 | −0.94 | −0.68 |
| 4.30 | −1.85 | −1.20 |
| 4.40 | −1.93 | −1.06 |
| 4.50 | −1.49 | −0.54 |
| 4.60 | −1.35 | −0.36 |
| 4.70 | −1.05 | −0.33 |
| 4.80 | −0.52 | 0.01 |
| 4.90 | −0.33 | 0.29 |
| 5.00 | −0.77 | −0.32 |
| 5.10 | 0.51 | 0.10 |
| 5.20 | 1.52 | 0.97 |
| 5.30 | 1.58 | 1.60 |
| 5.40 | 2.47 | 1.86 |
| 5.50 | 0.82 | 0.64 |
| 5.60 | −0.83 | −0.68 |
| 5.70 | −1.14 | −1.27 |
| 5.80 | −0.45 | −1.28 |
| 5.90 | 0.00 | −0.95 |
| 6.00 | −1.02 | −0.50 |
| 6.10 | −1.65 | −0.38 |
| 6.20 | −1.99 | −0.66 |
| 6.30 | −1.89 | −0.97 |
| 6.40 | −1.43 | −0.81 |
| 6.50 | −0.10 | 0.56 |
| 6.60 | 1.87 | 1.47 |
| 6.70 | 4.14 | 1.21 |
| 6.80 | 2.94 | 0.48 |
| 6.90 | 1.24 | 0.53 |
| 7.00 | 1.06 | 0.57 |
| 7.10 | 0.53 | −0.32 |
| 7.20 | 0.02 | −0.82 |
| 7.30 | −0.97 | −1.22 |
| 7.40 | −2.22 | −1.56 |
| 7.50 | −2.58 | −1.20 |
| 7.60 | −1.55 | −0.16 |
| 7.70 | −0.21 | 0.75 |
| 7.80 | −0.08 | 0.57 |
| 7.90 | 0.72 | 0.01 |
| 8.00 | 2.94 | 0.22 |

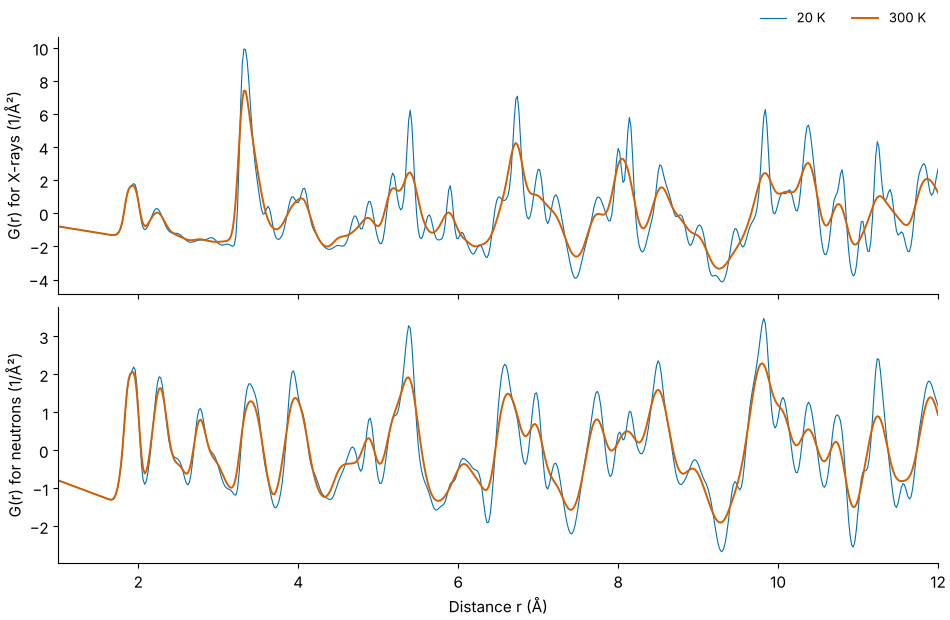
The reduced pair distribution function of ordering F1-1 at 20 and 300 K, weighted for X-rays and for neutrons. The peaks' widths come from harmonic vibration alone, with no instrument's blur.

#### Kinetic energies and isotopes

An atom's kinetic energy K is half of its share of every mode's energy, and its mean force constant is its mass times its mean square angular frequency. K exceeds the classical 3kT/2 by an amount that, when hot, goes as the force constant over the mass, so among one element's sites the stiffest draws the heavy isotopes most. Modes too soft to count elsewhere are given their classical energy here. For a nominal isotope one unit heavier than the element's mean mass m, whether or not it has one, ln β = (K/kT − 3/2)/(m + 1), to first order in the mass. For the first site below at 300 K that is (52.739/25.852 − 1.5)/(16.00 + 1) = 31.77×10⁻³. Between two phases at equilibrium the difference of their 1000 ln β is the vibrational part of the fractionation, per thousand. In the heaviest elements the nucleus's size matters more.

| Element | Atoms | Nearest neighbour (Å) | K at 20 K (meV) | K at 300 K | K at 600 K | Force constant (N/m) | 1000 ln β at 300 K | At 600 K |
| --- | --- | --- | --- | --- | --- | --- | --- | --- |
| O | 2 | 1.883 | 38.657 | 52.739 | 85.171 | 200 | 31.77 | 8.66 |
| O | 2 | 1.957 | 42.533 | 54.602 | 86.171 | 226 | 36.01 | 9.80 |
| O | 2 | 1.966 | 42.343 | 54.381 | 86.029 | 222 | 35.51 | 9.64 |
| O | 2 | 1.791 | 42.556 | 56.081 | 87.205 | 256 | 39.37 | 10.98 |
| O | 2 | 1.987 | 42.438 | 54.319 | 85.974 | 220 | 35.36 | 9.58 |
| O | 2 | 1.956 | 42.211 | 54.411 | 86.063 | 223 | 35.57 | 9.68 |
| O | 2 | 1.869 | 39.931 | 53.819 | 85.832 | 218 | 34.23 | 9.42 |
| O | 2 | 1.902 | 38.525 | 52.552 | 85.043 | 196 | 31.34 | 8.52 |
| O | 2 | 1.863 | 38.805 | 53.257 | 85.530 | 210 | 32.95 | 9.07 |
| O | 2 | 1.971 | 42.773 | 54.677 | 86.196 | 226 | 36.18 | 9.83 |
| O | 2 | 1.997 | 43.924 | 55.320 | 86.542 | 235 | 37.64 | 10.22 |
| O | 2 | 1.847 | 41.350 | 55.174 | 86.657 | 241 | 37.31 | 10.35 |
| Na | 1 | 2.235 | 17.763 | 41.992 | 79.202 | 61 | 5.18 | 1.33 |
| K | 1 | 2.683 | 10.837 | 40.009 | 78.179 | 39 | 1.19 | 0.30 |
| K | 1 | 2.728 | 10.020 | 39.768 | 78.056 | 31 | 0.95 | 0.24 |
| Ca | 2 | 2.292 | 22.664 | 43.546 | 80.008 | 157 | 4.49 | 1.15 |
| Ca | 2 | 2.265 | 23.636 | 43.958 | 80.226 | 172 | 4.88 | 1.26 |
| Ca | 2 | 2.248 | 23.222 | 43.818 | 80.154 | 167 | 4.75 | 1.22 |
| Cu | 1 | 1.791 | 16.896 | 42.682 | 79.660 | 218 | 2.34 | 0.63 |
| Ta | 2 | 1.863 | 16.922 | 42.554 | 79.565 | 590 | 0.80 | 0.21 |
| Ta | 2 | 1.883 | 17.011 | 42.465 | 79.505 | 571 | 0.78 | 0.21 |
| Ta | 2 | 1.847 | 17.158 | 42.787 | 79.705 | 634 | 0.85 | 0.23 |
| Tl | 1 | 2.495 | 5.715 | 39.123 | 77.731 | 57 | 0.07 | 0.02 |
| Tl | 1 | 2.545 | 5.216 | 39.048 | 77.692 | 44 | 0.05 | 0.01 |

### Ordering F1-19

The phonons are the learned potential's, from a supercell of 2562 atoms and a mesh of 8×8×8 wave vectors. Distances are those of its static structure, with no thermal expansion.

#### Near contacts

Each row is a set of contacts that symmetry makes equal, in the first shell of its two elements. Two elements are listed if their shortest distance is within 1.25 times the larger of their nearest-neighbour distances. A shell ends at the widest gap in their distances that begins within 1.35 times the shortest. σ² is in Å². The last column is the share of the two atoms' separate motion at 300 K that their moving together removes.

| Pair | Length (Å) | In the primitive cell | σ² at 20 K | σ² at 100 K | σ² at 200 K | σ² at 300 K | σ² at 450 K | σ² at 600 K | Correlation |
| --- | --- | --- | --- | --- | --- | --- | --- | --- | --- |
| Na–O | 2.204 | 2 | 0.0048 | 0.0051 | 0.0062 | 0.0078 | 0.0106 | 0.0136 | 62% |
| Na–O | 2.420 | 2 | 0.0069 | 0.0085 | 0.0124 | 0.0170 | 0.0245 | 0.0321 | 29% |
| K–O | 2.690 | 2 | 0.0065 | 0.0078 | 0.0117 | 0.0162 | 0.0234 | 0.0308 | 42% |
| K–O | 2.696 | 2 | 0.0068 | 0.0088 | 0.0137 | 0.0192 | 0.0278 | 0.0366 | 42% |
| K–O | 2.844 | 2 | 0.0075 | 0.0100 | 0.0158 | 0.0223 | 0.0326 | 0.0430 | 20% |
| K–O | 2.908 | 2 | 0.0074 | 0.0108 | 0.0179 | 0.0256 | 0.0376 | 0.0496 | 12% |
| Ca–O | 2.266 | 2 | 0.0036 | 0.0037 | 0.0043 | 0.0053 | 0.0071 | 0.0090 | 63% |
| Ca–O | 2.272 | 2 | 0.0036 | 0.0037 | 0.0043 | 0.0053 | 0.0070 | 0.0090 | 64% |
| Ca–O | 2.280 | 2 | 0.0033 | 0.0035 | 0.0041 | 0.0051 | 0.0068 | 0.0087 | 55% |
| Ca–O | 2.286 | 2 | 0.0038 | 0.0040 | 0.0047 | 0.0058 | 0.0078 | 0.0100 | 63% |
| Ca–O | 2.288 | 2 | 0.0038 | 0.0040 | 0.0046 | 0.0057 | 0.0077 | 0.0098 | 62% |
| Ca–O | 2.288 | 2 | 0.0034 | 0.0035 | 0.0042 | 0.0053 | 0.0070 | 0.0090 | 54% |
| Ca–O | 2.290 | 2 | 0.0039 | 0.0040 | 0.0048 | 0.0059 | 0.0080 | 0.0102 | 62% |
| Ca–O | 2.292 | 2 | 0.0034 | 0.0036 | 0.0043 | 0.0053 | 0.0072 | 0.0091 | 54% |
| Ca–O | 2.293 | 2 | 0.0035 | 0.0036 | 0.0044 | 0.0054 | 0.0073 | 0.0093 | 54% |
| Ca–O | 2.294 | 2 | 0.0034 | 0.0036 | 0.0043 | 0.0053 | 0.0071 | 0.0091 | 54% |
| Ca–O | 2.312 | 2 | 0.0035 | 0.0037 | 0.0045 | 0.0057 | 0.0077 | 0.0098 | 52% |
| Ca–O | 2.328 | 2 | 0.0041 | 0.0042 | 0.0051 | 0.0064 | 0.0087 | 0.0112 | 56% |
| Ca–O | 2.392 | 2 | 0.0047 | 0.0050 | 0.0064 | 0.0083 | 0.0115 | 0.0149 | 51% |
| Ca–O | 2.405 | 2 | 0.0048 | 0.0052 | 0.0066 | 0.0087 | 0.0121 | 0.0157 | 46% |
| Ca–O | 2.409 | 2 | 0.0048 | 0.0052 | 0.0067 | 0.0088 | 0.0122 | 0.0159 | 48% |
| Ca–O | 2.409 | 2 | 0.0048 | 0.0052 | 0.0067 | 0.0088 | 0.0123 | 0.0159 | 47% |
| Ca–O | 2.423 | 2 | 0.0049 | 0.0053 | 0.0069 | 0.0091 | 0.0127 | 0.0165 | 44% |
| Ca–O | 2.443 | 2 | 0.0051 | 0.0055 | 0.0073 | 0.0096 | 0.0135 | 0.0176 | 44% |
| Cu–O | 1.797 | 2 | 0.0020 | 0.0020 | 0.0021 | 0.0023 | 0.0028 | 0.0033 | 82% |
| Ta–O | 1.857 | 2 | 0.0016 | 0.0017 | 0.0017 | 0.0018 | 0.0021 | 0.0025 | 84% |
| Ta–O | 1.858 | 2 | 0.0016 | 0.0016 | 0.0017 | 0.0018 | 0.0021 | 0.0025 | 85% |
| Ta–O | 1.880 | 2 | 0.0018 | 0.0018 | 0.0019 | 0.0021 | 0.0026 | 0.0031 | 83% |
| Ta–O | 1.889 | 2 | 0.0018 | 0.0019 | 0.0020 | 0.0022 | 0.0027 | 0.0032 | 82% |
| Ta–O | 1.890 | 2 | 0.0018 | 0.0018 | 0.0018 | 0.0020 | 0.0024 | 0.0029 | 83% |
| Ta–O | 1.922 | 2 | 0.0018 | 0.0018 | 0.0019 | 0.0022 | 0.0026 | 0.0032 | 81% |
| Ta–O | 1.960 | 2 | 0.0019 | 0.0020 | 0.0022 | 0.0025 | 0.0031 | 0.0038 | 75% |
| Ta–O | 1.963 | 2 | 0.0020 | 0.0020 | 0.0022 | 0.0025 | 0.0031 | 0.0038 | 76% |
| Ta–O | 1.972 | 2 | 0.0020 | 0.0020 | 0.0022 | 0.0026 | 0.0032 | 0.0039 | 75% |
| Ta–O | 1.975 | 2 | 0.0020 | 0.0021 | 0.0023 | 0.0026 | 0.0033 | 0.0040 | 75% |
| Ta–O | 1.982 | 2 | 0.0020 | 0.0021 | 0.0023 | 0.0026 | 0.0033 | 0.0041 | 75% |
| Ta–O | 1.989 | 2 | 0.0020 | 0.0021 | 0.0023 | 0.0027 | 0.0034 | 0.0042 | 74% |
| Ta–O | 2.137 | 2 | 0.0029 | 0.0031 | 0.0037 | 0.0046 | 0.0062 | 0.0080 | 62% |
| Ta–O | 2.172 | 2 | 0.0031 | 0.0033 | 0.0041 | 0.0052 | 0.0072 | 0.0092 | 60% |
| Ta–O | 2.192 | 2 | 0.0032 | 0.0035 | 0.0044 | 0.0057 | 0.0079 | 0.0102 | 57% |
| Ta–O | 2.200 | 2 | 0.0032 | 0.0034 | 0.0042 | 0.0054 | 0.0073 | 0.0094 | 58% |
| Ta–O | 2.206 | 2 | 0.0032 | 0.0034 | 0.0043 | 0.0055 | 0.0076 | 0.0098 | 56% |
| Ta–O | 2.233 | 2 | 0.0034 | 0.0037 | 0.0048 | 0.0062 | 0.0087 | 0.0112 | 52% |
| Tl–O | 2.520 | 2 | 0.0046 | 0.0068 | 0.0107 | 0.0151 | 0.0220 | 0.0290 | 44% |
| Tl–O | 2.525 | 2 | 0.0048 | 0.0068 | 0.0107 | 0.0150 | 0.0218 | 0.0287 | 45% |
| K–Na | 3.315 | 1 | 0.0079 | 0.0115 | 0.0192 | 0.0277 | 0.0408 | 0.0541 | 43% |
| K–Na | 3.388 | 1 | 0.0091 | 0.0133 | 0.0226 | 0.0328 | 0.0485 | 0.0643 | 51% |
| K–Cu | 3.178 | 1 | 0.0058 | 0.0088 | 0.0153 | 0.0223 | 0.0330 | 0.0438 | 40% |
| K–Cu | 3.368 | 1 | 0.0077 | 0.0153 | 0.0283 | 0.0417 | 0.0621 | 0.0826 | 29% |
| Tl–Cu | 2.994 | 1 | 0.0040 | 0.0080 | 0.0149 | 0.0219 | 0.0327 | 0.0435 | 34% |
| Tl–Cu | 3.369 | 1 | 0.0048 | 0.0109 | 0.0205 | 0.0304 | 0.0454 | 0.0604 | 11% |

Where a shell is narrow, a measurement sees its thermal σ² and the static variance of its lengths added together. By kind, and split at any gap of over 0.2 Å, these are:

| Pair | Contacts in the primitive cell | Mean length (Å) | Static variance (Å²) | Thermal σ² at 20 K (Å²) | At 300 K | Range of lengths (Å) | Range of σ² at 300 K |
| --- | --- | --- | --- | --- | --- | --- | --- |
| Na–O from 2.20 Å | 2 | 2.204 | 0.0000 | 0.0048 | 0.0078 | 2.204 to 2.204 | 0.0078 to 0.0078 |
| Na–O from 2.42 Å | 2 | 2.420 | 0.0000 | 0.0069 | 0.0170 | 2.420 to 2.420 | 0.0170 to 0.0170 |
| K–O | 8 | 2.784 | 0.0089 | 0.0070 | 0.0208 | 2.690 to 2.908 | 0.0162 to 0.0256 |
| Ca–O | 36 | 2.332 | 0.0036 | 0.0040 | 0.0067 | 2.266 to 2.443 | 0.0051 to 0.0096 |
| Cu–O | 2 | 1.797 | 0.0000 | 0.0020 | 0.0023 | 1.797 to 1.797 | 0.0023 to 0.0023 |
| Ta–O | 36 | 2.015 | 0.0171 | 0.0023 | 0.0033 | 1.857 to 2.233 | 0.0018 to 0.0062 |
| Tl–O | 4 | 2.522 | 0.0000 | 0.0047 | 0.0151 | 2.520 to 2.525 | 0.0150 to 0.0151 |
| K–Na | 2 | 3.351 | 0.0013 | 0.0085 | 0.0303 | 3.315 to 3.388 | 0.0277 to 0.0328 |
| K–Cu | 2 | 3.273 | 0.0090 | 0.0067 | 0.0320 | 3.178 to 3.368 | 0.0223 to 0.0417 |
| Tl–Cu from 2.99 Å | 1 | 2.994 | 0.0000 | 0.0040 | 0.0219 | 2.994 to 2.994 | 0.0219 to 0.0219 |
| Tl–Cu from 3.37 Å | 1 | 3.369 | 0.0000 | 0.0048 | 0.0304 | 3.369 to 3.369 | 0.0304 to 0.0304 |

#### Pair distribution

Every pair within 13.5 Å adds a Gaussian of variance σ² at its distance. With ρᵢⱼ(r) the pairs of two elements per Å and per atom, each counted from both of its atoms, ρ the atoms per Å³ and w an element's weight, G(r) = Σ wᵢ·wⱼ·ρᵢⱼ(r)/(⟨w⟩²·r) − 4πr·ρ. Here ρ = 1/15.908. For X-rays w is taken as the atomic number, and for neutrons it is the natural element's scattering length in pymatgen's table. At 300 K, in 1/Å²:

| r (Å) | X-rays | neutrons |
| --- | --- | --- |
| 1.20 | −0.95 | −0.95 |
| 1.30 | −1.03 | −1.03 |
| 1.40 | −1.11 | −1.11 |
| 1.50 | −1.18 | −1.18 |
| 1.60 | −1.26 | −1.26 |
| 1.70 | −1.32 | −1.26 |
| 1.80 | −0.55 | −0.07 |
| 1.90 | 1.73 | 2.15 |
| 2.00 | 0.70 | 0.98 |
| 2.10 | −0.72 | −0.50 |
| 2.20 | 0.07 | 1.07 |
| 2.30 | −0.33 | 1.42 |
| 2.40 | −1.09 | 0.07 |
| 2.50 | −1.38 | −0.39 |
| 2.60 | −1.61 | −0.69 |
| 2.70 | −1.66 | 0.11 |
| 2.80 | −1.63 | 0.77 |
| 2.90 | −1.69 | −0.02 |
| 3.00 | −1.64 | −0.37 |
| 3.10 | −1.65 | −0.71 |
| 3.20 | −0.38 | −0.83 |
| 3.30 | 6.84 | 0.57 |
| 3.40 | 5.27 | 1.28 |
| 3.50 | 3.13 | 1.11 |
| 3.60 | 0.45 | −0.23 |
| 3.70 | −0.63 | −0.95 |
| 3.80 | −0.55 | −0.12 |
| 3.90 | −0.10 | 0.95 |
| 4.00 | 0.21 | 0.96 |
| 4.10 | −0.01 | −0.01 |
| 4.20 | −1.32 | −1.02 |
| 4.30 | −2.03 | −1.33 |
| 4.40 | −1.95 | −1.15 |
| 4.50 | −1.35 | −0.57 |
| 4.60 | −1.19 | −0.28 |
| 4.70 | −1.02 | −0.26 |
| 4.80 | −0.64 | 0.00 |
| 4.90 | −0.45 | 0.30 |
| 5.00 | −0.60 | −0.14 |
| 5.10 | 1.05 | 0.32 |
| 5.20 | 1.92 | 1.00 |
| 5.30 | 2.00 | 1.65 |
| 5.40 | 3.12 | 2.09 |
| 5.50 | 1.60 | 0.97 |
| 5.60 | −0.76 | −0.58 |
| 5.70 | −1.56 | −1.37 |
| 5.80 | −0.88 | −1.38 |
| 5.90 | −0.29 | −1.00 |
| 6.00 | −1.24 | −0.61 |
| 6.10 | −1.82 | −0.60 |
| 6.20 | −2.11 | −0.96 |
| 6.30 | −1.82 | −1.17 |
| 6.40 | −1.38 | −0.83 |
| 6.50 | −0.22 | 0.65 |
| 6.60 | 2.09 | 1.64 |
| 6.70 | 4.22 | 1.39 |
| 6.80 | 3.24 | 0.73 |
| 6.90 | 1.74 | 0.72 |
| 7.00 | 1.47 | 0.61 |
| 7.10 | 0.93 | −0.23 |
| 7.20 | 0.08 | −0.77 |
| 7.30 | −1.33 | −1.32 |
| 7.40 | −2.63 | −1.74 |
| 7.50 | −2.83 | −1.32 |
| 7.60 | −1.84 | −0.22 |
| 7.70 | −0.85 | 0.64 |
| 7.80 | −0.79 | 0.44 |
| 7.90 | 0.38 | −0.05 |
| 8.00 | 2.62 | 0.13 |

#### Kinetic energies and isotopes

An atom's kinetic energy K is half of its share of every mode's energy, and its mean force constant is its mass times its mean square angular frequency. K exceeds the classical 3kT/2 by an amount that, when hot, goes as the force constant over the mass, so among one element's sites the stiffest draws the heavy isotopes most. Modes too soft to count elsewhere are given their classical energy here. For a nominal isotope one unit heavier than the element's mean mass m, whether or not it has one, ln β = (K/kT − 3/2)/(m + 1), to first order in the mass. For the first site below at 300 K that is (54.293/25.852 − 1.5)/(16.00 + 1) = 35.31×10⁻³. Between two phases at equilibrium the difference of their 1000 ln β is the vibrational part of the fractionation, per thousand. In the heaviest elements the nucleus's size matters more.

| Element | Atoms | Nearest neighbour (Å) | K at 20 K (meV) | K at 300 K | K at 600 K | Force constant (N/m) | 1000 ln β at 300 K | At 600 K |
| --- | --- | --- | --- | --- | --- | --- | --- | --- |
| O | 2 | 1.858 | 40.740 | 54.293 | 86.114 | 226 | 35.31 | 9.74 |
| O | 2 | 1.975 | 42.690 | 54.629 | 86.172 | 226 | 36.07 | 9.80 |
| O | 2 | 1.960 | 42.380 | 54.494 | 86.107 | 224 | 35.76 | 9.73 |
| O | 2 | 1.797 | 42.406 | 56.127 | 87.248 | 257 | 39.48 | 11.03 |
| O | 2 | 1.972 | 42.481 | 54.450 | 86.065 | 223 | 35.66 | 9.68 |
| O | 2 | 1.982 | 42.746 | 54.584 | 86.130 | 224 | 35.97 | 9.75 |
| O | 2 | 1.889 | 37.747 | 52.378 | 84.975 | 195 | 30.95 | 8.44 |
| O | 2 | 1.857 | 40.740 | 54.642 | 86.321 | 231 | 36.10 | 9.97 |
| O | 2 | 1.890 | 38.858 | 52.939 | 85.293 | 203 | 32.22 | 8.80 |
| O | 2 | 1.963 | 43.015 | 54.829 | 86.287 | 229 | 36.53 | 9.93 |
| O | 2 | 1.989 | 43.118 | 54.815 | 86.259 | 228 | 36.49 | 9.90 |
| O | 2 | 1.880 | 38.196 | 52.756 | 85.204 | 201 | 31.81 | 8.70 |
| Na | 1 | 2.204 | 18.500 | 42.372 | 79.403 | 68 | 5.80 | 1.49 |
| K | 1 | 2.690 | 9.816 | 39.760 | 78.052 | 31 | 0.95 | 0.24 |
| K | 1 | 2.696 | 9.815 | 39.744 | 78.044 | 30 | 0.93 | 0.24 |
| Ca | 2 | 2.288 | 22.948 | 43.684 | 80.081 | 162 | 4.62 | 1.19 |
| Ca | 2 | 2.266 | 23.263 | 43.831 | 80.161 | 167 | 4.76 | 1.23 |
| Ca | 2 | 2.280 | 23.427 | 43.850 | 80.168 | 168 | 4.78 | 1.23 |
| Cu | 1 | 1.797 | 16.412 | 42.525 | 79.574 | 209 | 2.25 | 0.60 |
| Ta | 2 | 1.857 | 17.099 | 42.699 | 79.649 | 616 | 0.83 | 0.22 |
| Ta | 2 | 1.858 | 17.144 | 42.592 | 79.583 | 596 | 0.81 | 0.22 |
| Ta | 2 | 1.880 | 16.870 | 42.515 | 79.540 | 583 | 0.79 | 0.21 |
| Tl | 1 | 2.525 | 4.964 | 39.027 | 77.682 | 41 | 0.05 | 0.01 |
| Tl | 1 | 2.520 | 5.544 | 39.096 | 77.717 | 52 | 0.06 | 0.02 |

### Limits

As a test, six supercells were drawn from the harmonic phonons' own distribution of displacements, with zero-point motion. This is the rms force that the harmonic constants miss in them, as a share of the whole, at the first of 100, 300 and 600 K where it passes 40%. The test's supercell is smaller than the phonons', and has harmonic constants of its own. A large share need not shift an element's mean frequency much.

| T (K) | All atoms of ordering F1-1 | O | Na | K | Ca | Cu | Ta | Tl |
| --- | --- | --- | --- | --- | --- | --- | --- | --- |
| 600 | 27% | 26% | 39% | 43% | 31% | 28% | 25% | 48% |

| T (K) | All atoms of ordering F1-19 | O | Na | K | Ca | Cu | Ta | Tl |
| --- | --- | --- | --- | --- | --- | --- | --- | --- |
| 300 | 22% | 21% | 31% | 36% | 24% | 22% | 21% | 41% |

The motion is harmonic, so the peaks are symmetric. These values have no error bar of their own. With the force constants interpolated between the supercell's own wave vectors, ordering F1-1 has imaginary modes down to 0.23i THz, which are left out of any sum that meets them. At q = (−2/11, 0, 1/11) in the conventional cell's reciprocal axes, interpolation gives 0.23i THz, and a supercell that holds that wave vector gives 0.25 THz. So that mode is an artefact of the interpolation. With the force constants interpolated between the supercell's own wave vectors, ordering F1-19 has imaginary modes down to 0.26i THz, which are left out of any sum that meets them. At q = (−2/11, 0, 1/11) in the conventional cell's reciprocal axes, interpolation gives 0.26i THz, and a supercell that holds that wave vector gives 0.21 THz. So that mode is an artefact of the interpolation. For Tl in ordering F1-1 48% of the rms force isn't harmonic at 600 K, so that element's motion is rough from there. For Tl in ordering F1-19 41% of the rms force isn't harmonic at 300 K, so that element's motion is rough from there. No separate long-range electric term is added to the phonons, so the splitting of longitudinal from transverse optical modes is missing at Γ and rough near it.

## Optical properties of K2NaCa6Ta6Tl2CuO24 in polymorph F1

Values are weighted means over 2 orderings of this polymorph, ordering F1-1 (Cm) (80%) and ordering F1-19 (Cm) (19%), which together stand for 99% of its weight at 300 K. Each one's share includes the orderings that it stands for, which have no DFT of their own.

### Ordering F1-1 (Cm)

#### Set-up

The cell has 42 atoms, and these vectors in Å, which fix the axes x, y and z and all fractional coordinates: a₁ = (-3.3244, 0.0000, 7.4227); a₂ = (5.5089, -8.1239, 0.0070); a₃ = (5.5089, 8.1239, 0.0070). The ground state is that of r²SCAN+rVV10 in VASP, at 600 eV on a 3×2×2 mesh, with 348 valence electrons.

```
       N       E                     dE             d eps       ncg     rms          rms(c)
DAV:   1    -0.769605186871E+03   -0.76961E+03   -0.11802E+01  3296   0.185E+01    0.913E+01
DAV:   2    -0.769593372038E+03    0.11815E-01   -0.17312E+00  3536   0.105E+01    0.591E+01
DAV:   3    -0.770074535294E+03   -0.48116E+00   -0.37479E+00  3448   0.125E+01    0.977E+00
DAV:   4    -0.769545864491E+03    0.52867E+00   -0.14944E+00  3440   0.149E+01    0.113E+00
DAV:   5    -0.769573153605E+03   -0.27289E-01   -0.42314E-01  4184   0.272E+00    0.272E+00
DAV:   6    -0.769566051162E+03    0.71024E-02   -0.82303E-02  3384   0.179E+00    0.724E-01
DAV:   7    -0.769567713022E+03   -0.16619E-02   -0.16863E-02  4104   0.373E-01    0.464E-01
DAV:   8    -0.769567669275E+03    0.43747E-04   -0.12227E-03  3912   0.171E-01    0.934E-02
DAV:   9    -0.769567663624E+03    0.56507E-05   -0.20240E-04  3496   0.661E-02    0.687E-02
DAV:  10    -0.769567662303E+03    0.13218E-05   -0.35406E-05  2464   0.351E-02
   1 F= -.76956766E+03 E0= -.76956766E+03  d E =-.254207E-41
```

Its density was then held while many empty bands were found on other meshes. ε₂ is the sum of the squared dipoles of all the vertical transitions at each energy, integrated by tetrahedra, and ε₁ follows from it by the Kramers–Kronig relation. This treats electrons and holes as independent, so it has no excitons, no local fields and no transitions that need a phonon. These are the optical run's main settings.

```
ENCUT = 600
NBANDS = 367
ISMEAR = -5
SIGMA = 0.03
METAGGA = R2SCAN
LUSE_VDW = True
BPARAM = 11.95
CPARAM = 0.0093
ICHARG = 11
LOPTICS = True
OMEGAMAX = 120
NEDOS = 12001
CSHIFT = 1e-06
```

#### Convergence

On the 3×2×2 mesh VASP's real part begins with the static tensor:

```
  frequency dependent      REAL DIELECTRIC FUNCTION (independent particle, no local field effects) density-density
     E(ev)        X           Y           Z          XY          YZ          ZX
    0.000000    3.988044    3.812068    3.659774   -0.000000    0.000000   -0.004077
```

On the 4×3×3 mesh VASP's real part begins with the static tensor:

```
  frequency dependent      REAL DIELECTRIC FUNCTION (independent particle, no local field effects) density-density
     E(ev)        X           Y           Z          XY          YZ          ZX
    0.000000    3.958286    3.790691    3.634135   -0.000000    0.000000   -0.004806
```

| Mesh | Distinct points | Bands | Complete to (eV) | Least direct gap (eV) | ε₁(0) along x | Along y | Along z | Mean |
| --- | --- | --- | --- | --- | --- | --- | --- | --- |
| 3×2×2 | 6 | 368 | 22.46 | 3.266 | 3.988 | 3.812 | 3.660 | 3.820 |
| 4×3×3 | 14 | 368 | 22.51 | 3.264 | 3.958 | 3.791 | 3.634 | 3.794 |

A run is complete up to its top band's lowest level, measured from the valence top. VASP rounds the number of bands up to suit its processors, so two meshes can have unlike numbers. The finer mesh is the one used from here on. As a check, the static limit was also summed directly from the dipoles at the mesh's points, as ε = 1 + (8π e²/V) Σ w r²/ΔE, where r² is the squared dipole as a mean over x, y and z, with e² = 14.400 eV Å, V = 664.77 Å³ and w each point's weight with its spins. That gives 3.791, against 3.794 from VASP. Up to 20 eV, where both runs are complete, this sum is 3.543 on the coarser mesh and 3.542 on the finer. The table shows how this sum and the oscillator strengths build up with the transitions' energy.

| Up to (eV) | ε₁(0) so far | Electrons' worth of strength |
| --- | --- | --- |
| 4 | 1.089 | 0.56 |
| 5 | 1.283 | 2.55 |
| 6 | 1.638 | 7.82 |
| 7 | 2.111 | 17.43 |
| 8 | 2.397 | 25.10 |
| 9 | 2.629 | 33.15 |
| 10 | 2.840 | 42.32 |
| 11 | 3.027 | 52.26 |
| 12 | 3.199 | 63.20 |
| 14 | 3.347 | 74.93 |
| 16 | 3.424 | 83.27 |
| 18 | 3.485 | 91.71 |
| 20 | 3.542 | 101.73 |
| 22 | 3.596 | 113.05 |
| 24 | 3.646 | 125.73 |
| 26 | 3.675 | 134.44 |
| 28 | 3.707 | 146.00 |
| 30 | 3.738 | 158.47 |
| all | 3.791 | 197.75 |

A complete set of bands would give about the cell's 348 electrons, so 150 are missing, all in transitions above 22.51 eV. One electron's strength at the energy ΔE adds (4π e² ħ²/mV)/ΔE² = 2.07 eV²/ΔE² to the static permittivity. So the permittivity here is too low, by at most 150 × 2.07/22.51² = 0.62, and by less as far as those transitions lie higher.

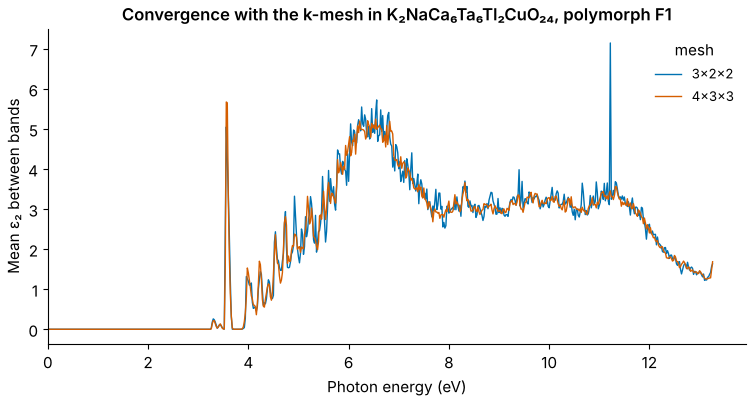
Ordering F1-1 (Cm). The mean ε₂ of transitions between bands on each k-mesh, as calculated, with no shift and no further smoothing.

#### The gap

The band edges were sought on the finer mesh and in a further run at the held density, at Γ and at the band edges' own points. These are VASP's levels in eV round the gap, where the edges and the least direct gap lie.

```
 k-point     2 :       0.0000    0.0000    0.0000
  band No.  band energies     occupation
    173       2.8904      2.00000
    174       3.0491      2.00000
    175       6.3241      0.00000
    176       7.1204      0.00000
 k-point     3 :       0.3333    0.3333    0.3333
  band No.  band energies     occupation
    173       2.9153      2.00000
    174       3.0286      2.00000
    175       6.2957      0.00000
    176       6.9954      0.00000
 k-point     1 :      -0.2500    0.3333    0.0000
  band No.  band energies     occupation
    173       2.9051      2.00000
    174       3.0347      2.00000
    175       6.2983      0.00000
    176       6.9918      0.00000
```

So r²SCAN+rVV10 has the valence top at Γ and the conduction bottom at (0.333, 0.333, 0.333), and its gap is 6.2957 − 3.0491 = 3.247 eV. The least direct gap is 3.264 eV, at (-0.25, 0.333, 0).

A semilocal functional tends to make gaps too narrow, so the levels were calculated again in the hybrid HSE06. A gap needs fewer k-points than a spectrum does. It was run at 500 eV on a 2×2×2 mesh, with the band edges' own points added at no weight where the mesh lacks them. r²SCAN was run first with the same settings and no rVV10, to give the starting orbitals and a gap to compare with.

```
 k-point     1 :       0.0000    0.0000    0.0000
  band No.  band energies     occupation
    173       2.9305      2.00000
    174       3.0892      2.00000
    175       6.4113      0.00000
    176       7.1825      0.00000
 k-point     4 :       0.5000    0.5000    0.0000
  band No.  band energies     occupation
    173       2.9499      2.00000
    174       3.0704      2.00000
    175       6.3673      0.00000
    176       7.0182      0.00000
```

Its gap is 6.3673 − 3.0892 = 3.278 eV, and its least direct gap among these few points 3.297 eV. The hybrid then took these settings and cycles.

```
ENCUT = 500
NBANDS = 208
GGA = PE
LHFCALC = True
HFSCREEN = 0.20787
PRECFOCK = Fast
```

```
       N       E                     dE             d eps       ncg     rms          rms(c)
DAV:   1    -0.441718240836E+03   -0.44172E+03   -0.93424E+00  4224   0.130E+01    0.247E+02
DAV:   2    -0.441804097302E+03   -0.85856E-01   -0.10030E+00  4848   0.614E+00    0.245E+02
DAV:   3    -0.441795580296E+03    0.85170E-02   -0.17652E-01  5568   0.186E+00    0.229E+02
DAV:   4    -0.441793545991E+03    0.20343E-02   -0.32307E-02  5152   0.703E-01    0.188E+02
DAV:   5    -0.441795041873E+03   -0.14959E-02   -0.12194E-02  4560   0.396E-01    0.154E+02
DAV:   6    -0.441796952708E+03   -0.19108E-02   -0.35741E-03  2864   0.249E-01    0.121E+02
DAV:   7    -0.441798496465E+03   -0.15438E-02   -0.27745E-03  2816   0.233E-01    0.960E+01
DAV:   8    -0.441799683575E+03   -0.11871E-02   -0.21839E-03  2544   0.224E-01    0.773E+01
DAV:   9    -0.441800567124E+03   -0.88355E-03   -0.15640E-03  2144   0.212E-01    0.614E+01
DAV:  10    -0.441801140181E+03   -0.57306E-03   -0.95412E-04  1888   0.195E-01    0.481E+01
DAV:  11    -0.441801617986E+03   -0.47781E-03   -0.16745E-03  2016   0.195E-01    0.403E+01
DAV:  12    -0.441801945217E+03   -0.32723E-03   -0.61968E-04  1792   0.174E-01
   1 F= -.44180195E+03 E0= -.44180195E+03  d E =-.286451-121
```

These are its levels at every point that was run.

```
 k-point     1 :       0.0000    0.0000    0.0000
  band No.  band energies     occupation
    173       2.0142      2.00000
    174       2.2857      2.00000
    175       6.6836      0.00000
    176       7.5300      0.00000
 k-point     2 :       0.5000    0.0000    0.0000
  band No.  band energies     occupation
    173       2.0156      2.00000
    174       2.3075      2.00000
    175       6.8092      0.00000
    176       7.2658      0.00000
 k-point     3 :       0.0000    0.5000    0.0000
  band No.  band energies     occupation
    173       1.9910      2.00000
    174       2.2906      2.00000
    175       6.6669      0.00000
    176       7.4662      0.00000
 k-point     4 :       0.5000    0.5000    0.0000
  band No.  band energies     occupation
    173       1.9916      2.00000
    174       2.2721      2.00000
    175       6.6065      0.00000
    176       7.3544      0.00000
 k-point     5 :       0.0000    0.5000    0.5000
  band No.  band energies     occupation
    173       1.9944      2.00000
    174       2.2661      2.00000
    175       6.7317      0.00000
    176       7.4323      0.00000
 k-point     6 :       0.5000    0.5000    0.5000
  band No.  band energies     occupation
    173       1.9738      2.00000
    174       2.2130      2.00000
    175       6.7511      0.00000
    176       7.3810      0.00000
 k-point     7 :       0.3333    0.3333    0.3333
  band No.  band energies     occupation
    173       1.9917      2.00000
    174       2.2627      2.00000
    175       6.6240      0.00000
    176       7.4208      0.00000
```

The valence top lies at (0.5, 0, 0) and the conduction bottom at (0.5, 0.5, 0), so the gap is 6.6065 − 2.3075 = 4.299 eV. Among these points the least direct gap is 4.334 eV, at (0.5, 0.5, 0). At the same settings the hybrid thus changes the gap by +1.021 eV. Those settings, with no rVV10, a lower cutoff and fewer points, take the gap from r²SCAN+rVV10's 3.247 to 3.278 eV, which no error bar here covers. Against the gap of the spectrum's own bands, HSE06's lies 4.2990 − 3.2466 = 1.0524 eV higher. Moving all their empty levels up by that puts their least direct gap at 3.264 + 1.052 = 4.32 eV.

For an error bar both were run again on a 2×1×1 mesh. First r²SCAN, then HSE06:

```
 k-point     1 :       0.0000    0.0000    0.0000
  band No.  band energies     occupation
    173       2.8959      2.00000
    174       3.0589      2.00000
    175       6.4036      0.00000
    176       7.1761      0.00000
 k-point     3 :       0.3333    0.3333    0.3333
  band No.  band energies     occupation
    173       2.9222      2.00000
    174       3.0371      2.00000
    175       6.3732      0.00000
    176       7.0524      0.00000
```

```
 k-point     2 :       0.5000    0.0000    0.0000
  band No.  band energies     occupation
    173       1.9861      2.00000
    174       2.2848      2.00000
    175       6.8110      0.00000
    176       7.2676      0.00000
 k-point     3 :       0.3333    0.3333    0.3333
  band No.  band energies     occupation
    173       1.9716      2.00000
    174       2.2576      2.00000
    175       6.6110      0.00000
    176       7.4137      0.00000
```

Here the gaps are 6.3732 − 3.0589 = 3.314 eV and 6.6110 − 2.2848 = 4.326 eV, so the hybrid's change is +1.012 eV. HSE06's gaps on the two meshes differ by |4.2990 − 4.3262| = 0.0272 eV.

Heavy atoms' orbitals make up part of the band edges, so r²SCAN was also run with spinors and spin–orbit coupling, self-consistently on a 2×2×2 mesh with the band edges' own points added. Without the coupling it gave edges that are already printed above. These are the edges with it, where each level holds one electron.

```
 k-point     1 :       0.0000    0.0000    0.0000
  band No.  band energies     occupation
    345       2.9356      1.00000
    346       2.9356      1.00000
    347       3.0927      1.00000
    348       3.0927      1.00000
    349       6.2667      0.00000
    350       6.2667      0.00000
    351       7.0005      0.00000
    352       7.0005      0.00000
 k-point     7 :       0.3333    0.3333    0.3333
  band No.  band energies     occupation
    345       2.9477      1.00000
    346       2.9561      1.00000
    347       3.0688      1.00000
    348       3.0800      1.00000
    349       6.2014      0.00000
    350       6.2501      0.00000
    351       6.9291      0.00000
    352       6.9400      0.00000
```

The gap goes from 6.3673 − 3.0892 = 3.278 eV to 6.2014 − 3.0927 = 3.109 eV, a change of -0.169 eV. Added to HSE06's gap, that gives 4.13 eV. The spectrum below leaves the coupling out.

#### Which transitions are allowed

A transition's oscillator strength along an axis is f = ΔE |r|² / (ħ²/2m), with r the dipole between its two states, read from VASP's file WAVEDER. It is added up over degenerate levels, for one spin. ħ²/2m is 3.810 eV Å². Here and below, physical constants are CODATA's. V1 is the highest filled band and C1 the lowest empty one. Here a transition counts as allowed if f reaches 0.05 along some axis, as forbidden if it stays under 0.001, and as weak in between. These are the lowest at the points of the further run, among those from at most the 11 highest filled bands to at most the 7 lowest empty ones, with r²SCAN+rVV10's own energies.

At (-0.25, 0.333, 0):

| ΔE (eV) | From | To | r² along x, y, z (Å²) | f along x | f along y | f along z | Kind |
| --- | --- | --- | --- | --- | --- | --- | --- |
| 3.264 | V1 (Cu d 68% and O p 28%) | C1 (Tl p 42%, O p 19% and Ta d 16%) | 0.0137, 0.0230, 0.0000 | 0.0117 | 0.0197 | 0.0000 | weak |
| 3.393 | V2 (Cu d 69% and O p 27%) | C1 (Tl p 42%, O p 19% and Ta d 16%) | 0.0039, 0.0166, 0.0010 | 0.0034 | 0.0148 | 0.0009 | weak |
| 3.530 | V3 (Cu d 49%, O p 21%, Tl s 14% and Cu s 11%) | C1 (Tl p 42%, O p 19% and Ta d 16%) | 0.8104, 0.0005, 0.0166 | 0.7508 | 0.0004 | 0.0154 | allowed |
| 3.957 | V1 (Cu d 68% and O p 28%) | C2 (Ta d 42%, O p 12%, Tl p 11% and Cu d 10%) | 0.0002, 0.0022, 0.0009 | 0.0002 | 0.0022 | 0.0010 | weak |
| 3.979 | V4 (O p 69% and Tl s 19%) | C1 (Tl p 42%, O p 19% and Ta d 16%) | 0.1913, 0.0200, 0.0115 | 0.1998 | 0.0209 | 0.0120 | allowed |
| 4.075 | V5 (Cu d 56% and O p 31%) | C1 (Tl p 42%, O p 19% and Ta d 16%) | 0.0263, 0.0114, 0.0117 | 0.0282 | 0.0122 | 0.0126 | weak |
| 4.087 | V2 (Cu d 69% and O p 27%) | C2 (Ta d 42%, O p 12%, Tl p 11% and Cu d 10%) | 0.0025, 0.0358, 0.0003 | 0.0027 | 0.0384 | 0.0004 | weak |
| 4.099 | V1 (Cu d 68% and O p 28%) | C3 (Ta d 36%, O p 12% and Tl p 12%) | 0.0011, 0.0426, 0.0004 | 0.0012 | 0.0458 | 0.0004 | weak |
| 4.190 | V6 (Cu d 92%) | C1 (Tl p 42%, O p 19% and Ta d 16%) | 0.0187, 0.0009, 0.0096 | 0.0206 | 0.0010 | 0.0105 | weak |
| 4.223 | V3 (Cu d 49%, O p 21%, Tl s 14% and Cu s 11%) | C2 (Ta d 42%, O p 12%, Tl p 11% and Cu d 10%) | 0.0928, 0.0018, 0.0438 | 0.1028 | 0.0020 | 0.0486 | allowed |
| 4.228 | V2 (Cu d 69% and O p 27%) | C3 (Ta d 36%, O p 12% and Tl p 12%) | 0.0006, 0.0392, 0.0006 | 0.0007 | 0.0435 | 0.0007 | weak |
| 4.229 | V1 (Cu d 68% and O p 28%) | C4 (Ta d 54%, Tl p 12% and O p 11%) | 0.0045, 0.0321, 0.0002 | 0.0050 | 0.0357 | 0.0002 | weak |

At Γ:

| ΔE (eV) | From | To | r² along x, y, z (Å²) | f along x | f along y | f along z | Kind |
| --- | --- | --- | --- | --- | --- | --- | --- |
| 3.275 | V1 (Cu d 67% and O p 29%) | C1 (Tl p 32%, Cu d 19%, O p 16% and Ta d 13%) | 0.0000, 0.0148, 0.0000 | 0.0000 | 0.0127 | 0.0000 | weak |
| 3.434 | V2 (Cu d 70% and O p 25%) | C1 (Tl p 32%, Cu d 19%, O p 16% and Ta d 13%) | 0.0000, 0.0005, 0.0000 | 0.0000 | 0.0005 | 0.0000 | forbidden |
| 3.540 | V3 (Cu d 46%, O p 25%, Tl s 13% and Cu s 11%) | C1 (Tl p 32%, Cu d 19%, O p 16% and Ta d 13%) | 0.1223, 0.0000, 0.0075 | 0.1136 | 0.0000 | 0.0070 | allowed |
| 4.071 | V1 (Cu d 67% and O p 29%) | C2 (Ta d 43%, Tl p 17% and O p 10%) | 0.0000, 0.0027, 0.0000 | 0.0000 | 0.0029 | 0.0000 | weak |
| 4.080 | V4 (O p 55%, Tl s 20% and Cu d 16%) | C1 (Tl p 32%, Cu d 19%, O p 16% and Ta d 13%) | 0.3156, 0.0000, 0.0185 | 0.3380 | 0.0000 | 0.0198 | allowed |
| 4.124 | V1 (Cu d 67% and O p 29%) | C3 (Ta d 47%, O p 13% and Tl p 11%) | 0.0000, 0.0152, 0.0000 | 0.0000 | 0.0165 | 0.0000 | weak |
| 4.137 | V5 (Cu d 59% and O p 29%) | C1 (Tl p 32%, Cu d 19%, O p 16% and Ta d 13%) | 0.0098, 0.0000, 0.0199 | 0.0106 | 0.0000 | 0.0216 | weak |
| 4.211 | V6 (O p 64% and Cu d 32%) | C1 (Tl p 32%, Cu d 19%, O p 16% and Ta d 13%) | 0.0186, 0.0000, 0.0204 | 0.0205 | 0.0000 | 0.0226 | weak |
| 4.224 | V7 (Cu d 69% and O p 29%) | C1 (Tl p 32%, Cu d 19%, O p 16% and Ta d 13%) | 0.0002, 0.0000, 0.0275 | 0.0002 | 0.0000 | 0.0305 | weak |
| 4.230 | V2 (Cu d 70% and O p 25%) | C2 (Ta d 43%, Tl p 17% and O p 10%) | 0.0000, 0.0824, 0.0000 | 0.0000 | 0.0915 | 0.0000 | allowed |
| 4.266 | V8 (O p 94%) | C1 (Tl p 32%, Cu d 19%, O p 16% and Ta d 13%) | 0.0000, 0.0055, 0.0000 | 0.0000 | 0.0062 | 0.0000 | weak |
| 4.283 | V2 (Cu d 70% and O p 25%) | C3 (Ta d 47%, O p 13% and Tl p 11%) | 0.0000, 0.0003, 0.0000 | 0.0000 | 0.0004 | 0.0000 | forbidden |

At (0.333, 0.333, 0.333):

| ΔE (eV) | From | To | r² along x, y, z (Å²) | f along x | f along y | f along z | Kind |
| --- | --- | --- | --- | --- | --- | --- | --- |
| 3.267 | V1 (Cu d 68% and O p 28%) | C1 (Tl p 42%, Ta d 19% and O p 18%) | 0.0000, 0.0500, 0.0000 | 0.0000 | 0.0429 | 0.0000 | weak |
| 3.380 | V2 (Cu d 68% and O p 27%) | C1 (Tl p 42%, Ta d 19% and O p 18%) | 0.0000, 0.0139, 0.0000 | 0.0000 | 0.0123 | 0.0000 | weak |
| 3.539 | V3 (Cu d 49%, O p 20%, Tl s 14% and Cu s 12%) | C1 (Tl p 42%, Ta d 19% and O p 18%) | 0.9463, 0.0000, 0.0239 | 0.8790 | 0.0000 | 0.0222 | allowed |
| 3.896 | V4 (O p 69% and Tl s 20%) | C1 (Tl p 42%, Ta d 19% and O p 18%) | 0.1995, 0.0000, 0.0184 | 0.2040 | 0.0000 | 0.0188 | allowed |
| 3.967 | V1 (Cu d 68% and O p 28%) | C2 (Ta d 49%, O p 12% and Tl p 11%) | 0.0000, 0.0009, 0.0000 | 0.0000 | 0.0009 | 0.0000 | forbidden |
| 4.045 | V5 (Cu d 47% and O p 40%) | C1 (Tl p 42%, Ta d 19% and O p 18%) | 0.0244, 0.0000, 0.0134 | 0.0259 | 0.0000 | 0.0142 | weak |
| 4.080 | V2 (Cu d 68% and O p 27%) | C2 (Ta d 49%, O p 12% and Tl p 11%) | 0.0000, 0.0365, 0.0000 | 0.0000 | 0.0391 | 0.0000 | weak |
| 4.138 | V1 (Cu d 68% and O p 28%) | C3 (Ta d 37%, O p 12%, Tl p 12% and K s 10%) | 0.0000, 0.0010, 0.0000 | 0.0000 | 0.0011 | 0.0000 | weak |
| 4.186 | V1 (Cu d 68% and O p 28%) | C4 (Ta d 48% and O p 11%) | 0.0000, 0.0950, 0.0000 | 0.0000 | 0.1044 | 0.0000 | allowed |
| 4.193 | V6 (Cu d 97%) | C1 (Tl p 42%, Ta d 19% and O p 18%) | 0.0185, 0.0000, 0.0097 | 0.0204 | 0.0000 | 0.0106 | weak |
| 4.208 | V7 (O p 93%) | C1 (Tl p 42%, Ta d 19% and O p 18%) | 0.0000, 0.0060, 0.0000 | 0.0000 | 0.0066 | 0.0000 | weak |
| 4.239 | V3 (Cu d 49%, O p 20%, Tl s 14% and Cu s 12%) | C2 (Ta d 49%, O p 12% and Tl p 11%) | 0.0567, 0.0000, 0.0434 | 0.0631 | 0.0000 | 0.0483 | allowed |

The lowest transition, at (-0.25, 0.333, 0), goes from Cu d 68% and O p 28% to Tl p 42%, O p 19% and Ta d 16%. It is weak, with f = 0.020 along y. The lowest allowed one at the points listed lies 0.266 eV higher, at (-0.25, 0.333, 0).

#### The spectrum

These are rows of VASP's imaginary part, every 0.1 eV and then every 0.5, on the 4×3×3 mesh, from just under the gap, before any shift.

```
  frequency dependent IMAGINARY DIELECTRIC FUNCTION (independent particle, no local field effects) density-density
     E(ev)      X         Y         Z        XY        YZ        ZX
    3.000000    0.000000    0.000000    0.000000    0.000000    0.000000    0.000000
    3.100000    0.000000    0.000000    0.000000    0.000000    0.000000    0.000000
    3.200000    0.000000    0.000000    0.000000    0.000000    0.000000    0.000000
    3.300000    0.122300    0.508183    0.002270   -0.000000    0.000000   -0.005848
    3.400000    0.012233    0.154065    0.004226   -0.000000    0.000000    0.000161
    3.500000    0.001545    0.016621    0.000750   -0.000000    0.000000    0.000152
    3.600000    9.085572    0.008034    0.272260   -0.000000    0.000000   -1.484236
    3.700000    0.000000    0.000000    0.000000    0.000000    0.000000    0.000000
    3.800000    0.000000    0.000000    0.000000    0.000000    0.000000    0.000000
    3.900000    0.102127    0.039962    0.008276   -0.000000    0.000000    0.025025
    4.000000    3.619360    0.191342    0.252093   -0.000000    0.000000    0.805703
    4.100000    0.442901    1.074323    0.192741   -0.000000    0.000000    0.190892
    4.200000    2.072745    0.505236    0.634888   -0.000000    0.000000   -0.577025
    4.300000    0.573665    0.854568    0.292941   -0.000000    0.000000   -0.063904
    4.400000    1.457918    1.158090    0.688913   -0.000000    0.000000   -0.371266
    4.500000    2.225923    1.268723    0.768548   -0.000000    0.000000   -0.196248
    4.600000    1.306944    2.646686    1.013853   -0.000000    0.000000   -0.346401
    4.700000    1.664903    1.991795    2.253812   -0.000000    0.000000   -0.213314
    4.800000    2.116975    1.306958    2.511388   -0.000000    0.000000   -0.345377
    4.900000    1.586660    1.714629    2.650673   -0.000000    0.000000   -0.050679
    5.000000    1.888662    2.717044    1.776970   -0.000000    0.000000   -0.191720
    5.100000    1.108652    3.581025    1.104546   -0.000000    0.000000   -0.084037
    5.200000    1.999552    5.238864    1.795715   -0.000000    0.000000   -0.057316
    5.300000    2.035545    3.355479    1.601894   -0.000000    0.000000   -0.344729
    5.400000    1.678958    2.967282    1.809848   -0.000000    0.000000   -0.147931
    5.500000    2.560148    5.447852    2.174847   -0.000000    0.000000    0.010323
    5.600000    2.946476    5.517279    2.598906   -0.000000    0.000000   -0.364482
    5.700000    2.628301    4.742046    2.297681   -0.000000    0.000000   -0.089213
    5.800000    4.289912    4.408591    2.928796   -0.000000    0.000000   -0.180801
    5.900000    4.393658    4.901120    3.281010   -0.000000    0.000000   -0.205254
    6.000000    4.501954    4.646512    4.829285   -0.000000    0.000000   -0.046389
    6.100000    4.748024    4.205756    4.472488   -0.000000    0.000000   -0.079898
    6.200000    5.184475    4.575751    4.851254   -0.000000    0.000000    0.154567
    6.300000    5.045325    5.299744    4.744528   -0.000000    0.000000   -0.003596
    6.400000    4.588716    5.623033    5.000542   -0.000000    0.000000    0.389835
    6.500000    4.051263    5.914145    5.224128   -0.000000    0.000000    0.367904
    6.600000    4.977210    4.634887    5.298027   -0.000000    0.000000    0.261287
    6.700000    4.666412    4.031627    5.351478   -0.000000    0.000000    0.076780
    6.800000    5.256984    4.145170    4.931604   -0.000000    0.000000    1.001666
    6.900000    4.316306    3.424304    4.818875   -0.000000    0.000000    0.664899
    7.000000    4.953670    3.151111    3.930452   -0.000000    0.000000    0.693902
    7.100000    4.733203    3.872396    4.081878   -0.000000    0.000000    0.375513
    7.200000    4.306912    3.906258    3.639005   -0.000000    0.000000    0.269825
    7.300000    4.251774    3.022691    3.412363   -0.000000    0.000000    0.312802
    7.400000    4.455187    3.388579    3.195808   -0.000000    0.000000    0.532458
    7.500000    4.024151    2.928671    3.694849   -0.000000    0.000000    0.768310
    7.600000    3.662007    2.681184    3.185087   -0.000000    0.000000    0.428262
    7.700000    3.247575    2.568560    3.057335   -0.000000    0.000000    0.314645
    7.800000    3.323511    2.735226    2.845211   -0.000000    0.000000    0.326390
    7.900000    2.887671    2.839650    2.523322   -0.000000    0.000000    0.236056
    8.000000    2.913957    3.675267    3.158679   -0.000000    0.000000    0.338201
    8.100000    3.111709    3.429327    2.952988   -0.000000    0.000000    0.368266
    8.200000    2.993892    3.062024    3.230079   -0.000000    0.000000    0.056030
    8.300000    4.195689    2.879036    3.282456   -0.000000    0.000000    0.618424
    8.400000    2.879684    2.880088    3.606231   -0.000000    0.000000   -0.074282
    8.500000    2.783606    2.770427    3.626574   -0.000000    0.000000   -0.442821
    8.600000    2.457989    2.746120    3.485766   -0.000000    0.000000   -0.151648
    8.700000    2.778808    2.756675    3.999943   -0.000000    0.000000   -0.318901
    8.800000    2.655183    2.744053    3.811643   -0.000000    0.000000   -0.599335
    8.900000    2.458053    2.961535    3.630431   -0.000000    0.000000   -0.339768
    9.000000    2.532851    2.744131    3.574805   -0.000000    0.000000   -0.209017
    9.100000    2.691522    2.625645    3.762522   -0.000000    0.000000   -0.247990
    9.200000    2.699327    2.557996    3.567231   -0.000000    0.000000   -0.350251
    9.300000    2.620563    2.658572    4.200770   -0.000000    0.000000   -0.378494
    9.400000    2.927118    2.520329    4.614189   -0.000000    0.000000   -0.562869
    9.500000    2.906293    2.489409    3.772327   -0.000000    0.000000   -0.215511
    9.600000    3.021518    2.797318    3.999266   -0.000000    0.000000   -0.165513
    9.700000    3.150770    2.757769    4.080130   -0.000000    0.000000   -0.226161
    9.800000    2.821002    2.729996    3.535985   -0.000000    0.000000   -0.245380
    9.900000    3.089255    2.857621    3.446387   -0.000000    0.000000   -0.107153
   10.000000    3.194302    3.186624    3.547248   -0.000000    0.000000   -0.193943
   10.100000    3.160195    2.884685    3.415676   -0.000000    0.000000    0.070980
   10.200000    3.161695    2.785456    3.306160   -0.000000    0.000000    0.251450
   10.300000    3.385419    3.218570    3.294952   -0.000000    0.000000    0.062582
   10.400000    3.683373    2.896706    3.144077   -0.000000    0.000000    0.275157
   10.500000    3.363704    2.746763    3.117878   -0.000000    0.000000    0.154107
   10.600000    3.158223    2.607531    2.969294   -0.000000    0.000000    0.244749
   10.700000    3.290154    2.925590    2.448712   -0.000000    0.000000    0.310711
   10.800000    3.817205    2.797548    2.671456   -0.000000    0.000000    0.420212
   10.900000    3.517817    3.304957    2.450695   -0.000000    0.000000    0.292474
   11.000000    3.832762    3.065737    2.882925   -0.000000    0.000000    0.279901
   11.100000    4.039433    3.327328    2.537380   -0.000000    0.000000    0.321757
   11.200000    3.841569    3.546822    2.673537   -0.000000    0.000000    0.285177
   11.300000    3.746586    3.681163    2.485095   -0.000000    0.000000    0.295642
   11.400000    3.808736    3.385663    2.492822   -0.000000    0.000000    0.189922
   11.500000    3.492513    3.171934    2.729772   -0.000000    0.000000    0.131068
   11.600000    3.559087    2.969481    2.702519   -0.000000    0.000000   -0.069236
   11.700000    3.472825    3.030490    2.621572   -0.000000    0.000000   -0.054775
   11.800000    3.148918    3.062127    2.504603   -0.000000    0.000000   -0.106636
   11.900000    3.019328    2.954743    2.378870   -0.000000    0.000000   -0.017560
   12.000000    2.380153    2.679922    2.130740   -0.000000    0.000000   -0.048453
   12.100000    2.216396    2.647084    2.000837   -0.000000    0.000000   -0.153415
   12.200000    2.154846    2.096049    1.911763   -0.000000    0.000000   -0.119535
   12.300000    1.901235    2.067951    1.800340   -0.000000    0.000000   -0.159336
   12.400000    1.838797    1.821425    1.764803   -0.000000    0.000000   -0.134533
   12.500000    1.753442    2.091300    1.667285   -0.000000    0.000000   -0.123249
   12.600000    1.340306    1.776182    1.521561   -0.000000    0.000000   -0.180568
   12.700000    1.546469    1.848434    1.568767   -0.000000    0.000000   -0.059725
   12.800000    1.552949    1.565746    1.500314   -0.000000    0.000000   -0.101789
   12.900000    1.280628    1.418108    1.495587   -0.000000    0.000000   -0.154412
   13.000000    1.409340    1.556533    1.468776   -0.000000    0.000000   -0.082376
   13.100000    1.266752    1.293515    1.244103   -0.000000    0.000000   -0.128599
   13.200000    1.288477    1.387183    1.210144   -0.000000    0.000000   -0.102214
   13.500000    1.054994    1.243521    1.267237   -0.000000    0.000000   -0.060728
   14.000000    0.914897    0.956943    1.198164   -0.000000    0.000000   -0.046830
   14.500000    0.990544    1.165969    1.121504   -0.000000    0.000000    0.004766
   15.000000    0.959558    0.944043    0.894973   -0.000000    0.000000   -0.008711
   15.500000    0.834095    0.787028    0.747687   -0.000000    0.000000    0.006859
   16.000000    0.887306    0.753860    0.705332   -0.000000    0.000000    0.103657
   16.500000    0.747806    0.742158    0.827682   -0.000000    0.000000    0.091446
   17.000000    0.803555    0.803240    0.747615   -0.000000    0.000000    0.118270
   17.500000    1.052379    0.868006    0.834442   -0.000000    0.000000    0.081901
   18.000000    0.858082    0.760609    0.777973   -0.000000    0.000000    0.043149
   18.500000    0.831617    0.784630    0.850926   -0.000000    0.000000    0.012549
   19.000000    0.895810    0.776479    0.867738   -0.000000    0.000000    0.031406
   19.500000    0.907139    1.002097    0.789815   -0.000000    0.000000    0.072405
   20.000000    0.857520    0.979244    0.887123   -0.000000    0.000000   -0.026361
   20.500000    0.882006    0.917667    0.893697   -0.000000    0.000000   -0.052960
   21.000000    0.797634    0.761823    0.847291   -0.000000    0.000000   -0.040363
   21.500000    0.808510    0.822021    0.966917   -0.000000    0.000000   -0.018957
   22.000000    0.960214    1.176461    1.116143   -0.000000    0.000000   -0.039900
   22.500000    0.904556    1.125157    1.079293   -0.000000    0.000000    0.069675
```

Every transition under 30 eV was moved up by the 1.052 eV that brings the gap to HSE06's, with its dipole kept, and ε₁ was found again. That takes the mean static permittivity from 3.79 to 3.47, with principal values from 3.34 to 3.60.

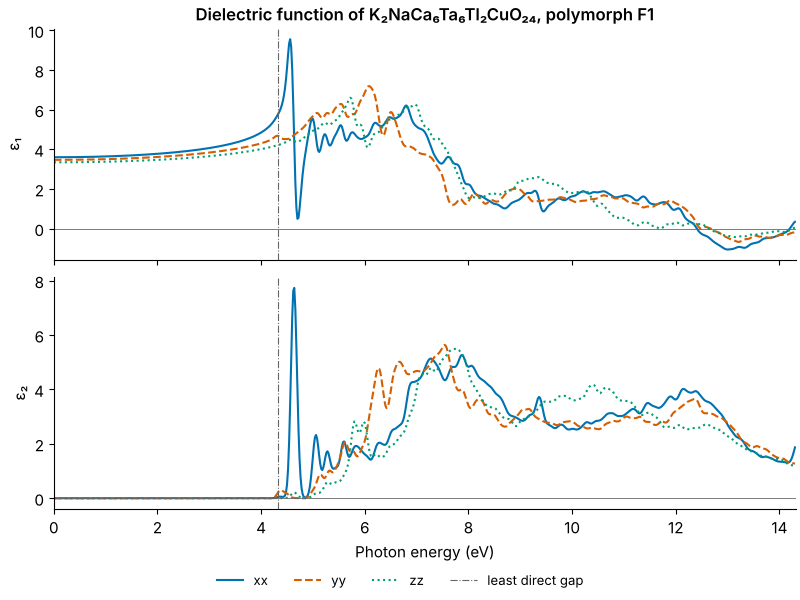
Ordering F1-1 (Cm). The real (top) and imaginary (bottom) diagonal parts of the dielectric tensor from independent transitions in r²SCAN+rVV10, moved up by 1.05 eV to HSE06's gap, smoothed by 0.05 eV.

The table gives the tensor that results, in the axes above, each value as a mean over 0.02 eV. The complex index is n + ik = √ε, the absorption coefficient is α = 4πk/λ, and the reflectance face on is |(√ε − 1)/(√ε + 1)|². In the table n, k and α are those of the mean of the tensor's diagonal, and R is the mean over its three principal polarisations.

| Energy (eV) | ε₁ xx | ε₁ yy | ε₁ zz | ε₁ xz | ε₂ xx | ε₂ yy | ε₂ zz | ε₂ xz | n | k | α (1/µm) | R (%) |
| --- | --- | --- | --- | --- | --- | --- | --- | --- | --- | --- | --- | --- |
| 0.0 | 3.60 | 3.47 | 3.34 | 0.00 | 0.00 | 0.00 | 0.00 | 0.00 | 1.863 | 0.000 | 0.00 | 9.1 |
| 0.5 | 3.61 | 3.48 | 3.35 | 0.00 | 0.00 | 0.00 | 0.00 | 0.00 | 1.865 | 0.000 | 0.00 | 9.1 |
| 1.0 | 3.64 | 3.50 | 3.37 | 0.00 | 0.00 | 0.00 | 0.00 | 0.00 | 1.872 | 0.000 | 0.00 | 9.2 |
| 1.5 | 3.69 | 3.55 | 3.41 | 0.00 | 0.00 | 0.00 | 0.00 | 0.00 | 1.884 | 0.000 | 0.00 | 9.4 |
| 2.0 | 3.77 | 3.61 | 3.47 | -0.01 | 0.00 | 0.00 | 0.00 | 0.00 | 1.902 | 0.000 | 0.00 | 9.7 |
| 2.5 | 3.89 | 3.71 | 3.54 | -0.01 | 0.00 | 0.00 | 0.00 | 0.00 | 1.927 | 0.000 | 0.00 | 10.0 |
| 3.0 | 4.06 | 3.83 | 3.65 | -0.02 | 0.00 | 0.00 | 0.00 | 0.00 | 1.962 | 0.000 | 0.00 | 10.5 |
| 3.4 | 4.27 | 3.98 | 3.76 | -0.03 | 0.00 | 0.00 | 0.00 | 0.00 | 2.000 | 0.000 | 0.00 | 11.1 |
| 3.5 | 4.33 | 4.02 | 3.80 | -0.03 | 0.00 | 0.00 | 0.00 | 0.00 | 2.012 | 0.000 | 0.00 | 11.3 |
| 3.6 | 4.40 | 4.06 | 3.83 | -0.04 | 0.00 | 0.00 | 0.00 | 0.00 | 2.025 | 0.000 | 0.00 | 11.5 |
| 3.7 | 4.49 | 4.11 | 3.87 | -0.04 | 0.00 | 0.00 | 0.00 | 0.00 | 2.039 | 0.000 | 0.00 | 11.7 |
| 3.8 | 4.59 | 4.17 | 3.91 | -0.05 | 0.00 | 0.00 | 0.00 | 0.00 | 2.055 | 0.000 | 0.00 | 11.9 |
| 3.9 | 4.70 | 4.23 | 3.96 | -0.06 | 0.00 | 0.00 | 0.00 | 0.00 | 2.073 | 0.000 | 0.00 | 12.2 |
| 4.0 | 4.84 | 4.30 | 4.01 | -0.07 | 0.00 | 0.00 | 0.00 | 0.00 | 2.094 | 0.000 | 0.00 | 12.5 |
| 4.1 | 5.02 | 4.38 | 4.06 | -0.09 | 0.00 | 0.00 | 0.00 | 0.00 | 2.118 | 0.000 | 0.00 | 12.8 |
| 4.2 | 5.26 | 4.49 | 4.12 | -0.11 | 0.00 | 0.00 | 0.00 | 0.00 | 2.150 | 0.000 | 0.00 | 13.3 |
| 4.3 | 5.64 | 4.75 | 4.19 | -0.15 | 0.00 | 0.00 | 0.00 | 0.00 | 2.205 | 0.000 | 0.00 | 14.1 |
| 4.4 | 6.10 | 4.36 | 4.27 | -0.22 | 0.04 | 0.30 | 0.00 | 0.00 | 2.216 | 0.026 | 1.15 | 14.2 |
| 4.5 | 7.50 | 4.47 | 4.38 | -0.41 | 0.05 | 0.30 | 0.01 | 0.01 | 2.334 | 0.025 | 1.15 | 15.6 |
| 4.6 | 15.05 | 4.66 | 4.65 | -1.56 | 9.23 | 0.01 | 0.22 | -1.40 | 2.901 | 0.544 | 25.35 | 22.0 |
| 4.7 | -1.45 | 4.84 | 4.30 | 1.09 | 1.95 | 0.00 | 0.09 | -0.38 | 1.615 | 0.210 | 10.03 | 23.8 |
| 4.8 | 3.04 | 5.05 | 4.54 | 0.43 | 0.00 | 0.00 | 0.00 | 0.00 | 2.052 | 0.000 | 0.00 | 11.7 |
| 4.9 | 4.46 | 5.34 | 4.72 | 0.35 | 0.00 | 0.01 | 0.00 | 0.00 | 2.200 | 0.001 | 0.03 | 14.0 |
| 5.0 | 6.63 | 5.67 | 5.01 | 0.63 | 1.12 | 0.46 | 0.09 | 0.27 | 2.405 | 0.116 | 5.85 | 17.0 |
| 5.1 | 2.87 | 6.24 | 4.99 | -0.41 | 1.92 | 0.85 | 0.12 | 0.39 | 2.179 | 0.221 | 11.45 | 14.9 |
| 5.2 | 4.84 | 5.33 | 5.28 | -0.65 | 0.62 | 0.57 | 0.27 | 0.19 | 2.271 | 0.107 | 5.64 | 15.2 |
| 5.3 | 3.44 | 5.97 | 4.95 | 0.23 | 2.17 | 1.51 | 0.75 | -0.63 | 2.213 | 0.334 | 17.95 | 15.7 |
| 5.4 | 4.83 | 6.11 | 5.48 | -0.12 | 1.11 | 0.69 | 0.61 | -0.09 | 2.346 | 0.171 | 9.34 | 16.4 |
| 5.5 | 4.90 | 6.09 | 5.52 | 0.06 | 0.67 | 1.27 | 0.40 | 0.00 | 2.351 | 0.166 | 9.23 | 16.4 |
| 5.6 | 4.15 | 6.23 | 5.94 | -0.02 | 3.14 | 2.56 | 0.83 | -0.39 | 2.377 | 0.458 | 25.99 | 18.8 |
| 5.7 | 4.72 | 5.61 | 6.48 | 0.26 | 1.25 | 1.12 | 1.17 | -0.33 | 2.380 | 0.248 | 14.34 | 17.1 |
| 5.8 | 4.70 | 5.24 | 5.56 | 0.18 | 2.17 | 1.97 | 4.06 | -0.23 | 2.347 | 0.582 | 34.21 | 18.7 |
| 5.9 | 4.52 | 6.59 | 5.45 | 0.22 | 1.85 | 1.69 | 1.86 | 0.19 | 2.380 | 0.378 | 22.63 | 17.7 |
| 6.0 | 4.67 | 6.69 | 4.27 | 0.05 | 1.53 | 1.84 | 3.64 | -0.28 | 2.336 | 0.500 | 30.38 | 18.4 |
| 6.1 | 4.70 | 7.29 | 4.22 | 0.19 | 1.30 | 3.18 | 1.43 | 0.07 | 2.361 | 0.417 | 25.79 | 17.2 |
| 6.2 | 5.58 | 7.20 | 4.86 | 0.13 | 1.89 | 4.11 | 1.79 | 0.02 | 2.480 | 0.523 | 32.85 | 19.7 |
| 6.3 | 5.16 | 5.23 | 5.05 | 0.01 | 2.03 | 5.08 | 1.35 | -0.13 | 2.347 | 0.601 | 38.39 | 19.2 |
| 6.4 | 5.21 | 4.74 | 5.36 | 0.07 | 1.93 | 3.04 | 1.52 | -0.11 | 2.307 | 0.469 | 30.44 | 17.5 |
| 6.5 | 5.63 | 6.11 | 5.31 | 0.26 | 2.68 | 3.73 | 2.03 | -0.47 | 2.452 | 0.574 | 37.81 | 20.0 |
| 6.6 | 5.56 | 5.46 | 5.75 | 0.10 | 2.34 | 4.38 | 1.79 | -0.08 | 2.435 | 0.583 | 38.98 | 20.0 |
| 6.7 | 5.68 | 4.48 | 5.82 | 0.27 | 2.58 | 4.88 | 2.25 | -0.22 | 2.404 | 0.673 | 45.72 | 20.8 |
| 6.8 | 6.74 | 4.04 | 6.47 | 0.10 | 3.15 | 4.35 | 2.42 | -0.22 | 2.488 | 0.665 | 45.81 | 21.7 |
| 6.9 | 5.31 | 4.00 | 6.15 | 0.29 | 4.37 | 4.66 | 3.34 | -0.36 | 2.424 | 0.850 | 59.46 | 22.5 |
| 7.0 | 5.04 | 3.78 | 6.61 | 0.56 | 4.48 | 4.97 | 4.03 | -0.08 | 2.447 | 0.918 | 65.15 | 23.6 |
| 7.1 | 4.98 | 3.70 | 5.27 | 0.60 | 4.18 | 4.55 | 4.35 | 0.05 | 2.348 | 0.929 | 66.83 | 22.4 |
| 7.2 | 4.77 | 3.77 | 5.08 | 0.55 | 4.66 | 4.92 | 3.97 | -0.07 | 2.340 | 0.965 | 70.45 | 22.8 |
| 7.3 | 3.89 | 3.63 | 4.35 | 0.53 | 5.02 | 5.09 | 4.88 | 0.33 | 2.272 | 1.099 | 81.33 | 23.8 |
| 7.4 | 3.56 | 2.93 | 4.78 | 0.75 | 4.69 | 5.28 | 4.35 | 0.25 | 2.218 | 1.077 | 80.74 | 23.3 |
| 7.5 | 3.22 | 2.82 | 4.26 | 0.46 | 4.40 | 5.28 | 5.09 | 0.45 | 2.172 | 1.133 | 86.12 | 23.5 |
| 7.6 | 3.74 | 1.31 | 3.92 | 0.27 | 4.49 | 5.48 | 5.48 | 0.42 | 2.115 | 1.218 | 93.79 | 25.1 |
| 7.7 | 3.18 | 1.22 | 3.17 | 0.25 | 4.90 | 4.56 | 5.53 | 0.25 | 2.015 | 1.240 | 96.81 | 24.6 |
| 7.8 | 3.46 | 1.39 | 2.72 | 0.91 | 4.91 | 3.69 | 5.65 | 0.45 | 1.988 | 1.195 | 94.50 | 23.5 |
| 7.9 | 2.34 | 1.25 | 2.17 | 0.18 | 5.41 | 4.13 | 5.29 | 0.93 | 1.900 | 1.301 | 104.19 | 24.7 |
| 8.0 | 2.50 | 1.31 | 1.41 | -0.11 | 4.71 | 3.34 | 4.62 | 0.88 | 1.776 | 1.189 | 96.38 | 21.9 |
| 8.1 | 1.74 | 1.93 | 1.58 | -0.43 | 4.88 | 3.39 | 4.32 | 0.62 | 1.775 | 1.183 | 97.09 | 21.9 |
| 8.2 | 1.71 | 1.49 | 1.58 | -0.26 | 4.30 | 3.40 | 3.69 | 0.13 | 1.690 | 1.124 | 93.39 | 20.4 |
| 8.3 | 1.56 | 1.17 | 1.61 | -0.02 | 4.40 | 3.49 | 3.33 | 0.33 | 1.652 | 1.132 | 95.22 | 20.4 |
| 8.4 | 1.45 | 1.42 | 1.76 | -0.05 | 4.11 | 2.98 | 3.45 | 0.29 | 1.640 | 1.070 | 91.14 | 19.1 |
| 8.5 | 1.13 | 1.32 | 1.77 | -0.05 | 3.82 | 3.18 | 3.39 | 0.45 | 1.604 | 1.079 | 92.99 | 19.2 |
| 8.6 | 1.15 | 1.30 | 1.70 | -0.30 | 3.82 | 2.83 | 2.94 | 0.41 | 1.561 | 1.024 | 89.28 | 18.0 |
| 8.7 | 0.89 | 1.56 | 1.83 | -0.33 | 3.45 | 2.62 | 2.87 | 0.24 | 1.539 | 0.969 | 85.42 | 16.9 |
| 8.8 | 1.25 | 1.89 | 1.91 | -0.23 | 2.90 | 2.97 | 2.91 | 0.31 | 1.591 | 0.920 | 82.08 | 16.0 |
| 8.9 | 1.41 | 2.06 | 2.08 | -0.29 | 2.99 | 3.04 | 2.55 | 0.22 | 1.621 | 0.882 | 79.57 | 15.5 |
| 9.0 | 1.45 | 2.08 | 2.48 | -0.21 | 2.81 | 3.17 | 2.91 | 0.31 | 1.670 | 0.888 | 80.98 | 15.8 |
| 9.1 | 1.77 | 1.64 | 2.42 | -0.34 | 2.83 | 3.08 | 2.86 | 0.35 | 1.652 | 0.884 | 81.57 | 15.7 |
| 9.2 | 1.66 | 1.33 | 2.57 | -0.50 | 3.11 | 3.23 | 3.10 | 0.29 | 1.659 | 0.949 | 88.47 | 17.3 |
| 9.3 | 2.21 | 1.47 | 2.64 | -0.21 | 3.14 | 2.97 | 3.11 | 0.06 | 1.708 | 0.899 | 84.77 | 16.4 |
| 9.4 | 0.62 | 1.35 | 2.56 | -0.94 | 3.70 | 2.78 | 3.41 | 0.33 | 1.602 | 1.028 | 97.94 | 19.5 |
| 9.5 | 1.05 | 1.45 | 2.23 | -0.75 | 2.62 | 2.73 | 3.50 | -0.24 | 1.569 | 0.940 | 90.52 | 16.8 |
| 9.6 | 1.20 | 1.50 | 2.21 | -0.36 | 2.64 | 2.73 | 3.49 | -0.20 | 1.584 | 0.932 | 90.73 | 16.2 |
| 9.7 | 1.56 | 1.47 | 2.32 | -0.50 | 2.53 | 2.64 | 3.64 | -0.22 | 1.616 | 0.909 | 89.36 | 15.8 |
| 9.8 | 1.46 | 1.57 | 1.98 | -0.42 | 2.79 | 2.86 | 3.70 | -0.46 | 1.613 | 0.965 | 95.89 | 16.8 |
| 9.9 | 1.42 | 1.44 | 1.76 | -0.05 | 2.51 | 2.82 | 3.87 | -0.54 | 1.577 | 0.972 | 97.55 | 16.6 |
| 10.0 | 1.64 | 1.37 | 1.73 | 0.00 | 2.66 | 2.83 | 3.58 | -0.29 | 1.579 | 0.957 | 96.98 | 16.5 |
| 10.1 | 1.75 | 1.28 | 1.88 | -0.10 | 2.43 | 2.63 | 3.61 | -0.24 | 1.575 | 0.918 | 94.01 | 15.6 |
| 10.2 | 1.91 | 1.47 | 1.82 | -0.16 | 2.62 | 2.68 | 3.58 | -0.24 | 1.607 | 0.920 | 95.15 | 15.8 |
| 10.3 | 1.68 | 1.50 | 1.88 | -0.01 | 2.95 | 2.50 | 4.16 | -0.36 | 1.628 | 0.983 | 102.58 | 17.0 |
| 10.4 | 1.97 | 1.45 | 1.56 | 0.03 | 2.70 | 2.58 | 4.10 | -0.40 | 1.613 | 0.969 | 102.19 | 16.8 |
| 10.5 | 1.80 | 1.51 | 1.01 | 0.21 | 2.83 | 2.56 | 3.62 | -0.41 | 1.544 | 0.972 | 103.42 | 16.8 |
| 10.6 | 1.89 | 1.76 | 1.29 | 0.31 | 2.90 | 2.60 | 4.16 | -0.19 | 1.622 | 0.993 | 106.69 | 17.5 |
| 10.7 | 1.66 | 1.57 | 0.76 | 0.10 | 3.20 | 2.79 | 4.05 | -0.13 | 1.571 | 1.066 | 115.58 | 18.9 |
| 10.8 | 1.61 | 1.51 | 0.52 | 0.18 | 3.21 | 2.99 | 3.93 | -0.11 | 1.550 | 1.089 | 119.23 | 19.6 |
| 10.9 | 1.69 | 1.58 | 0.56 | 0.28 | 3.08 | 2.79 | 3.68 | -0.21 | 1.534 | 1.038 | 114.69 | 18.5 |
| 11.0 | 1.74 | 1.56 | 0.57 | 0.35 | 2.96 | 2.95 | 3.62 | -0.21 | 1.535 | 1.034 | 115.32 | 18.5 |
| 11.1 | 1.67 | 1.25 | 0.50 | 0.43 | 3.24 | 2.93 | 3.61 | -0.10 | 1.515 | 1.076 | 121.00 | 19.4 |
| 11.2 | 1.45 | 1.17 | 0.19 | 0.39 | 3.37 | 3.05 | 3.45 | 0.13 | 1.477 | 1.114 | 126.49 | 20.5 |
| 11.3 | 1.50 | 1.22 | 0.16 | 0.17 | 2.94 | 3.12 | 2.95 | 0.23 | 1.434 | 1.047 | 119.94 | 18.9 |
| 11.4 | 1.80 | 1.06 | 0.44 | 0.31 | 3.32 | 2.68 | 3.02 | 0.03 | 1.467 | 1.024 | 118.37 | 18.4 |
| 11.5 | 1.19 | 1.05 | 0.20 | 0.19 | 3.55 | 2.87 | 3.24 | 0.28 | 1.438 | 1.121 | 130.62 | 20.4 |
| 11.6 | 1.18 | 1.13 | 0.13 | 0.19 | 3.45 | 2.62 | 2.95 | 0.26 | 1.401 | 1.072 | 126.06 | 19.4 |
| 11.7 | 1.33 | 1.40 | -0.11 | 0.16 | 3.32 | 2.79 | 2.79 | 0.29 | 1.408 | 1.054 | 124.95 | 19.5 |
| 11.8 | 1.33 | 1.21 | 0.20 | 0.04 | 3.44 | 2.64 | 2.56 | 0.41 | 1.402 | 1.026 | 122.72 | 18.3 |
| 11.9 | 1.11 | 1.48 | 0.18 | -0.03 | 3.88 | 3.01 | 2.73 | 0.37 | 1.460 | 1.098 | 132.43 | 20.0 |
| 12.0 | 0.96 | 1.23 | 0.40 | -0.08 | 3.49 | 3.20 | 2.57 | 0.21 | 1.426 | 1.081 | 131.53 | 19.4 |
| 12.1 | 1.11 | 1.04 | 0.22 | -0.05 | 4.03 | 3.48 | 2.71 | 0.34 | 1.464 | 1.164 | 142.74 | 21.4 |
| 12.2 | 0.43 | 0.96 | 0.23 | -0.22 | 3.86 | 3.58 | 2.42 | 0.34 | 1.391 | 1.181 | 146.04 | 21.8 |
| 12.3 | 0.24 | 0.59 | 0.23 | -0.15 | 3.82 | 3.54 | 2.58 | 0.22 | 1.357 | 1.220 | 152.05 | 22.9 |
| 12.4 | -0.10 | 0.20 | 0.22 | -0.27 | 4.07 | 3.75 | 2.70 | 0.27 | 1.345 | 1.305 | 163.97 | 25.0 |
| 12.5 | -0.25 | -0.09 | 0.29 | -0.32 | 3.70 | 3.05 | 2.58 | 0.11 | 1.245 | 1.250 | 158.35 | 24.4 |
| 12.6 | -0.28 | 0.12 | 0.04 | -0.39 | 3.54 | 3.19 | 2.74 | 0.05 | 1.248 | 1.265 | 161.51 | 24.9 |
| 12.7 | -0.63 | 0.05 | -0.14 | -0.31 | 3.38 | 3.10 | 2.57 | -0.10 | 1.180 | 1.278 | 164.44 | 26.1 |
| 12.8 | -0.78 | -0.17 | -0.12 | -0.26 | 3.14 | 2.93 | 2.48 | -0.06 | 1.122 | 1.271 | 164.84 | 26.6 |
| 12.9 | -0.97 | -0.41 | -0.33 | -0.22 | 3.02 | 2.94 | 2.43 | -0.06 | 1.069 | 1.310 | 171.22 | 28.6 |
| 13.0 | -1.08 | -0.42 | -0.36 | -0.18 | 2.63 | 2.71 | 2.29 | -0.18 | 1.000 | 1.272 | 167.64 | 28.9 |
| 13.1 | -1.09 | -0.62 | -0.42 | -0.21 | 2.48 | 2.46 | 2.19 | -0.08 | 0.941 | 1.264 | 167.77 | 29.8 |
| 13.2 | -0.86 | -0.73 | -0.40 | -0.11 | 2.28 | 2.32 | 2.00 | -0.17 | 0.903 | 1.217 | 162.77 | 29.2 |
| 13.3 | -1.00 | -0.53 | -0.35 | -0.12 | 2.18 | 2.07 | 1.94 | -0.20 | 0.875 | 1.180 | 159.04 | 28.7 |
| 13.4 | -0.87 | -0.58 | -0.33 | -0.05 | 1.69 | 2.01 | 1.66 | -0.16 | 0.801 | 1.112 | 151.07 | 28.7 |
| 13.5 | -0.79 | -0.31 | -0.37 | -0.06 | 1.73 | 1.79 | 1.70 | -0.17 | 0.812 | 1.071 | 146.57 | 26.8 |
| 13.6 | -0.73 | -0.46 | -0.31 | -0.01 | 1.56 | 1.89 | 1.63 | -0.18 | 0.796 | 1.065 | 146.77 | 27.2 |
| 13.7 | -0.41 | -0.37 | -0.16 | 0.03 | 1.56 | 1.81 | 1.54 | -0.11 | 0.822 | 0.994 | 138.05 | 23.6 |
| 13.8 | -0.45 | -0.53 | -0.21 | -0.02 | 1.44 | 1.69 | 1.44 | -0.09 | 0.767 | 0.993 | 138.86 | 25.3 |
| 13.9 | -0.43 | -0.43 | -0.09 | -0.01 | 1.40 | 1.60 | 1.41 | -0.11 | 0.771 | 0.953 | 134.32 | 23.8 |
| 14.0 | -0.30 | -0.35 | -0.14 | 0.07 | 1.34 | 1.48 | 1.42 | -0.13 | 0.766 | 0.923 | 130.97 | 22.8 |
| 14.1 | -0.22 | -0.37 | -0.21 | 0.05 | 1.31 | 1.46 | 1.35 | -0.10 | 0.754 | 0.912 | 130.32 | 22.8 |
| 14.2 | -0.02 | -0.24 | -0.08 | 0.09 | 1.30 | 1.28 | 1.19 | -0.10 | 0.758 | 0.830 | 119.51 | 19.8 |
| 14.3 | 0.40 | -0.17 | 0.08 | 0.18 | 2.20 | 1.25 | 1.24 | 0.02 | 0.915 | 0.856 | 124.02 | 18.0 |
| 14.5 | -0.48 | -0.01 | 0.10 | 0.01 | 1.00 | 1.48 | 1.54 | -0.05 | 0.779 | 0.859 | 126.30 | 21.9 |
| 15.0 | 0.01 | 0.08 | 0.35 | 0.05 | 0.99 | 0.98 | 1.10 | 0.00 | 0.768 | 0.666 | 101.21 | 14.3 |
| 15.5 | 0.15 | 0.37 | 0.22 | 0.07 | 1.00 | 1.01 | 1.09 | 0.03 | 0.809 | 0.639 | 100.43 | 12.3 |
| 16.0 | 0.31 | 0.31 | 0.22 | 0.05 | 0.93 | 0.94 | 0.89 | 0.00 | 0.789 | 0.584 | 94.67 | 10.9 |
| 16.5 | 0.39 | 0.39 | 0.43 | 0.08 | 0.85 | 0.84 | 0.80 | 0.01 | 0.815 | 0.509 | 85.08 | 8.3 |
| 17.0 | 0.52 | 0.40 | 0.49 | 0.07 | 0.84 | 0.76 | 0.67 | 0.09 | 0.824 | 0.460 | 79.23 | 7.0 |
| 17.5 | 0.55 | 0.59 | 0.63 | 0.05 | 0.77 | 0.72 | 0.87 | 0.11 | 0.888 | 0.444 | 78.67 | 5.6 |
| 18.0 | 0.60 | 0.72 | 0.65 | -0.05 | 0.82 | 0.79 | 0.77 | 0.13 | 0.918 | 0.431 | 78.61 | 5.0 |
| 18.5 | 0.70 | 0.77 | 0.72 | -0.07 | 0.95 | 0.79 | 0.82 | 0.06 | 0.964 | 0.444 | 83.20 | 4.9 |
| 19.0 | 0.62 | 0.67 | 0.71 | -0.06 | 0.81 | 0.81 | 0.81 | 0.04 | 0.927 | 0.438 | 84.34 | 5.1 |
| 19.5 | 0.55 | 0.78 | 0.74 | -0.09 | 0.86 | 0.81 | 0.87 | 0.04 | 0.944 | 0.447 | 88.42 | 5.3 |
| 20.0 | 0.65 | 0.78 | 0.78 | -0.05 | 0.86 | 0.78 | 0.82 | 0.03 | 0.960 | 0.429 | 86.87 | 4.7 |
| 20.5 | 0.73 | 0.76 | 0.78 | -0.06 | 0.91 | 1.11 | 0.83 | 0.05 | 0.993 | 0.478 | 99.33 | 5.5 |
| 21.0 | 0.66 | 0.61 | 0.78 | -0.08 | 0.82 | 1.03 | 0.89 | -0.03 | 0.954 | 0.478 | 101.74 | 5.8 |
| 21.5 | 0.68 | 0.65 | 0.75 | -0.04 | 0.84 | 1.00 | 0.83 | -0.03 | 0.954 | 0.468 | 101.93 | 5.5 |
| 22.0 | 0.63 | 0.66 | 0.80 | -0.02 | 0.81 | 0.77 | 0.85 | -0.03 | 0.941 | 0.430 | 95.89 | 4.8 |
| 22.5 | 0.71 | 0.90 | 0.81 | -0.04 | 0.81 | 0.85 | 0.97 | -0.03 | 1.000 | 0.438 | 99.86 | 4.6 |
| 23.0 | 0.62 | 0.89 | 0.82 | 0.00 | 1.03 | 1.11 | 1.11 | -0.01 | 1.027 | 0.528 | 123.09 | 6.5 |
| 23.5 | 0.41 | 0.48 | 0.54 | 0.01 | 0.95 | 1.09 | 0.99 | 0.02 | 0.893 | 0.564 | 134.41 | 8.5 |

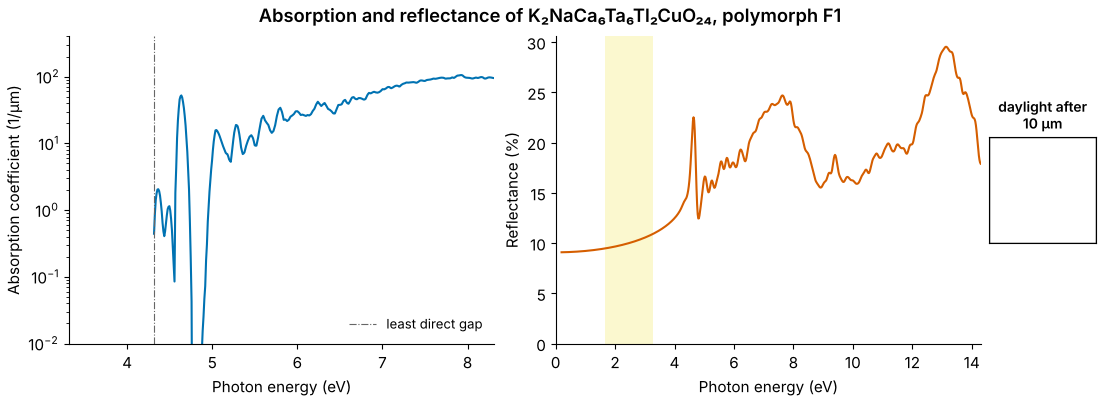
Ordering F1-1 (Cm). The absorption coefficient of the mean permittivity (left), and the reflectance face on as a mean over polarisations, smoothed by 0.05 eV (middle), moved up by 1.05 eV to HSE06's gap. Yellow marks the visible range. The square is the colour of daylight after 10 µm of the crystal, with no loss to reflection.

Daylight that has passed 10 µm of the crystal has the CIELAB coordinates L* 100, a* 0, b* 0, which is colourless. With no shift it has L* 100, a* 0, b* 0, which is colourless. Daylight and the eye are the CIE's standards, D65 and the observer of 1931. Excitons, which are left out, absorb below the gap, and so could colour it.

These are the most prominent peaks of the mean ε₂ between bands below 14 eV, after smoothing by 0.1 eV. The shares are those of the transitions within 0.25 eV of each, by the shells on which they start and end.

| Energy (eV) | ε₂ | Largest shares |
| --- | --- | --- |
| 4.64 | 1.50 | Cu d → Tl p 22%, Cu d → O p 9% and O p → Tl p 9% |
| 7.54 | 5.02 | O p → Ta d 50% and O p → O p 16% |
| 12.30 | 3.35 | O p → Ca d 39%, O p → Ta d 16% and O p → O p 11% |

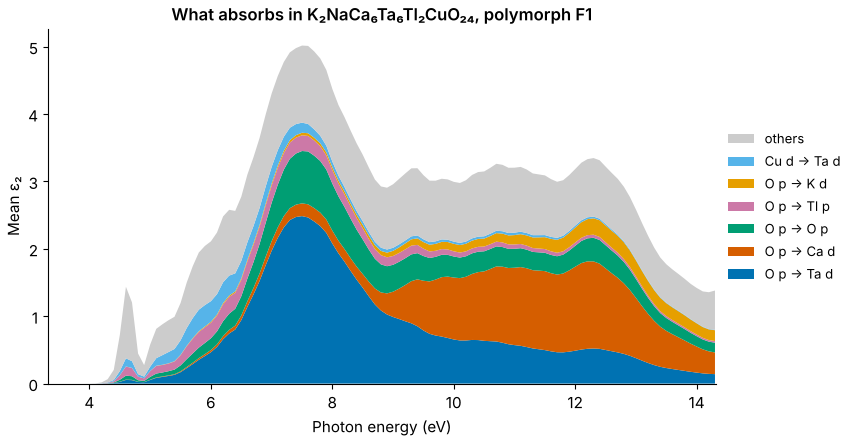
Ordering F1-1 (Cm). The mean ε₂, moved up by 1.05 eV to HSE06's gap, smoothed by 0.1 eV and split by the shells on which its transitions start and end. The shares are those at the coarser mesh's points, by the states' weights in the atoms' spheres.

#### Energy loss and films

A fast electron loses energy in proportion to −Im(1/ε), which peaks at a plasmon, where ε₁ passes through zero. A peak at which ε₁ stays far from zero comes from transitions between bands, and the main plasmon can lie above the range shown. Local fields, which are left out, move such peaks, and transitions above 30 eV count here only by their static part.

A free-standing film of thickness d passes the share |(1 − r²) e^(iδ) / (1 − r² e^(2iδ))|² of the light, with r = (√ε − 1)/(√ε + 1) and δ = 2π √ε d/λ. The table gives it in %, for the mean permittivity.

| Wavelength (nm) | 50 nm | 200 nm | 1000 nm |
| --- | --- | --- | --- |
| 193 | 16.8 | 0.2 | 0.0 |
| 248 | 67.8 | 23.7 | 0.2 |
| 355 | 64.6 | 76.0 | 70.1 |
| 405 | 65.3 | 98.3 | 75.5 |
| 486 | 69.1 | 68.5 | 98.4 |
| 589 | 74.3 | 76.6 | 67.8 |
| 656 | 77.4 | 90.5 | 84.4 |
| 1064 | 88.9 | 77.6 | 69.1 |
| 1550 | 94.3 | 69.3 | 70.9 |
| 2500 | 97.7 | 77.7 | 69.4 |

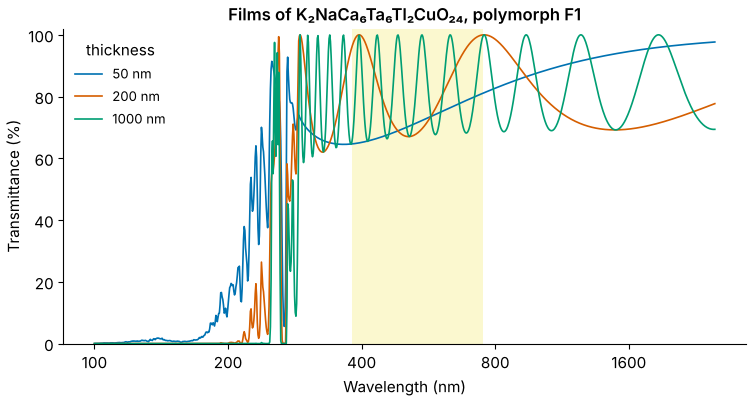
Ordering F1-1 (Cm). The transmittance of free-standing films of fine grains, with their interference fringes, moved up by 1.05 eV to HSE06's gap. Yellow marks the visible range.

#### Refractive index

Under the gap the principal indices are the roots of the tensor's eigenvalues, and the birefringence is the greatest less the least. The lattice's part, which lowers the index in the infrared, is left out.

| Wavelength (nm) | Least | Middle | Greatest | Mean | Birefringence |
| --- | --- | --- | --- | --- | --- |
| 355 | 1.948 | 2.004 | 2.080 | 2.011 | 0.132 |
| 405 | 1.915 | 1.963 | 2.022 | 1.967 | 0.107 |
| 486 | 1.885 | 1.928 | 1.976 | 1.930 | 0.091 |
| 589 | 1.866 | 1.905 | 1.948 | 1.906 | 0.082 |
| 656 | 1.858 | 1.896 | 1.937 | 1.897 | 0.079 |
| 1064 | 1.839 | 1.875 | 1.911 | 1.875 | 0.072 |
| 1550 | 1.834 | 1.868 | 1.904 | 1.868 | 0.070 |
| 2500 | 1.830 | 1.864 | 1.900 | 1.865 | 0.069 |
| 5000 | 1.829 | 1.863 | 1.898 | 1.863 | 0.069 |

The Abbe number is (n₅₈₉ − 1)/(n₄₈₆ − n₆₅₆) = 0.9062/0.03263 = 28. Infrared phonons and excitons, which are missing, would both lower it.

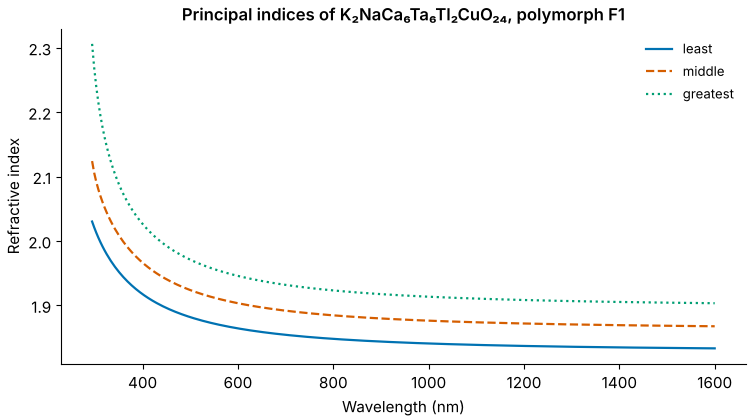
Ordering F1-1 (Cm). The three principal refractive indices where the crystal doesn't absorb by direct transitions, moved up by 1.05 eV to HSE06's gap. The lattice's part is left out.

Up to 3.24 eV the mean permittivity fits Sellmeier's form n² = 2.0756 + 1.3946 λ²/(λ² − 0.03653), with λ in µm, and misses by 2.9e-04 as a root mean square. From it come the group index, n − λ dn/dλ, and the dispersion of the group velocity, λ³/(2πc²) d²n/dλ². The lattice's part, which turns the dispersion negative in the infrared, is left out.

| Wavelength (nm) | Index | Group index | Dispersion (fs²/mm) |
| --- | --- | --- | --- |
| 405 | 1.967 | 2.228 | 752 |
| 486 | 1.930 | 2.086 | 491 |
| 589 | 1.906 | 2.003 | 343 |
| 656 | 1.897 | 1.972 | 288 |
| 1064 | 1.875 | 1.901 | 151 |
| 1550 | 1.869 | 1.880 | 98 |
| 2500 | 1.865 | 1.869 | 59 |

#### Excitons

The gap is indirect, so this is the exciton between the two band edges, and not the one that light makes directly. The band structure's run gave the edges' curvatures along x, y and z, as inverse masses in units of the free electron's: 0.073, 0.147, 0.000 for holes and 0.688, 0.031, 0.215 for electrons. Their means are 0.073 and 0.311, so the reduced mass is μ = 1/(0.073 + 0.311) = 2.600. With the electronic permittivity ε = 3.47, the hydrogen model binds an exciton by 13.606 eV × μ/ε² = 2938 meV, at a radius of 0.529 Å × ε/μ = 0.7 Å. That radius is under 8 Å, the least at which the model is trusted here, so the number only says that the exciton is tightly bound.

#### Error bars

Each value was found again from the coarser mesh's spectrum, and with the gap raised by its own error bar. Its error bar is the root of the sum of the two changes' squares. That covers the sampling of the Brillouin zone alone. The last column has each value with r²SCAN+rVV10's own gap, and so shows how much it hangs on the functional. Neither covers excitons, local fields or the lattice's motion.

|  | Finer mesh | Coarser mesh | Gap raised by its error bar | ± | With no shift |
| --- | --- | --- | --- | --- | --- |
| Mean electronic permittivity after the shift | 3.470 | 3.491 | 3.463 | 0.022 | 3.794 |
| Least principal permittivity | 3.343 | 3.364 | 3.337 | 0.022 | 3.634 |
| Greatest principal permittivity | 3.599 | 3.624 | 3.591 | 0.026 | 3.958 |
| Mean index at 589 nm | 1.9062 | 1.9119 | 1.9037 | 0.0063 | 2.0202 |
| Birefringence at 589 nm without local fields | 0.0821 | 0.0830 | 0.0815 | 0.0011 | 0.1160 |
| Abbe number | 27.8 | 27.9 | 28.1 | 0.3 | 16.7 |
| Energy at which absorption first reaches 1 per µm (eV) | 4.328 | 4.323 | 4.355 | 0.027 | 3.280 |
| Absorption 0.5 eV above the least direct gap (1/µm) | 0.00 | 0.00 | 0.00 | 0.00 | 0.00 |
| Absorption 1 eV above the least direct gap (1/µm) | 14.23 | 15.17 | 14.63 | 1.03 | 11.51 |
| Reflectance at 589 nm (%) | 9.72 | 9.81 | 9.69 | 0.09 | 11.41 |

The error bar of HSE06's gaps is the 0.0272 eV between its two meshes, and covers the mesh alone.

### Ordering F1-19 (Cm)

#### Set-up

The cell has 42 atoms, and these vectors in Å, which fix the axes x, y and z and all fractional coordinates: a₁ = (-3.3438, 0.0000, 7.4189); a₂ = (5.5079, -8.1155, 0.0049); a₃ = (5.5079, 8.1155, 0.0049). The ground state is that of r²SCAN+rVV10 in VASP, at 600 eV on a 3×2×2 mesh, with 348 valence electrons.

```
       N       E                     dE             d eps       ncg     rms          rms(c)
DAV:   1    -0.770155537499E+03   -0.77016E+03   -0.16605E+01  3360   0.269E+01    0.831E+01
DAV:   2    -0.769698626435E+03    0.45691E+00   -0.87698E+00  3536   0.336E+01    0.561E+01
DAV:   3    -0.771265590779E+03   -0.15670E+01   -0.15502E+01  3384   0.209E+01    0.244E+01
DAV:   4    -0.769442167115E+03    0.18234E+01   -0.44511E+00  3264   0.224E+01    0.262E+00
DAV:   5    -0.769489313188E+03   -0.47146E-01   -0.13186E+00  4152   0.470E+00    0.573E+00
DAV:   6    -0.769505359122E+03   -0.16046E-01   -0.17764E-01  3784   0.182E+00    0.422E+00
DAV:   7    -0.769506086933E+03   -0.72781E-03   -0.28080E-02  4112   0.662E-01    0.194E+00
DAV:   8    -0.769506558499E+03   -0.47157E-03   -0.12833E-02  4152   0.719E-01    0.165E+00
DAV:   9    -0.769505621688E+03    0.93681E-03   -0.40387E-03  3920   0.449E-01    0.233E+00
DAV:  10    -0.769505378503E+03    0.24318E-03   -0.23656E-03  4008   0.212E-01    0.128E+00
DAV:  11    -0.769505353024E+03    0.25479E-04   -0.37491E-04  3776   0.699E-02    0.853E-01
DAV:  12    -0.769505109500E+03    0.24352E-03   -0.50172E-04  3680   0.159E-01    0.525E-01
DAV:  13    -0.769505112322E+03   -0.28228E-05   -0.12936E-04  3136   0.410E-02    0.161E-01
DAV:  14    -0.769505099508E+03    0.12814E-04   -0.19680E-05  2112   0.318E-02    0.839E-02
DAV:  15    -0.769505078665E+03    0.20843E-04   -0.44566E-05  2192   0.427E-02    0.628E-02
DAV:  16    -0.769505079261E+03   -0.59601E-06   -0.29207E-05  2208   0.182E-02
   1 F= -.76950508E+03 E0= -.76950508E+03  d E =-.697488E-15
```

Its density was then held while many empty bands were found on other meshes. ε₂ is the sum of the squared dipoles of all the vertical transitions at each energy, integrated by tetrahedra, and ε₁ follows from it by the Kramers–Kronig relation. This treats electrons and holes as independent, so it has no excitons, no local fields and no transitions that need a phonon. These are the optical run's main settings.

```
ENCUT = 600
NBANDS = 367
ISMEAR = -5
SIGMA = 0.03
METAGGA = R2SCAN
LUSE_VDW = True
BPARAM = 11.95
CPARAM = 0.0093
ICHARG = 11
LOPTICS = True
OMEGAMAX = 120
NEDOS = 12001
CSHIFT = 1e-06
```

#### Convergence

On the 3×2×2 mesh VASP's real part begins with the static tensor:

```
  frequency dependent      REAL DIELECTRIC FUNCTION (independent particle, no local field effects) density-density
     E(ev)        X           Y           Z          XY          YZ          ZX
    0.000000    3.872690    3.816839    3.766681    0.000000   -0.000000   -0.032985
```

On the 4×3×3 mesh VASP's real part begins with the static tensor:

```
  frequency dependent      REAL DIELECTRIC FUNCTION (independent particle, no local field effects) density-density
     E(ev)        X           Y           Z          XY          YZ          ZX
    0.000000    3.858237    3.792463    3.752535    0.000000   -0.000000   -0.032478
```

| Mesh | Distinct points | Bands | Complete to (eV) | Least direct gap (eV) | ε₁(0) along x | Along y | Along z | Mean |
| --- | --- | --- | --- | --- | --- | --- | --- | --- |
| 3×2×2 | 6 | 368 | 22.45 | 3.420 | 3.873 | 3.817 | 3.767 | 3.819 |
| 4×3×3 | 14 | 368 | 22.33 | 3.419 | 3.858 | 3.792 | 3.752 | 3.801 |

A run is complete up to its top band's lowest level, measured from the valence top. VASP rounds the number of bands up to suit its processors, so two meshes can have unlike numbers. The finer mesh is the one used from here on. As a check, the static limit was also summed directly from the dipoles at the mesh's points, as ε = 1 + (8π e²/V) Σ w r²/ΔE, where r² is the squared dipole as a mean over x, y and z, with e² = 14.400 eV Å, V = 663.51 Å³ and w each point's weight with its spins. That gives 3.798, against 3.801 from VASP. Up to 20 eV, where both runs are complete, this sum is 3.550 on the coarser mesh and 3.549 on the finer. The table shows how this sum and the oscillator strengths build up with the transitions' energy.

| Up to (eV) | ε₁(0) so far | Electrons' worth of strength |
| --- | --- | --- |
| 4 | 1.115 | 0.74 |
| 5 | 1.307 | 2.67 |
| 6 | 1.614 | 7.24 |
| 7 | 2.105 | 17.19 |
| 8 | 2.397 | 25.02 |
| 9 | 2.637 | 33.37 |
| 10 | 2.851 | 42.66 |
| 11 | 3.034 | 52.35 |
| 12 | 3.208 | 63.34 |
| 14 | 3.354 | 74.97 |
| 16 | 3.430 | 83.16 |
| 18 | 3.491 | 91.67 |
| 20 | 3.549 | 101.75 |
| 22 | 3.604 | 113.53 |
| 24 | 3.653 | 125.91 |
| 26 | 3.682 | 134.45 |
| 28 | 3.714 | 146.00 |
| 30 | 3.745 | 158.44 |
| all | 3.798 | 197.82 |

A complete set of bands would give about the cell's 348 electrons, so 150 are missing, all in transitions above 22.33 eV. One electron's strength at the energy ΔE adds (4π e² ħ²/mV)/ΔE² = 2.08 eV²/ΔE² to the static permittivity. So the permittivity here is too low, by at most 150 × 2.08/22.33² = 0.63, and by less as far as those transitions lie higher.

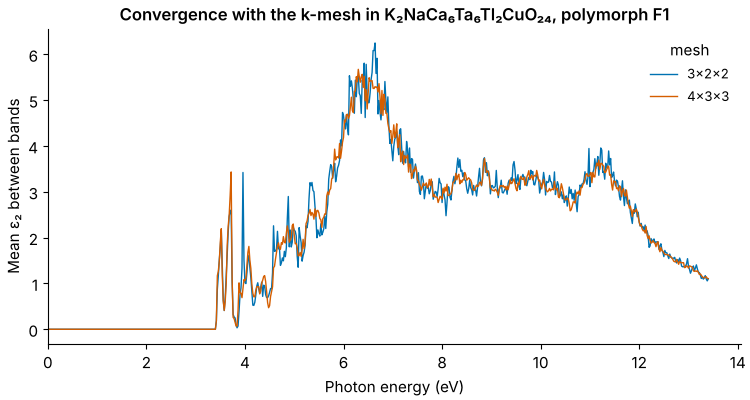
Ordering F1-19 (Cm). The mean ε₂ of transitions between bands on each k-mesh, as calculated, with no shift and no further smoothing.

#### The gap

The band edges were sought on the finer mesh and in a further run at the held density, at Γ and at the band edges' own points. These are VASP's levels in eV round the gap, where the edges and the least direct gap lie.

```
 k-point     3 :       0.5000    0.0000    0.0000
  band No.  band energies     occupation
    173       3.1079      2.00000
    174       3.2007      2.00000
    175       6.7508      0.00000
    176       6.9029      0.00000
 k-point    11 :      -0.2500    0.3333    0.3333
  band No.  band energies     occupation
    173       3.1018      2.00000
    174       3.1411      2.00000
    175       6.5823      0.00000
    176       6.8843      0.00000
 k-point     1 :       0.5000    0.3333    0.3333
  band No.  band energies     occupation
    173       3.1027      2.00000
    174       3.1967      2.00000
    175       6.6152      0.00000
    176       6.8669      0.00000
```

So r²SCAN+rVV10 has the valence top at (0.5, 0, 0) and the conduction bottom at (-0.25, 0.333, 0.333), and its gap is 6.5823 − 3.2007 = 3.382 eV. The least direct gap is 3.418 eV, at (0.5, 0.333, 0.333).

A semilocal functional tends to make gaps too narrow, so the levels were calculated again in the hybrid HSE06. A gap needs fewer k-points than a spectrum does. It was run at 500 eV on a 2×2×2 mesh, with the band edges' own points added at no weight where the mesh lacks them. r²SCAN was run first with the same settings and no rVV10, to give the starting orbitals and a gap to compare with.

```
 k-point     4 :       0.5000    0.5000    0.0000
  band No.  band energies     occupation
    173       3.1288      2.00000
    174       3.2311      2.00000
    175       6.7219      0.00000
    176       6.9847      0.00000
 k-point     5 :       0.0000    0.5000    0.5000
  band No.  band energies     occupation
    173       3.1413      2.00000
    174       3.1528      2.00000
    175       6.6840      0.00000
    176       6.8195      0.00000
```

Its gap is 6.6840 − 3.2311 = 3.453 eV, and its least direct gap among these few points 3.491 eV. The hybrid then took these settings and cycles.

```
ENCUT = 500
NBANDS = 208
GGA = PE
LHFCALC = True
HFSCREEN = 0.20787
PRECFOCK = Fast
```

```
       N       E                     dE             d eps       ncg     rms          rms(c)
DAV:   1    -0.441617080563E+03   -0.44162E+03   -0.93179E+00  4928   0.130E+01    0.236E+02
DAV:   2    -0.441699940747E+03   -0.82860E-01   -0.10342E+00  5544   0.657E+00    0.240E+02
DAV:   3    -0.441695270939E+03    0.46698E-02   -0.20995E-01  6304   0.188E+00    0.229E+02
DAV:   4    -0.441693633544E+03    0.16374E-02   -0.37740E-02  5248   0.888E-01    0.188E+02
DAV:   5    -0.441695303277E+03   -0.16697E-02   -0.14791E-02  4984   0.414E-01    0.156E+02
DAV:   6    -0.441697216984E+03   -0.19137E-02   -0.37360E-03  2976   0.281E-01    0.122E+02
DAV:   7    -0.441698810613E+03   -0.15936E-02   -0.35910E-03  2976   0.261E-01    0.983E+01
DAV:   8    -0.441700042202E+03   -0.12316E-02   -0.21581E-03  2664   0.251E-01    0.777E+01
DAV:   9    -0.441700931537E+03   -0.88934E-03   -0.17860E-03  2352   0.236E-01    0.623E+01
DAV:  10    -0.441701512883E+03   -0.58135E-03   -0.95994E-04  2144   0.226E-01    0.480E+01
DAV:  11    -0.441701990046E+03   -0.47716E-03   -0.17772E-03  2160   0.218E-01    0.401E+01
DAV:  12    -0.441702324204E+03   -0.33416E-03   -0.79357E-04  1984   0.205E-01
   1 F= -.44170232E+03 E0= -.44170232E+03  d E =-.555456E-34
```

These are its levels at every point that was run.

```
 k-point     1 :       0.0000    0.0000    0.0000
  band No.  band energies     occupation
    173       2.1173      2.00000
    174       2.5488      2.00000
    175       6.9630      0.00000
    176       7.1521      0.00000
 k-point     2 :       0.5000    0.0000    0.0000
  band No.  band energies     occupation
    173       2.0621      2.00000
    174       2.7062      2.00000
    175       7.1537      0.00000
    176       7.3243      0.00000
 k-point     3 :       0.0000    0.5000    0.0000
  band No.  band energies     occupation
    173       2.1099      2.00000
    174       2.5639      2.00000
    175       6.9884      0.00000
    176       7.0298      0.00000
 k-point     4 :       0.5000    0.5000    0.0000
  band No.  band energies     occupation
    173       2.0592      2.00000
    174       2.7041      2.00000
    175       7.0085      0.00000
    176       7.3163      0.00000
 k-point     5 :       0.0000    0.5000    0.5000
  band No.  band energies     occupation
    173       2.0880      2.00000
    174       2.5946      2.00000
    175       6.9424      0.00000
    176       7.1292      0.00000
 k-point     6 :       0.5000    0.5000    0.5000
  band No.  band energies     occupation
    173       2.0578      2.00000
    174       2.6930      2.00000
    175       7.0758      0.00000
    176       7.2019      0.00000
 k-point     7 :       0.3333    0.3333    0.3333
  band No.  band energies     occupation
    173       2.0575      2.00000
    174       2.6920      2.00000
    175       7.0412      0.00000
    176       7.2210      0.00000
 k-point     8 :      -0.3333    0.3333    0.3333
  band No.  band energies     occupation
    173       2.0460      2.00000
    174       2.6617      2.00000
    175       6.9935      0.00000
    176       7.2885      0.00000
```

The valence top lies at (0.5, 0, 0) and the conduction bottom at (0, 0.5, 0.5), so the gap is 6.9424 − 2.7062 = 4.236 eV. Among these points the least direct gap is 4.304 eV, at (0.5, 0.5, 0). At the same settings the hybrid thus changes the gap by +0.783 eV. Those settings, with no rVV10, a lower cutoff and fewer points, take the gap from r²SCAN+rVV10's 3.382 to 3.453 eV, which no error bar here covers. Against the gap of the spectrum's own bands, HSE06's lies 4.2362 − 3.3816 = 0.8546 eV higher. Moving all their empty levels up by that puts their least direct gap at 3.418 + 0.855 = 4.27 eV.

For an error bar both were run again on a 2×1×1 mesh. First r²SCAN, then HSE06:

```
 k-point     2 :       0.5000    0.0000    0.0000
  band No.  band energies     occupation
    173       3.1480      2.00000
    174       3.2349      2.00000
    175       6.8650      0.00000
    176       6.9934      0.00000
 k-point     1 :       0.0000    0.0000    0.0000
  band No.  band energies     occupation
    173       3.1177      2.00000
    174       3.1526      2.00000
    175       6.6959      0.00000
    176       6.8724      0.00000
```

```
 k-point     2 :       0.5000    0.0000    0.0000
  band No.  band energies     occupation
    173       2.0607      2.00000
    174       2.7024      2.00000
    175       7.1566      0.00000
    176       7.3285      0.00000
 k-point     1 :       0.0000    0.0000    0.0000
  band No.  band energies     occupation
    173       2.1127      2.00000
    174       2.5441      2.00000
    175       6.9679      0.00000
    176       7.1553      0.00000
```

Here the gaps are 6.6959 − 3.2349 = 3.461 eV and 6.9679 − 2.7024 = 4.266 eV, so the hybrid's change is +0.805 eV. HSE06's gaps on the two meshes differ by |4.2362 − 4.2655| = 0.0293 eV.

Heavy atoms' orbitals make up part of the band edges, so r²SCAN was also run with spinors and spin–orbit coupling, self-consistently on a 2×2×2 mesh with the band edges' own points added. Without the coupling it gave edges that are already printed above. These are the edges with it, where each level holds one electron.

```
 k-point     4 :       0.5000    0.5000    0.0000
  band No.  band energies     occupation
    345       3.1495      1.00000
    346       3.1495      1.00000
    347       3.2586      1.00000
    348       3.2586      1.00000
    349       6.5636      0.00000
    350       6.5636      0.00000
    351       6.8121      0.00000
    352       6.8121      0.00000
 k-point     5 :       0.0000    0.5000    0.5000
  band No.  band energies     occupation
    345       3.1451      1.00000
    346       3.1451      1.00000
    347       3.1996      1.00000
    348       3.1996      1.00000
    349       6.4685      0.00000
    350       6.4685      0.00000
    351       6.6685      0.00000
    352       6.6685      0.00000
```

The gap goes from 6.6840 − 3.2311 = 3.453 eV to 6.4685 − 3.2586 = 3.210 eV, a change of -0.243 eV. Added to HSE06's gap, that gives 3.99 eV. The spectrum below leaves the coupling out.

#### Which transitions are allowed

A transition's oscillator strength along an axis is f = ΔE |r|² / (ħ²/2m), with r the dipole between its two states, read from VASP's file WAVEDER. It is added up over degenerate levels, for one spin. ħ²/2m is 3.810 eV Å². Here and below, physical constants are CODATA's. V1 is the highest filled band and C1 the lowest empty one. Here a transition counts as allowed if f reaches 0.05 along some axis, as forbidden if it stays under 0.001, and as weak in between. These are the lowest at the points of the further run, among those from at most the 11 highest filled bands to at most the 7 lowest empty ones, with r²SCAN+rVV10's own energies.

At (0.5, 0.333, 0.333):

| ΔE (eV) | From | To | r² along x, y, z (Å²) | f along x | f along y | f along z | Kind |
| --- | --- | --- | --- | --- | --- | --- | --- |
| 3.418 | V1 (Cu d 48%, O p 21% and Tl s 17%) | C1 (Tl p 33%, Ta d 20% and O p 17%) | 0.0008, 0.0000, 0.3400 | 0.0007 | 0.0000 | 0.3051 | allowed |
| 3.512 | V2 (Cu d 69% and O p 27%) | C1 (Tl p 33%, Ta d 20% and O p 17%) | 0.0000, 0.0362, 0.0000 | 0.0000 | 0.0334 | 0.0000 | weak |
| 3.563 | V3 (Cu d 71% and O p 25%) | C1 (Tl p 33%, Ta d 20% and O p 17%) | 0.0000, 0.0384, 0.0000 | 0.0000 | 0.0359 | 0.0000 | weak |
| 3.670 | V1 (Cu d 48%, O p 21% and Tl s 17%) | C2 (Ta d 32%, Tl p 24%, Cu d 14% and O p 12%) | 0.4727, 0.0000, 0.0681 | 0.4554 | 0.0000 | 0.0656 | allowed |
| 3.764 | V2 (Cu d 69% and O p 27%) | C2 (Ta d 32%, Tl p 24%, Cu d 14% and O p 12%) | 0.0000, 0.0193, 0.0000 | 0.0000 | 0.0191 | 0.0000 | weak |
| 3.815 | V3 (Cu d 71% and O p 25%) | C2 (Ta d 32%, Tl p 24%, Cu d 14% and O p 12%) | 0.0000, 0.0178, 0.0000 | 0.0000 | 0.0179 | 0.0000 | weak |
| 4.079 | V4 (Cu d 48%, O p 33% and Tl s 14%) | C1 (Tl p 33%, Ta d 20% and O p 17%) | 0.1521, 0.0000, 0.1291 | 0.1628 | 0.0000 | 0.1382 | allowed |
| 4.133 | V1 (Cu d 48%, O p 21% and Tl s 17%) | C3 (Ta d 62%, Tl p 14% and O p 10%) | 0.0479, 0.0000, 0.2257 | 0.0520 | 0.0000 | 0.2449 | allowed |
| 4.227 | V2 (Cu d 69% and O p 27%) | C3 (Ta d 62%, Tl p 14% and O p 10%) | 0.0000, 0.0108, 0.0000 | 0.0000 | 0.0120 | 0.0000 | weak |
| 4.278 | V3 (Cu d 71% and O p 25%) | C3 (Ta d 62%, Tl p 14% and O p 10%) | 0.0000, 0.0057, 0.0000 | 0.0000 | 0.0063 | 0.0000 | weak |
| 4.309 | V1 (Cu d 48%, O p 21% and Tl s 17%) | C4 (Ta d 70% and O p 12%) | 0.0185, 0.0000, 0.0142 | 0.0209 | 0.0000 | 0.0161 | weak |
| 4.314 | V1 (Cu d 48%, O p 21% and Tl s 17%) | C5 (Ta d 49%, Tl p 23% and O p 13%) | 0.0000, 0.0020, 0.0000 | 0.0000 | 0.0023 | 0.0000 | weak |

At (0.333, 0.333, 0.333):

| ΔE (eV) | From | To | r² along x, y, z (Å²) | f along x | f along y | f along z | Kind |
| --- | --- | --- | --- | --- | --- | --- | --- |
| 3.448 | V1 (Cu d 46%, O p 22% and Tl s 17%) | C1 (Tl p 30%, O p 19% and Ta d 19%) | 0.1163, 0.0000, 0.2149 | 0.1053 | 0.0000 | 0.1945 | allowed |
| 3.530 | V2 (Cu d 69% and O p 27%) | C1 (Tl p 30%, O p 19% and Ta d 19%) | 0.0000, 0.0216, 0.0000 | 0.0000 | 0.0200 | 0.0000 | weak |
| 3.584 | V3 (Cu d 70% and O p 25%) | C1 (Tl p 30%, O p 19% and Ta d 19%) | 0.0000, 0.0138, 0.0000 | 0.0000 | 0.0130 | 0.0000 | weak |
| 3.652 | V1 (Cu d 46%, O p 22% and Tl s 17%) | C2 (Ta d 34% and Tl p 28%) | 0.3978, 0.0000, 0.2358 | 0.3814 | 0.0000 | 0.2260 | allowed |
| 3.735 | V2 (Cu d 69% and O p 27%) | C2 (Ta d 34% and Tl p 28%) | 0.0000, 0.0508, 0.0000 | 0.0000 | 0.0498 | 0.0000 | weak |
| 3.788 | V3 (Cu d 70% and O p 25%) | C2 (Ta d 34% and Tl p 28%) | 0.0000, 0.0234, 0.0000 | 0.0000 | 0.0233 | 0.0000 | weak |
| 3.971 | V1 (Cu d 46%, O p 22% and Tl s 17%) | C3 (Ta d 49%, Tl p 18% and O p 11%) | 0.0196, 0.0000, 0.1763 | 0.0205 | 0.0000 | 0.1837 | allowed |
| 4.053 | V2 (Cu d 69% and O p 27%) | C3 (Ta d 49%, Tl p 18% and O p 11%) | 0.0000, 0.0102, 0.0000 | 0.0000 | 0.0109 | 0.0000 | weak |
| 4.078 | V4 (Cu d 46%, O p 34% and Tl s 15%) | C1 (Tl p 30%, O p 19% and Ta d 19%) | 0.0964, 0.0000, 0.1890 | 0.1032 | 0.0000 | 0.2023 | allowed |
| 4.107 | V3 (Cu d 70% and O p 25%) | C3 (Ta d 49%, Tl p 18% and O p 11%) | 0.0000, 0.0265, 0.0000 | 0.0000 | 0.0286 | 0.0000 | weak |
| 4.281 | V1 (Cu d 46%, O p 22% and Tl s 17%) | C4 (Ta d 69% and O p 12%) | 0.0178, 0.0000, 0.0004 | 0.0199 | 0.0000 | 0.0004 | weak |
| 4.282 | V4 (Cu d 46%, O p 34% and Tl s 15%) | C2 (Ta d 34% and Tl p 28%) | 0.1134, 0.0000, 0.0092 | 0.1275 | 0.0000 | 0.0103 | allowed |

At Γ:

| ΔE (eV) | From | To | r² along x, y, z (Å²) | f along x | f along y | f along z | Kind |
| --- | --- | --- | --- | --- | --- | --- | --- |
| 3.498 | V1 (Cu d 69% and O p 28%) | C1 (Tl p 25%, Ta d 23%, O p 15% and Cu d 12%) | 0.0000, 0.0176, 0.0000 | 0.0000 | 0.0161 | 0.0000 | weak |
| 3.529 | V2 (Cu d 51%, O p 20% and Tl s 13%) | C1 (Tl p 25%, Ta d 23%, O p 15% and Cu d 12%) | 0.4445, 0.0000, 0.0418 | 0.4117 | 0.0000 | 0.0387 | allowed |
| 3.562 | V3 (Cu d 71% and O p 24%) | C1 (Tl p 25%, Ta d 23%, O p 15% and Cu d 12%) | 0.0000, 0.0118, 0.0000 | 0.0000 | 0.0111 | 0.0000 | weak |
| 3.670 | V1 (Cu d 69% and O p 28%) | C2 (Tl p 36%, Ta d 27% and O p 15%) | 0.0000, 0.0720, 0.0000 | 0.0000 | 0.0693 | 0.0000 | allowed |
| 3.701 | V2 (Cu d 51%, O p 20% and Tl s 13%) | C2 (Tl p 36%, Ta d 27% and O p 15%) | 0.0822, 0.0000, 0.2275 | 0.0799 | 0.0000 | 0.2209 | allowed |
| 3.733 | V3 (Cu d 71% and O p 24%) | C2 (Tl p 36%, Ta d 27% and O p 15%) | 0.0000, 0.0033, 0.0000 | 0.0000 | 0.0033 | 0.0000 | weak |
| 3.849 | V1 (Cu d 69% and O p 28%) | C3 (Ta d 33%, Tl p 22% and O p 15%) | 0.0000, 0.0129, 0.0000 | 0.0000 | 0.0130 | 0.0000 | weak |
| 3.880 | V2 (Cu d 51%, O p 20% and Tl s 13%) | C3 (Ta d 33%, Tl p 22% and O p 15%) | 0.1174, 0.0000, 0.0353 | 0.1196 | 0.0000 | 0.0360 | allowed |
| 3.912 | V3 (Cu d 71% and O p 24%) | C3 (Ta d 33%, Tl p 22% and O p 15%) | 0.0000, 0.0145, 0.0000 | 0.0000 | 0.0149 | 0.0000 | weak |
| 3.937 | V4 (O p 38%, Cu d 38% and Tl s 19%) | C1 (Tl p 25%, Ta d 23%, O p 15% and Cu d 12%) | 0.0016, 0.0000, 0.5714 | 0.0017 | 0.0000 | 0.5904 | allowed |
| 4.108 | V4 (O p 38%, Cu d 38% and Tl s 19%) | C2 (Tl p 36%, Ta d 27% and O p 15%) | 0.2607, 0.0000, 0.1308 | 0.2811 | 0.0000 | 0.1411 | allowed |
| 4.200 | V1 (Cu d 69% and O p 28%) | C4 (Ta d 26%, K s 25% and O p 11%) | 0.0000, 0.0046, 0.0000 | 0.0000 | 0.0051 | 0.0000 | weak |

The lowest transition, at (0.5, 0.333, 0.333), goes from Cu d 48%, O p 21% and Tl s 17% to Tl p 33%, Ta d 20% and O p 17%. It is allowed, with f = 0.305 along z.

#### The spectrum

These are rows of VASP's imaginary part, every 0.1 eV and then every 0.5, on the 4×3×3 mesh, from just under the gap, before any shift.

```
  frequency dependent IMAGINARY DIELECTRIC FUNCTION (independent particle, no local field effects) density-density
     E(ev)      X         Y         Z        XY        YZ        ZX
    3.200000    0.000000    0.000000    0.000000    0.000000    0.000000    0.000000
    3.300000    0.000000    0.000000    0.000000    0.000000    0.000000    0.000000
    3.400000    0.000000    0.000000    0.000000    0.000000    0.000000    0.000000
    3.500000    3.030117    0.265211    2.450176   -0.000000   -0.000000    0.516571
    3.600000    0.807596    0.322686    0.703981    0.000000   -0.000000   -0.585287
    3.700000    5.394818    0.294359    2.958907    0.000000   -0.000000   -3.520105
    3.800000    0.037257    0.389203    0.038060    0.000000   -0.000000   -0.028131
    3.900000    0.519836    0.185152    0.947379    0.000000   -0.000000   -0.393534
    4.000000    0.457290    0.178501    2.524990   -0.000000   -0.000000    0.229420
    4.100000    1.426204    0.260663    2.685423   -0.000000   -0.000000    0.015028
    4.200000    0.812919    0.665874    0.632057    0.000000   -0.000000   -0.499524
    4.300000    1.214940    0.546371    0.467530    0.000000   -0.000000   -0.403643
    4.400000    0.841184    0.759742    1.767337   -0.000000   -0.000000    0.080689
    4.500000    0.302050    0.784130    0.514450   -0.000000   -0.000000    0.004940
    4.600000    1.121633    2.137193    0.984300    0.000000   -0.000000   -0.195992
    4.700000    1.389457    2.866862    0.987720   -0.000000   -0.000000    0.142737
    4.800000    1.699479    3.068919    0.894335    0.000000   -0.000000   -0.265482
    4.900000    1.071682    3.616765    1.033150    0.000000   -0.000000   -0.010778
    5.000000    1.289809    3.908841    0.988043    0.000000   -0.000000   -0.068444
    5.100000    1.312307    2.422717    1.146043    0.000000   -0.000000   -0.056095
    5.200000    1.199852    2.691630    1.297226    0.000000   -0.000000   -0.172693
    5.300000    1.412334    4.698135    1.502521    0.000000   -0.000000   -0.174207
    5.400000    1.568794    3.848656    1.726216    0.000000   -0.000000   -0.349201
    5.500000    1.967429    3.979302    1.776131    0.000000   -0.000000   -0.260804
    5.600000    2.409928    2.821273    2.042812    0.000000   -0.000000   -0.304468
    5.700000    3.023493    2.963704    2.398631    0.000000   -0.000000   -0.255027
    5.800000    4.848337    3.136741    2.575540   -0.000000   -0.000000    0.091710
    5.900000    4.300931    3.788619    3.130594    0.000000   -0.000000   -0.150893
    6.000000    4.641739    4.388992    3.333941    0.000000   -0.000000   -0.452530
    6.100000    4.985466    4.711953    4.122130    0.000000   -0.000000   -0.205554
    6.200000    4.420692    5.116177    3.971398    0.000000   -0.000000   -0.032530
    6.300000    5.891366    6.471215    5.145558   -0.000000   -0.000000    0.317175
    6.400000    5.574589    5.509946    4.731751   -0.000000   -0.000000    0.536533
    6.500000    5.266184    4.328915    5.627262   -0.000000   -0.000000    0.713520
    6.600000    5.100440    4.658889    6.020959   -0.000000   -0.000000    0.569351
    6.700000    5.109300    4.341457    5.618663   -0.000000   -0.000000    0.608495
    6.800000    4.515822    3.764833    5.349978   -0.000000   -0.000000    0.685433
    6.900000    4.526699    4.126176    4.360281   -0.000000   -0.000000    0.850621
    7.000000    4.741160    3.726951    4.237694   -0.000000   -0.000000    0.795829
    7.100000    4.150242    3.488785    3.846831   -0.000000   -0.000000    0.357617
    7.200000    4.926234    3.156048    3.763561   -0.000000   -0.000000    0.580189
    7.300000    4.718114    3.086392    3.646732   -0.000000   -0.000000    0.225398
    7.400000    4.045180    2.960283    3.005018   -0.000000   -0.000000    0.120755
    7.500000    3.711453    2.989058    3.109646   -0.000000   -0.000000    0.580810
    7.600000    3.241851    3.272531    2.829309   -0.000000   -0.000000    0.430364
    7.700000    3.489598    2.933980    2.772271   -0.000000   -0.000000    0.409747
    7.800000    3.152496    3.074405    2.999693   -0.000000   -0.000000    0.501004
    7.900000    2.993324    2.987381    2.709660   -0.000000   -0.000000    0.496900
    8.000000    2.969307    2.750005    2.705296   -0.000000   -0.000000    0.470142
    8.100000    3.222318    3.253640    3.302529   -0.000000   -0.000000    0.473951
    8.200000    2.848188    3.025452    3.189252   -0.000000   -0.000000    0.248424
    8.300000    2.895651    3.017009    3.676658    0.000000   -0.000000   -0.210767
    8.400000    2.713440    3.111215    3.778357    0.000000   -0.000000   -0.301395
    8.500000    2.845971    2.827432    4.051007    0.000000   -0.000000   -0.446013
    8.600000    2.869893    2.915084    3.883012    0.000000   -0.000000   -0.363076
    8.700000    2.779890    2.884245    3.785525    0.000000   -0.000000   -0.611870
    8.800000    3.187754    2.791835    3.332966    0.000000   -0.000000   -0.629108
    8.900000    3.926007    2.616378    3.765289   -0.000000   -0.000000    0.261158
    9.000000    2.884383    2.624544    3.739574    0.000000   -0.000000   -0.146177
    9.100000    2.870971    2.684325    3.550247    0.000000   -0.000000   -0.236765
    9.200000    2.975695    2.569669    3.895705    0.000000   -0.000000   -0.246885
    9.300000    2.643602    2.395805    3.930311    0.000000   -0.000000   -0.306232
    9.400000    2.840406    2.617195    4.004309    0.000000   -0.000000   -0.287311
    9.500000    2.912299    2.640466    3.680118    0.000000   -0.000000   -0.175870
    9.600000    2.937938    2.932027    4.043265    0.000000   -0.000000   -0.025783
    9.700000    2.851693    3.095330    3.504182    0.000000   -0.000000   -0.126490
    9.800000    2.929617    3.392811    3.693593    0.000000   -0.000000   -0.163733
    9.900000    3.162076    3.117733    3.545607    0.000000   -0.000000   -0.022923
   10.000000    2.852355    2.878888    3.443135    0.000000   -0.000000   -0.047771
   10.100000    3.027810    3.070675    3.232026    0.000000   -0.000000   -0.019815
   10.200000    2.885430    2.771956    3.412365   -0.000000   -0.000000    0.030560
   10.300000    3.150674    2.589389    3.367844   -0.000000   -0.000000    0.143792
   10.400000    3.220176    2.473527    3.387568   -0.000000   -0.000000    0.094337
   10.500000    3.075569    2.545191    2.833147   -0.000000   -0.000000    0.204911
   10.600000    2.745445    2.180306    2.682933   -0.000000   -0.000000    0.051978
   10.700000    3.126158    2.460107    2.618591   -0.000000   -0.000000    0.248996
   10.800000    3.275473    2.593347    2.614677   -0.000000   -0.000000    0.202636
   10.900000    3.990109    3.025731    2.822396   -0.000000   -0.000000    0.395459
   11.000000    4.003348    3.358022    2.854771   -0.000000   -0.000000    0.197751
   11.100000    3.726893    3.665870    2.539195   -0.000000   -0.000000    0.235514
   11.200000    4.066071    3.545137    2.708039   -0.000000   -0.000000    0.470366
   11.300000    3.966676    3.761953    2.353514   -0.000000   -0.000000    0.313055
   11.400000    4.173217    3.352802    2.484781   -0.000000   -0.000000    0.499073
   11.500000    3.581355    3.688331    2.203853   -0.000000   -0.000000    0.242394
   11.600000    3.761308    3.225229    2.531376   -0.000000   -0.000000    0.125207
   11.700000    3.463752    2.848993    2.470932   -0.000000   -0.000000    0.113944
   11.800000    2.932139    2.674180    2.214005    0.000000   -0.000000   -0.071805
   11.900000    3.055240    2.518119    2.211852    0.000000   -0.000000   -0.027045
   12.000000    2.620781    2.442196    1.870827    0.000000   -0.000000   -0.098425
   12.100000    2.291619    2.184314    1.967201    0.000000   -0.000000   -0.218777
   12.200000    2.256041    1.978305    1.939200    0.000000   -0.000000   -0.176272
   12.300000    1.870640    1.970981    1.806872    0.000000   -0.000000   -0.236880
   12.400000    1.739852    1.908278    1.681457    0.000000   -0.000000   -0.216648
   12.500000    1.597178    1.852029    1.585166    0.000000   -0.000000   -0.174217
   12.600000    1.486149    1.839274    1.498909    0.000000   -0.000000   -0.101740
   12.700000    1.261257    1.692873    1.439416    0.000000   -0.000000   -0.152086
   12.800000    1.273958    1.541328    1.409251    0.000000   -0.000000   -0.124632
   12.900000    1.323576    1.690688    1.421556    0.000000   -0.000000   -0.110138
   13.000000    1.305083    1.396496    1.275394    0.000000   -0.000000   -0.136284
   13.100000    1.322043    1.256170    1.214884    0.000000   -0.000000   -0.096141
   13.200000    1.289633    1.273999    1.184841    0.000000   -0.000000   -0.116584
   13.300000    1.172850    1.154705    1.047556    0.000000   -0.000000   -0.021653
   13.400000    1.030362    1.206302    1.069713    0.000000   -0.000000   -0.115297
   13.500000    1.126185    1.252578    1.141657    0.000000   -0.000000   -0.198402
   14.000000    1.001015    1.043274    1.134196   -0.000000   -0.000000    0.043606
   14.500000    0.911654    0.991251    0.981872   -0.000000   -0.000000    0.017357
   15.000000    0.878352    0.890045    0.861051   -0.000000   -0.000000    0.036817
   15.500000    0.881128    0.896346    0.816835   -0.000000   -0.000000    0.024763
   16.000000    0.900055    0.816415    0.735936   -0.000000   -0.000000    0.095455
   16.500000    1.031386    0.725413    0.811364   -0.000000   -0.000000    0.164614
   17.000000    0.829501    0.788597    0.754434   -0.000000   -0.000000    0.112019
   17.500000    0.840810    0.840002    0.777091   -0.000000   -0.000000    0.027131
   18.000000    0.849703    0.860194    0.837513   -0.000000   -0.000000    0.047232
   18.500000    0.829653    0.827364    0.781489    0.000000   -0.000000   -0.001569
   19.000000    0.888904    0.805577    0.830217    0.000000   -0.000000   -0.009045
   19.500000    0.868316    0.979836    0.892566   -0.000000   -0.000000    0.031635
   20.000000    0.811507    0.925460    0.879835    0.000000   -0.000000   -0.021040
   20.500000    0.796632    0.866388    0.920507    0.000000   -0.000000   -0.049110
   21.000000    0.805423    0.794425    0.914811    0.000000   -0.000000   -0.044828
   21.500000    0.856243    0.938931    0.988551   -0.000000   -0.000000    0.025694
   22.000000    1.248867    1.107607    1.164203    0.000000   -0.000000   -0.014742
```

Every transition under 30 eV was moved up by the 0.855 eV that brings the gap to HSE06's, with its dipole kept, and ε₁ was found again. That takes the mean static permittivity from 3.80 to 3.53, with principal values from 3.48 to 3.58.

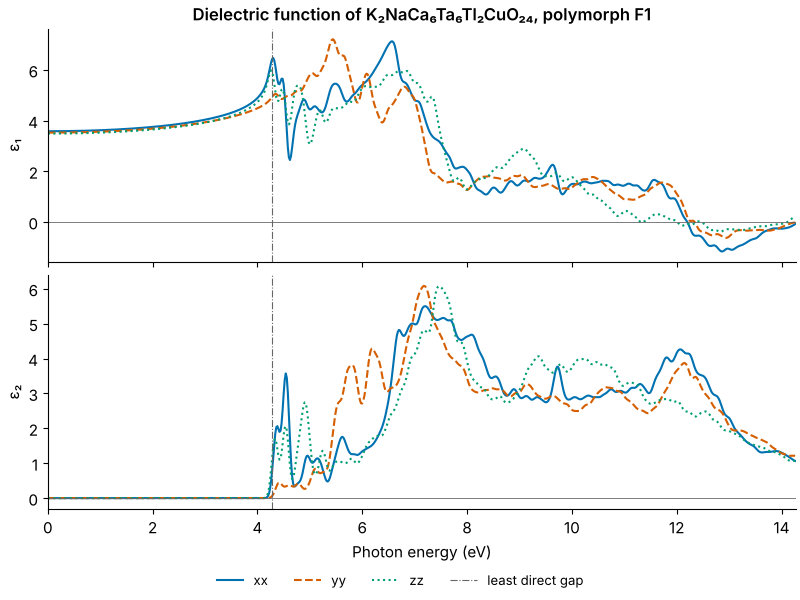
Ordering F1-19 (Cm). The real (top) and imaginary (bottom) diagonal parts of the dielectric tensor from independent transitions in r²SCAN+rVV10, moved up by 0.85 eV to HSE06's gap, smoothed by 0.05 eV.

The table gives the tensor that results, in the axes above, each value as a mean over 0.02 eV. The complex index is n + ik = √ε, the absorption coefficient is α = 4πk/λ, and the reflectance face on is |(√ε − 1)/(√ε + 1)|². In the table n, k and α are those of the mean of the tensor's diagonal, and R is the mean over its three principal polarisations.

| Energy (eV) | ε₁ xx | ε₁ yy | ε₁ zz | ε₁ xz | ε₂ xx | ε₂ yy | ε₂ zz | ε₂ xz | n | k | α (1/µm) | R (%) |
| --- | --- | --- | --- | --- | --- | --- | --- | --- | --- | --- | --- | --- |
| 0.0 | 3.58 | 3.52 | 3.49 | -0.02 | 0.00 | 0.00 | 0.00 | 0.00 | 1.879 | 0.000 | 0.00 | 9.3 |
| 0.5 | 3.59 | 3.53 | 3.49 | -0.02 | 0.00 | 0.00 | 0.00 | 0.00 | 1.881 | 0.000 | 0.00 | 9.4 |
| 1.0 | 3.62 | 3.56 | 3.52 | -0.03 | 0.00 | 0.00 | 0.00 | 0.00 | 1.889 | 0.000 | 0.00 | 9.5 |
| 1.5 | 3.67 | 3.61 | 3.57 | -0.03 | 0.00 | 0.00 | 0.00 | 0.00 | 1.902 | 0.000 | 0.00 | 9.7 |
| 2.0 | 3.75 | 3.68 | 3.65 | -0.03 | 0.00 | 0.00 | 0.00 | 0.00 | 1.922 | 0.000 | 0.00 | 10.0 |
| 2.5 | 3.86 | 3.78 | 3.76 | -0.04 | 0.00 | 0.00 | 0.00 | 0.00 | 1.950 | 0.000 | 0.00 | 10.4 |
| 3.0 | 4.03 | 3.93 | 3.92 | -0.06 | 0.00 | 0.00 | 0.00 | 0.00 | 1.990 | 0.000 | 0.00 | 11.0 |
| 3.3 | 4.18 | 4.05 | 4.06 | -0.07 | 0.00 | 0.00 | 0.00 | 0.00 | 2.023 | 0.000 | 0.00 | 11.5 |
| 3.4 | 4.24 | 4.09 | 4.11 | -0.08 | 0.00 | 0.00 | 0.00 | 0.00 | 2.036 | 0.000 | 0.00 | 11.6 |
| 3.5 | 4.30 | 4.14 | 4.17 | -0.09 | 0.00 | 0.00 | 0.00 | 0.00 | 2.051 | 0.000 | 0.00 | 11.9 |
| 3.6 | 4.38 | 4.20 | 4.25 | -0.10 | 0.00 | 0.00 | 0.00 | 0.00 | 2.067 | 0.000 | 0.00 | 12.1 |
| 3.7 | 4.47 | 4.26 | 4.33 | -0.11 | 0.00 | 0.00 | 0.00 | 0.00 | 2.086 | 0.000 | 0.00 | 12.4 |
| 3.8 | 4.57 | 4.32 | 4.43 | -0.13 | 0.00 | 0.00 | 0.00 | 0.00 | 2.108 | 0.000 | 0.00 | 12.7 |
| 3.9 | 4.71 | 4.40 | 4.56 | -0.15 | 0.00 | 0.00 | 0.00 | 0.00 | 2.134 | 0.000 | 0.00 | 13.1 |
| 4.0 | 4.88 | 4.48 | 4.72 | -0.17 | 0.00 | 0.00 | 0.00 | 0.00 | 2.167 | 0.000 | 0.00 | 13.6 |
| 4.1 | 5.13 | 4.59 | 4.97 | -0.20 | 0.00 | 0.00 | 0.00 | 0.00 | 2.213 | 0.000 | 0.00 | 14.2 |
| 4.2 | 5.59 | 4.73 | 5.45 | -0.24 | 0.00 | 0.00 | 0.00 | 0.00 | 2.292 | 0.000 | 0.00 | 15.4 |
| 4.3 | 7.05 | 4.98 | 6.43 | -0.17 | 0.93 | 0.03 | 2.62 | 0.24 | 2.492 | 0.240 | 10.44 | 18.8 |
| 4.4 | 3.91 | 4.97 | 3.99 | -1.45 | 1.89 | 0.63 | 0.56 | 0.42 | 2.085 | 0.246 | 10.98 | 13.4 |
| 4.5 | 6.73 | 4.87 | 5.78 | -1.89 | 3.31 | 0.26 | 2.25 | -2.33 | 2.439 | 0.398 | 18.16 | 18.3 |
| 4.6 | 0.09 | 5.00 | 2.62 | 2.77 | 1.43 | 0.41 | 0.77 | -0.92 | 1.625 | 0.267 | 12.45 | 23.9 |
| 4.7 | 3.95 | 5.18 | 5.57 | 0.75 | 0.09 | 0.14 | 0.26 | 0.02 | 2.214 | 0.037 | 1.74 | 14.1 |
| 4.8 | 4.30 | 5.14 | 5.58 | 0.78 | 0.29 | 0.55 | 1.39 | -0.07 | 2.244 | 0.166 | 8.06 | 14.8 |
| 4.9 | 5.22 | 5.40 | 4.71 | 0.24 | 1.10 | 0.20 | 3.13 | 0.33 | 2.283 | 0.324 | 16.08 | 16.8 |
| 5.0 | 4.20 | 5.84 | 2.54 | -0.21 | 1.01 | 0.43 | 1.35 | -0.23 | 2.061 | 0.226 | 11.45 | 12.6 |
| 5.1 | 4.72 | 5.78 | 3.84 | 0.25 | 1.12 | 1.12 | 0.54 | -0.50 | 2.196 | 0.211 | 10.92 | 14.3 |
| 5.2 | 4.30 | 6.06 | 4.67 | 0.57 | 1.09 | 0.57 | 1.42 | 0.26 | 2.251 | 0.228 | 12.01 | 15.2 |
| 5.3 | 4.38 | 6.20 | 3.50 | 0.09 | 0.39 | 0.71 | 1.17 | 0.05 | 2.173 | 0.175 | 9.38 | 13.9 |
| 5.4 | 5.37 | 7.27 | 4.47 | 0.01 | 0.56 | 1.25 | 0.73 | -0.01 | 2.394 | 0.178 | 9.73 | 16.9 |
| 5.5 | 5.52 | 7.09 | 4.47 | 0.25 | 1.31 | 2.73 | 1.08 | -0.12 | 2.412 | 0.354 | 19.71 | 17.8 |
| 5.6 | 5.28 | 6.44 | 4.54 | -0.08 | 1.98 | 2.58 | 1.08 | 0.10 | 2.362 | 0.398 | 22.61 | 17.4 |
| 5.7 | 4.80 | 6.46 | 4.73 | 0.17 | 1.53 | 3.93 | 0.97 | -0.07 | 2.353 | 0.455 | 26.29 | 17.7 |
| 5.8 | 5.10 | 5.78 | 4.75 | 0.06 | 1.14 | 3.77 | 1.29 | -0.15 | 2.325 | 0.444 | 26.12 | 17.5 |
| 5.9 | 5.13 | 4.44 | 4.98 | 0.01 | 1.16 | 3.53 | 0.85 | -0.05 | 2.241 | 0.412 | 24.65 | 16.7 |
| 6.0 | 5.41 | 5.44 | 5.28 | -0.04 | 1.37 | 2.42 | 1.10 | -0.11 | 2.344 | 0.347 | 21.11 | 17.2 |
| 6.1 | 5.60 | 6.31 | 5.33 | 0.07 | 1.50 | 3.66 | 1.79 | -0.29 | 2.444 | 0.475 | 29.34 | 19.2 |
| 6.2 | 5.88 | 4.61 | 5.43 | 0.07 | 1.50 | 4.30 | 1.70 | -0.27 | 2.363 | 0.529 | 33.23 | 19.2 |
| 6.3 | 6.21 | 4.29 | 5.32 | 0.24 | 1.75 | 4.04 | 1.69 | -0.28 | 2.357 | 0.529 | 33.81 | 19.1 |
| 6.4 | 6.58 | 3.72 | 5.56 | 0.21 | 2.06 | 3.26 | 1.71 | -0.27 | 2.352 | 0.498 | 32.32 | 18.7 |
| 6.5 | 7.02 | 4.80 | 5.86 | 0.32 | 2.71 | 2.91 | 2.24 | -0.27 | 2.484 | 0.527 | 34.72 | 20.0 |
| 6.6 | 7.31 | 4.68 | 5.71 | 0.41 | 3.90 | 3.06 | 2.42 | -0.10 | 2.508 | 0.623 | 41.69 | 20.9 |
| 6.7 | 5.79 | 4.99 | 5.95 | 0.23 | 5.00 | 3.24 | 2.90 | -0.08 | 2.477 | 0.749 | 50.88 | 21.7 |
| 6.8 | 5.47 | 5.38 | 5.71 | 0.18 | 4.38 | 3.82 | 3.13 | -0.19 | 2.470 | 0.764 | 52.64 | 21.8 |
| 6.9 | 5.16 | 5.06 | 5.99 | 0.53 | 4.89 | 4.81 | 3.99 | -0.41 | 2.497 | 0.914 | 63.89 | 23.7 |
| 7.0 | 4.65 | 5.20 | 5.41 | 0.67 | 4.99 | 5.53 | 4.20 | -0.20 | 2.465 | 0.996 | 70.63 | 24.3 |
| 7.1 | 4.96 | 3.97 | 5.50 | 0.65 | 5.30 | 5.95 | 4.59 | -0.29 | 2.445 | 1.080 | 77.72 | 25.3 |
| 7.2 | 4.11 | 2.97 | 4.78 | 0.71 | 5.40 | 6.13 | 4.74 | 0.14 | 2.309 | 1.174 | 85.69 | 25.4 |
| 7.3 | 3.46 | 1.69 | 4.87 | 0.73 | 5.09 | 5.83 | 4.22 | 0.19 | 2.167 | 1.165 | 86.20 | 24.9 |
| 7.4 | 3.25 | 1.89 | 4.54 | 0.51 | 4.95 | 5.22 | 6.08 | 0.57 | 2.182 | 1.241 | 93.05 | 25.5 |
| 7.5 | 3.08 | 1.83 | 3.37 | 0.32 | 5.12 | 4.64 | 6.12 | 0.40 | 2.088 | 1.266 | 96.27 | 25.1 |
| 7.6 | 2.54 | 1.49 | 2.35 | 0.40 | 5.08 | 4.06 | 5.77 | 0.09 | 1.941 | 1.281 | 98.65 | 24.5 |
| 7.7 | 2.46 | 1.47 | 1.50 | 0.40 | 5.39 | 3.92 | 5.50 | 0.67 | 1.880 | 1.313 | 102.45 | 24.8 |
| 7.8 | 2.11 | 1.41 | 1.74 | -0.01 | 4.46 | 3.84 | 4.63 | 1.03 | 1.790 | 1.203 | 95.14 | 22.2 |
| 7.9 | 2.20 | 1.46 | 1.66 | -0.16 | 4.32 | 3.76 | 4.56 | 0.45 | 1.781 | 1.183 | 94.71 | 22.0 |
| 8.0 | 1.87 | 1.10 | 1.16 | -0.27 | 4.84 | 3.48 | 3.94 | 0.42 | 1.686 | 1.212 | 98.26 | 22.3 |
| 8.1 | 1.84 | 1.54 | 1.50 | -0.28 | 4.86 | 3.12 | 3.34 | 0.07 | 1.694 | 1.114 | 91.46 | 20.1 |
| 8.2 | 1.26 | 1.75 | 1.61 | -0.05 | 4.33 | 3.05 | 3.42 | 0.04 | 1.651 | 1.090 | 90.62 | 19.6 |
| 8.3 | 1.16 | 1.86 | 1.86 | 0.22 | 4.06 | 3.10 | 3.26 | 0.32 | 1.653 | 1.051 | 88.43 | 18.8 |
| 8.4 | 1.01 | 1.81 | 1.76 | -0.10 | 3.52 | 3.10 | 2.83 | 0.43 | 1.586 | 0.993 | 84.56 | 17.4 |
| 8.5 | 1.42 | 1.72 | 2.04 | -0.12 | 3.44 | 3.19 | 2.79 | 0.36 | 1.630 | 0.964 | 83.05 | 17.0 |
| 8.6 | 1.20 | 1.72 | 2.29 | -0.07 | 3.46 | 3.28 | 2.96 | 0.40 | 1.645 | 0.983 | 85.70 | 17.6 |
| 8.7 | 1.28 | 1.60 | 2.16 | -0.18 | 2.87 | 3.16 | 2.75 | 0.43 | 1.590 | 0.920 | 81.12 | 16.0 |
| 8.8 | 1.63 | 1.73 | 2.47 | -0.28 | 2.87 | 2.88 | 2.80 | 0.49 | 1.642 | 0.868 | 77.40 | 15.3 |
| 8.9 | 1.47 | 1.90 | 2.68 | -0.42 | 3.21 | 3.01 | 2.80 | 0.53 | 1.679 | 0.896 | 80.79 | 16.3 |
| 9.0 | 1.42 | 1.85 | 2.78 | -0.71 | 2.80 | 2.92 | 3.06 | 0.47 | 1.669 | 0.877 | 80.00 | 16.2 |
| 9.1 | 1.67 | 1.77 | 2.96 | -0.89 | 2.90 | 3.36 | 3.43 | 0.00 | 1.732 | 0.932 | 85.96 | 17.6 |
| 9.2 | 1.47 | 1.48 | 2.56 | -0.65 | 2.82 | 3.35 | 3.81 | -0.18 | 1.679 | 0.991 | 92.37 | 18.0 |
| 9.3 | 1.83 | 1.44 | 2.47 | -0.60 | 2.90 | 2.98 | 4.03 | -0.30 | 1.693 | 0.976 | 91.96 | 17.6 |
| 9.4 | 1.71 | 1.47 | 1.93 | -0.31 | 2.83 | 2.92 | 4.14 | -0.38 | 1.645 | 1.002 | 95.49 | 17.6 |
| 9.5 | 1.82 | 1.48 | 1.83 | -0.38 | 2.68 | 2.78 | 3.65 | -0.42 | 1.612 | 0.942 | 90.66 | 16.3 |
| 9.6 | 2.23 | 1.54 | 1.75 | -0.10 | 2.85 | 2.99 | 3.61 | -0.58 | 1.656 | 0.950 | 92.48 | 16.7 |
| 9.7 | 2.22 | 1.35 | 2.10 | 0.47 | 4.07 | 3.03 | 3.68 | -0.20 | 1.725 | 1.042 | 102.42 | 19.1 |
| 9.8 | 0.89 | 1.29 | 1.65 | -0.17 | 3.34 | 2.86 | 4.00 | 0.02 | 1.567 | 1.085 | 107.77 | 19.3 |
| 9.9 | 1.30 | 1.38 | 1.63 | -0.16 | 2.77 | 2.77 | 3.54 | -0.19 | 1.547 | 0.978 | 98.17 | 16.8 |
| 10.0 | 1.57 | 1.35 | 1.85 | -0.05 | 2.80 | 2.38 | 3.70 | -0.21 | 1.574 | 0.941 | 95.38 | 16.0 |
| 10.1 | 1.43 | 1.50 | 1.61 | -0.06 | 2.90 | 2.49 | 4.00 | -0.33 | 1.579 | 0.990 | 101.38 | 17.0 |
| 10.2 | 1.61 | 1.72 | 1.42 | 0.04 | 2.83 | 2.51 | 3.87 | -0.36 | 1.586 | 0.968 | 100.07 | 16.7 |
| 10.3 | 1.62 | 1.59 | 1.20 | 0.15 | 3.02 | 2.75 | 4.00 | -0.38 | 1.588 | 1.025 | 106.98 | 17.9 |
| 10.4 | 1.51 | 1.86 | 1.22 | 0.26 | 2.86 | 2.91 | 3.77 | -0.24 | 1.591 | 1.000 | 105.45 | 17.6 |
| 10.5 | 1.48 | 1.76 | 0.81 | 0.09 | 2.92 | 3.00 | 3.92 | -0.13 | 1.565 | 1.048 | 111.54 | 18.6 |
| 10.6 | 1.63 | 1.54 | 0.86 | 0.18 | 3.07 | 3.06 | 4.07 | -0.34 | 1.582 | 1.075 | 115.51 | 19.1 |
| 10.7 | 1.69 | 1.30 | 0.56 | 0.33 | 3.04 | 3.03 | 3.77 | -0.16 | 1.528 | 1.073 | 116.37 | 19.3 |
| 10.8 | 1.32 | 1.10 | 0.31 | 0.33 | 3.05 | 3.17 | 3.78 | -0.04 | 1.477 | 1.128 | 123.46 | 20.5 |
| 10.9 | 1.54 | 1.19 | 0.27 | 0.36 | 3.20 | 3.11 | 3.31 | 0.08 | 1.476 | 1.087 | 120.06 | 19.8 |
| 11.0 | 1.37 | 0.90 | 0.53 | 0.30 | 3.04 | 2.91 | 3.06 | 0.05 | 1.429 | 1.052 | 117.30 | 18.7 |
| 11.1 | 1.59 | 0.91 | 0.37 | 0.32 | 3.14 | 2.83 | 3.19 | 0.13 | 1.443 | 1.059 | 119.15 | 19.1 |
| 11.2 | 1.37 | 0.85 | 0.11 | 0.21 | 3.08 | 2.73 | 3.28 | 0.23 | 1.397 | 1.084 | 123.05 | 19.6 |
| 11.3 | 1.32 | 0.99 | -0.20 | 0.18 | 3.44 | 2.52 | 3.22 | 0.27 | 1.386 | 1.104 | 126.42 | 20.4 |
| 11.4 | 1.23 | 1.05 | 0.08 | 0.09 | 3.24 | 2.52 | 2.82 | 0.06 | 1.370 | 1.044 | 120.58 | 18.8 |
| 11.5 | 1.59 | 1.41 | 0.21 | 0.27 | 2.95 | 2.52 | 2.66 | 0.08 | 1.411 | 0.960 | 111.90 | 17.1 |
| 11.6 | 1.62 | 1.39 | 0.34 | 0.15 | 3.57 | 2.59 | 2.78 | 0.15 | 1.466 | 1.017 | 119.60 | 18.2 |
| 11.7 | 1.52 | 1.63 | 0.26 | 0.24 | 3.71 | 2.78 | 2.84 | 0.38 | 1.492 | 1.043 | 123.65 | 18.9 |
| 11.8 | 1.13 | 1.43 | 0.20 | 0.04 | 4.29 | 3.03 | 2.82 | 0.38 | 1.488 | 1.136 | 135.92 | 20.8 |
| 11.9 | 0.92 | 1.44 | 0.01 | 0.12 | 3.72 | 3.31 | 2.75 | 0.19 | 1.439 | 1.132 | 136.53 | 21.2 |
| 12.0 | 0.86 | 1.06 | 0.09 | 0.10 | 4.30 | 3.64 | 2.89 | 0.51 | 1.473 | 1.225 | 148.96 | 23.0 |
| 12.1 | 0.31 | 0.81 | -0.22 | -0.08 | 4.37 | 3.86 | 2.60 | 0.48 | 1.401 | 1.288 | 158.02 | 24.9 |
| 12.2 | 0.16 | 0.18 | 0.05 | -0.10 | 4.13 | 3.90 | 2.48 | 0.52 | 1.349 | 1.300 | 160.71 | 24.9 |
| 12.3 | -0.73 | 0.20 | -0.18 | -0.37 | 3.94 | 3.10 | 2.34 | 0.46 | 1.204 | 1.299 | 161.94 | 26.0 |
| 12.4 | -0.53 | -0.43 | 0.11 | -0.53 | 3.47 | 3.39 | 2.36 | 0.17 | 1.184 | 1.298 | 163.09 | 26.3 |
| 12.5 | -0.57 | -0.47 | 0.00 | -0.36 | 3.39 | 3.05 | 2.34 | 0.01 | 1.140 | 1.284 | 162.68 | 26.6 |
| 12.6 | -0.99 | -0.50 | -0.20 | -0.42 | 3.37 | 3.06 | 2.56 | 0.06 | 1.115 | 1.344 | 171.63 | 28.8 |
| 12.7 | -0.92 | -0.62 | -0.31 | -0.32 | 2.85 | 2.65 | 2.15 | 0.00 | 1.002 | 1.273 | 163.84 | 28.6 |
| 12.8 | -1.04 | -0.50 | -0.38 | -0.32 | 2.96 | 2.58 | 2.28 | -0.02 | 1.011 | 1.289 | 167.28 | 29.0 |
| 12.9 | -1.19 | -0.63 | -0.27 | -0.33 | 2.40 | 2.42 | 1.94 | -0.13 | 0.911 | 1.236 | 161.64 | 29.7 |
| 13.0 | -1.05 | -0.62 | -0.33 | -0.18 | 2.52 | 2.05 | 2.00 | -0.14 | 0.901 | 1.215 | 160.07 | 29.0 |
| 13.1 | -1.03 | -0.37 | -0.31 | -0.18 | 1.93 | 1.87 | 1.85 | -0.15 | 0.836 | 1.127 | 149.58 | 28.1 |
| 13.2 | -0.90 | -0.29 | -0.30 | -0.14 | 1.81 | 1.88 | 1.78 | -0.25 | 0.834 | 1.092 | 146.13 | 27.2 |
| 13.3 | -0.84 | -0.32 | -0.29 | -0.04 | 1.68 | 1.95 | 1.67 | -0.16 | 0.821 | 1.076 | 145.04 | 26.9 |
| 13.4 | -0.70 | -0.32 | -0.25 | -0.01 | 1.53 | 1.80 | 1.56 | -0.20 | 0.794 | 1.026 | 139.36 | 25.9 |
| 13.5 | -0.68 | -0.36 | -0.19 | -0.04 | 1.50 | 1.72 | 1.52 | -0.09 | 0.782 | 1.009 | 138.04 | 25.6 |
| 13.6 | -0.46 | -0.29 | -0.16 | -0.01 | 1.30 | 1.70 | 1.46 | -0.21 | 0.779 | 0.953 | 131.41 | 23.9 |
| 13.7 | -0.34 | -0.28 | -0.22 | 0.00 | 1.33 | 1.62 | 1.41 | -0.10 | 0.775 | 0.938 | 130.26 | 23.2 |
| 13.8 | -0.22 | -0.36 | -0.10 | -0.02 | 1.31 | 1.45 | 1.32 | -0.14 | 0.759 | 0.896 | 125.37 | 22.1 |
| 13.9 | -0.24 | -0.30 | -0.10 | 0.03 | 1.33 | 1.43 | 1.36 | -0.15 | 0.768 | 0.894 | 126.00 | 21.8 |
| 14.0 | -0.28 | -0.18 | -0.05 | 0.04 | 1.30 | 1.29 | 1.22 | -0.15 | 0.746 | 0.851 | 120.80 | 20.9 |
| 14.1 | -0.25 | -0.12 | -0.04 | 0.09 | 1.22 | 1.26 | 1.12 | -0.05 | 0.732 | 0.820 | 117.12 | 20.3 |
| 14.2 | -0.19 | 0.00 | 0.16 | -0.03 | 1.13 | 1.23 | 1.06 | -0.03 | 0.752 | 0.759 | 109.23 | 17.6 |
| 14.5 | 0.18 | 0.07 | 0.19 | 0.20 | 1.39 | 1.35 | 1.39 | -0.03 | 0.875 | 0.786 | 115.56 | 15.5 |
| 15.0 | 0.08 | 0.18 | 0.20 | 0.05 | 0.97 | 0.97 | 0.99 | 0.01 | 0.757 | 0.644 | 97.92 | 13.6 |
| 15.5 | 0.25 | 0.24 | 0.20 | 0.01 | 0.87 | 0.95 | 0.96 | 0.03 | 0.770 | 0.601 | 94.35 | 11.8 |
| 16.0 | 0.38 | 0.39 | 0.35 | 0.05 | 0.91 | 0.88 | 0.87 | 0.04 | 0.817 | 0.543 | 87.98 | 9.2 |
| 16.5 | 0.45 | 0.41 | 0.48 | 0.06 | 0.87 | 0.79 | 0.74 | 0.06 | 0.825 | 0.483 | 80.69 | 7.4 |
| 17.0 | 0.54 | 0.50 | 0.63 | 0.01 | 0.82 | 0.74 | 0.77 | 0.06 | 0.870 | 0.447 | 77.02 | 5.9 |
| 17.5 | 0.57 | 0.67 | 0.66 | 0.00 | 0.83 | 0.69 | 0.79 | 0.10 | 0.905 | 0.427 | 75.80 | 5.0 |
| 18.0 | 0.59 | 0.71 | 0.72 | -0.05 | 0.80 | 0.77 | 0.82 | 0.08 | 0.927 | 0.429 | 78.29 | 4.9 |
| 18.5 | 0.69 | 0.76 | 0.75 | -0.05 | 0.87 | 0.82 | 0.82 | 0.02 | 0.960 | 0.435 | 81.66 | 4.8 |
| 19.0 | 0.58 | 0.74 | 0.74 | -0.09 | 0.88 | 0.86 | 0.82 | -0.02 | 0.945 | 0.451 | 86.94 | 5.3 |
| 19.5 | 0.70 | 0.78 | 0.83 | -0.06 | 0.82 | 0.83 | 0.81 | -0.01 | 0.972 | 0.421 | 83.26 | 4.4 |
| 20.0 | 0.68 | 0.81 | 0.83 | -0.07 | 0.80 | 0.81 | 0.81 | 0.01 | 0.973 | 0.414 | 83.97 | 4.3 |
| 20.5 | 0.63 | 0.87 | 0.82 | -0.09 | 0.83 | 1.14 | 0.82 | -0.05 | 0.996 | 0.466 | 96.83 | 5.3 |
| 21.0 | 0.61 | 0.63 | 0.75 | -0.05 | 0.82 | 0.91 | 0.91 | 0.00 | 0.939 | 0.469 | 99.91 | 5.7 |
| 21.5 | 0.77 | 0.77 | 0.76 | -0.01 | 0.89 | 0.84 | 0.96 | -0.05 | 0.986 | 0.453 | 98.73 | 5.0 |
| 22.0 | 0.74 | 0.72 | 0.77 | 0.03 | 0.83 | 0.88 | 0.91 | -0.03 | 0.973 | 0.448 | 99.98 | 4.9 |
| 22.5 | 0.69 | 0.85 | 0.83 | -0.03 | 1.03 | 0.97 | 1.11 | 0.04 | 1.022 | 0.508 | 115.83 | 6.0 |
| 23.0 | 0.50 | 0.63 | 0.53 | 0.01 | 1.06 | 1.06 | 1.26 | 0.01 | 0.951 | 0.593 | 138.27 | 8.5 |

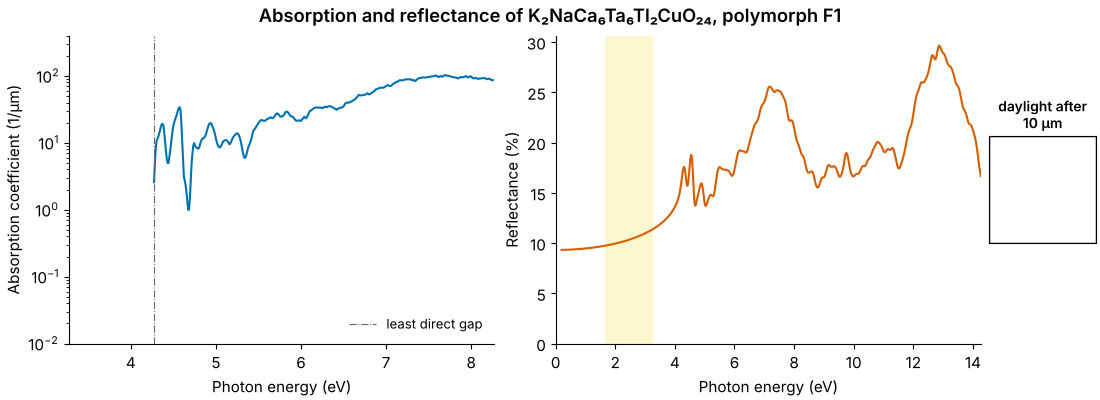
Ordering F1-19 (Cm). The absorption coefficient of the mean permittivity (left), and the reflectance face on as a mean over polarisations, smoothed by 0.05 eV (middle), moved up by 0.85 eV to HSE06's gap. Yellow marks the visible range. The square is the colour of daylight after 10 µm of the crystal, with no loss to reflection.

Daylight that has passed 10 µm of the crystal has the CIELAB coordinates L* 100, a* 0, b* 0, which is colourless. With no shift it has L* 100, a* 0, b* 0, which is colourless. Daylight and the eye are the CIE's standards, D65 and the observer of 1931. Excitons, which are left out, absorb below the gap, and so could colour it.

These are the most prominent peaks of the mean ε₂ between bands below 14 eV, after smoothing by 0.1 eV. The shares are those of the transitions within 0.25 eV of each, by the shells on which they start and end.

| Energy (eV) | ε₂ | Largest shares |
| --- | --- | --- |
| 4.50 | 1.44 | Cu d → Tl p 14% and Cu d → Ta d 14% |
| 4.94 | 1.14 | Cu d → Ta d 16%, Cu d → Tl p 12% and O p → Ta d 9% |
| 7.22 | 5.33 | O p → Ta d 48% and O p → O p 15% |
| 12.08 | 3.52 | O p → Ca d 39%, O p → Ta d 16% and O p → O p 11% |

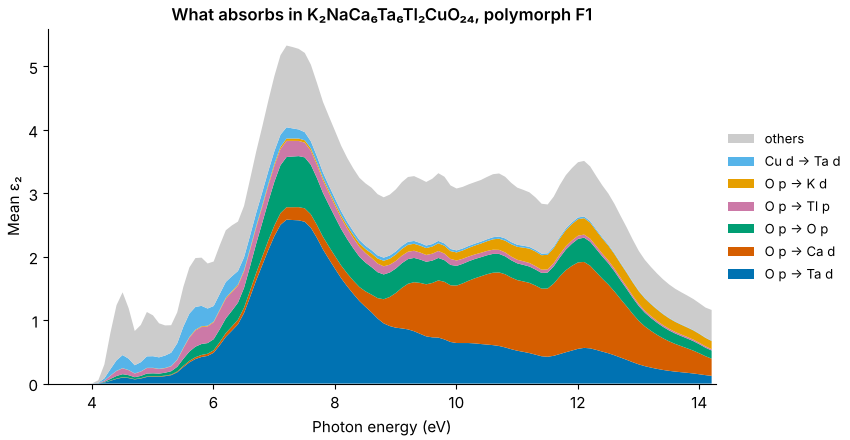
Ordering F1-19 (Cm). The mean ε₂, moved up by 0.85 eV to HSE06's gap, smoothed by 0.1 eV and split by the shells on which its transitions start and end. The shares are those at the coarser mesh's points, by the states' weights in the atoms' spheres.

#### Energy loss and films

A fast electron loses energy in proportion to −Im(1/ε), which peaks at a plasmon, where ε₁ passes through zero. A peak at which ε₁ stays far from zero comes from transitions between bands, and the main plasmon can lie above the range shown. Local fields, which are left out, move such peaks, and transitions above 30 eV count here only by their static part.

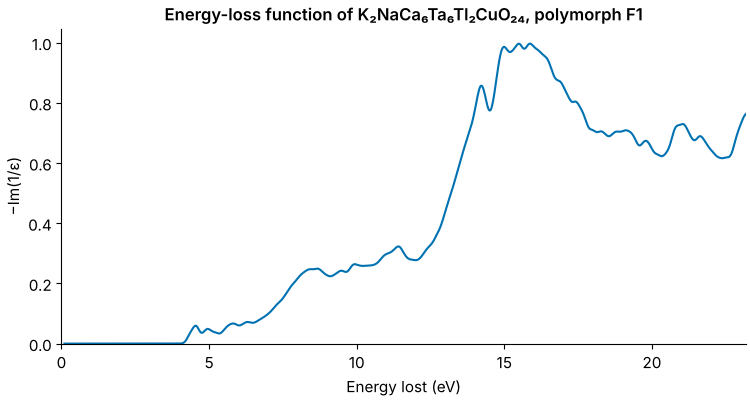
Ordering F1-19 (Cm). The loss function of the mean permittivity, as fast electrons would see it at small angles, moved up by 0.85 eV to HSE06's gap, smoothed by 0.1 eV.

| Peak (eV) | −Im(1/ε) | ε₁ there | ε₂ there |
| --- | --- | --- | --- |
| 15.86 | 1.00 | 0.30 | 0.87 |
| 21.04 | 0.73 | 0.64 | 0.88 |

A free-standing film of thickness d passes the share |(1 − r²) e^(iδ) / (1 − r² e^(2iδ))|² of the light, with r = (√ε − 1)/(√ε + 1) and δ = 2π √ε d/λ. The table gives it in %, for the mean permittivity.

| Wavelength (nm) | 50 nm | 200 nm | 1000 nm |
| --- | --- | --- | --- |
| 193 | 14.1 | 0.1 | 0.0 |
| 248 | 48.0 | 7.5 | 0.0 |
| 355 | 63.5 | 70.6 | 62.7 |
| 405 | 64.2 | 99.6 | 90.6 |
| 486 | 68.0 | 68.4 | 99.2 |
| 589 | 73.4 | 74.8 | 67.3 |
| 656 | 76.5 | 88.9 | 90.2 |
| 1064 | 88.4 | 77.6 | 69.0 |
| 1550 | 94.0 | 68.6 | 69.5 |
| 2500 | 97.6 | 77.0 | 68.7 |

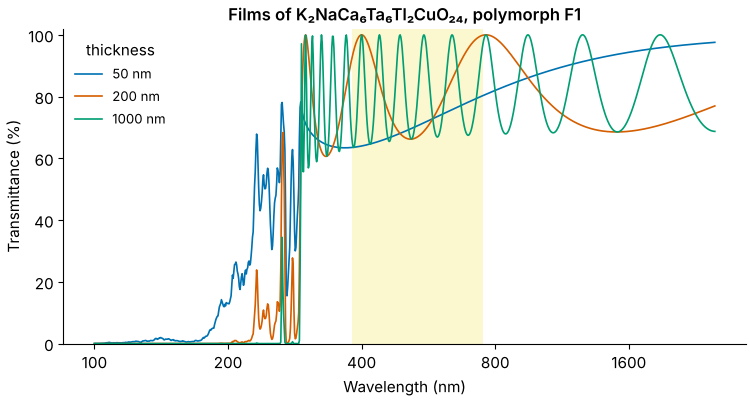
Ordering F1-19 (Cm). The transmittance of free-standing films of fine grains, with their interference fringes, moved up by 0.85 eV to HSE06's gap. Yellow marks the visible range.

#### Refractive index

Under the gap the principal indices are the roots of the tensor's eigenvalues, and the birefringence is the greatest less the least. The lattice's part, which lowers the index in the infrared, is left out.

| Wavelength (nm) | Least | Middle | Greatest | Mean | Birefringence |
| --- | --- | --- | --- | --- | --- |
| 355 | 2.031 | 2.034 | 2.084 | 2.050 | 0.053 |
| 405 | 1.979 | 1.988 | 2.021 | 1.996 | 0.042 |
| 486 | 1.938 | 1.949 | 1.973 | 1.953 | 0.036 |
| 589 | 1.912 | 1.924 | 1.945 | 1.927 | 0.032 |
| 656 | 1.902 | 1.914 | 1.934 | 1.917 | 0.031 |
| 1064 | 1.879 | 1.890 | 1.908 | 1.892 | 0.029 |
| 1550 | 1.872 | 1.883 | 1.900 | 1.885 | 0.028 |
| 2500 | 1.868 | 1.879 | 1.896 | 1.881 | 0.028 |
| 5000 | 1.866 | 1.878 | 1.894 | 1.879 | 0.028 |

The Abbe number is (n₅₈₉ − 1)/(n₄₈₆ − n₆₅₆) = 0.9267/0.03671 = 25. Infrared phonons and excitons, which are missing, would both lower it.

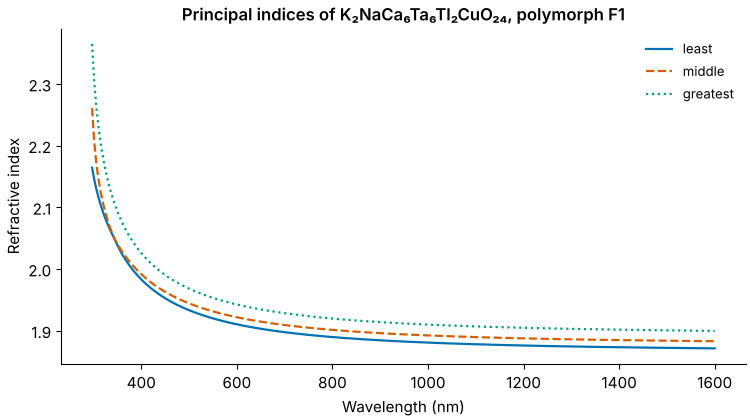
Ordering F1-19 (Cm). The three principal refractive indices where the crystal doesn't absorb by direct transitions, moved up by 0.85 eV to HSE06's gap. The lattice's part is left out.

Up to 3.20 eV the mean permittivity fits Sellmeier's form n² = 2.1940 + 1.3357 λ²/(λ² − 0.04170), with λ in µm, and misses by 4.6e-04 as a root mean square. From it come the group index, n − λ dn/dλ, and the dispersion of the group velocity, λ³/(2πc²) d²n/dλ². The lattice's part, which turns the dispersion negative in the infrared, is left out.

| Wavelength (nm) | Index | Group index | Dispersion (fs²/mm) |
| --- | --- | --- | --- |
| 405 | 1.996 | 2.302 | 924 |
| 486 | 1.953 | 2.132 | 577 |
| 589 | 1.927 | 2.034 | 392 |
| 656 | 1.917 | 1.999 | 326 |
| 1064 | 1.892 | 1.920 | 166 |
| 1550 | 1.885 | 1.898 | 107 |
| 2500 | 1.881 | 1.886 | 64 |

#### Excitons

The gap is indirect, so this is the exciton between the two band edges, and not the one that light makes directly. The band structure's run gave the edges' curvatures along x, y and z, as inverse masses in units of the free electron's: 0.084, 0.063, 0.315 for holes and 0.394, 0.252, 0.241 for electrons. Their means are 0.154 and 0.296, so the reduced mass is μ = 1/(0.154 + 0.296) = 2.224. With the electronic permittivity ε = 3.53, the hydrogen model binds an exciton by 13.606 eV × μ/ε² = 2429 meV, at a radius of 0.529 Å × ε/μ = 0.8 Å. That radius is under 8 Å, the least at which the model is trusted here, so the number only says that the exciton is tightly bound.

#### Error bars

Each value was found again from the coarser mesh's spectrum, and with the gap raised by its own error bar. Its error bar is the root of the sum of the two changes' squares. That covers the sampling of the Brillouin zone alone. The last column has each value with r²SCAN+rVV10's own gap, and so shows how much it hangs on the functional. Neither covers excitons, local fields or the lattice's motion.

|  | Finer mesh | Coarser mesh | Gap raised by its error bar | ± | With no shift |
| --- | --- | --- | --- | --- | --- |
| Mean electronic permittivity after the shift | 3.529 | 3.544 | 3.521 | 0.017 | 3.801 |
| Least principal permittivity | 3.480 | 3.492 | 3.472 | 0.014 | 3.743 |
| Greatest principal permittivity | 3.585 | 3.597 | 3.576 | 0.015 | 3.867 |
| Mean index at 589 nm | 1.9267 | 1.9306 | 1.9240 | 0.0048 | 2.0240 |
| Birefringence at 589 nm without local fields | 0.0324 | 0.0325 | 0.0322 | 0.0002 | 0.0418 |
| Abbe number | 25.2 | 25.4 | 25.6 | 0.3 | 16.1 |
| Energy at which absorption first reaches 1 per µm (eV) | 4.273 | 4.273 | 4.302 | 0.029 | 3.418 |
| Absorption 0.5 eV above the least direct gap (1/µm) | 8.47 | 9.40 | 8.61 | 0.94 | 7.03 |
| Absorption 1 eV above the least direct gap (1/µm) | 12.70 | 9.49 | 12.87 | 3.21 | 10.71 |
| Reflectance at 589 nm (%) | 10.03 | 10.08 | 9.99 | 0.07 | 11.47 |

The error bar of HSE06's gaps is the 0.0293 eV between its two meshes, and covers the mesh alone.

### Means over the orderings

The weights are scaled to add to one: 0.811 and 0.189. The spread is the weighted standard deviation, and the error bar is the weighted mean of the orderings' own.

|  | F1-1 (Cm) | F1-19 (Cm) | Weighted mean | Spread |
| --- | --- | --- | --- | --- |
| Gap in r²SCAN+rVV10 (eV) | 3.25 | 3.38 | 3.27 | 0.05 |
| Least direct gap in r²SCAN+rVV10 (eV) | 3.26 | 3.42 | 3.29 | 0.06 |
| Gap in HSE06 (eV) | 4.30 | 4.24 | 4.29 ± 0.03 | 0.02 |
| Least direct gap after the shift (eV) | 4.32 | 4.27 | 4.31 ± 0.03 | 0.02 |
| Change of the gap by spin–orbit coupling (eV) | -0.17 | -0.24 | -0.18 | 0.03 |
| Gap in HSE06 with r²SCAN's spin–orbit change (eV) | 4.13 | 3.99 | 4.10 ± 0.03 | 0.05 |
| Mean electronic permittivity after the shift | 3.47 | 3.53 | 3.48 ± 0.02 | 0.02 |
| Most that the missing bands could add to it, by the sum rule | 0.62 | 0.63 | 0.62 | 0.00 |
| Least principal permittivity | 3.34 | 3.48 | 3.37 ± 0.02 | 0.05 |
| Greatest principal permittivity | 3.60 | 3.58 | 3.60 ± 0.02 | 0.01 |
| Mean permittivity with no shift | 3.79 | 3.80 | 3.80 | 0.00 |
| Mean index at 589 nm | 1.906 | 1.927 | 1.910 ± 0.006 | 0.008 |
| Birefringence at 589 nm without local fields | 0.082 | 0.032 | 0.073 ± 0.001 | 0.019 |
| Abbe number | 28 | 25 | 27 ± 1 | 1 |
| Energy at which absorption first reaches 1 per µm (eV) | 4.33 | 4.27 | 4.32 ± 0.03 | 0.02 |
| Absorption 0.5 eV above the least direct gap (1/µm) | 0.0 | 8.5 | 1.6 ± 0.2 | 3.3 |
| Absorption 1 eV above the least direct gap (1/µm) | 14.2 | 12.7 | 13.9 ± 1.4 | 0.6 |
| Exciton's radius in the hydrogen model (Å) | 0.7 | 0.8 | 0.7 | 0.1 |
| Reflectance at 589 nm (%) | 9.7 | 10.0 | 9.8 ± 0.1 | 0.1 |

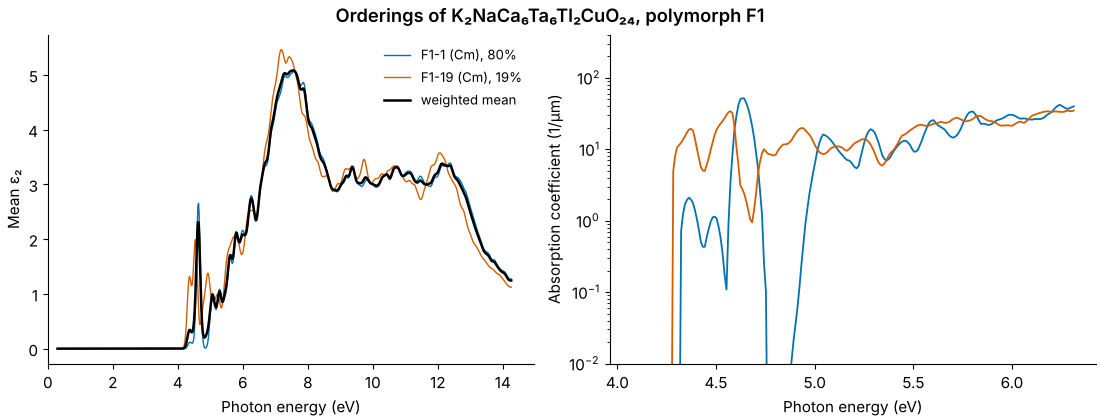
The mean ε₂ of each ordering, with the weight that it stands for at 300 K, and their weighted mean, smoothed by 0.05 eV (left), and each one's absorption near its edge (right). Any shift is each ordering's own.

### Limits

The shift rests on HSE06. Another hybrid can give another gap, which the error bars don't cover.

The exciton's radius is too small for the hydrogen model, so its binding is only a rough size.

Local fields differ between the axes, so they can change the birefringence by far more than its error bar here. A self-consistent response to a field includes them, and this spectrum doesn't.



Further known sources of error: the limited number of empty bands.

## Carrier masses of K2NaCa6Ta6Tl2CuO24 (F1)

The bands are VASP's, in r²SCAN, with a Hubbard U where the polymorph has one.

The values are those of one ordering, F1-1, which stands for 80% of the polymorph at 300 K. The other orderings are left out, and so is the scattering by disorder.

### The bands

The cell, in Å, is the one relaxed in r²SCAN+rVV10, with 42 atoms. Tensors below are in its Cartesian frame, directions in square brackets are the nearest short multiples of its vectors, within 8°, and k-points are fractions of its reciprocal vectors.

```
   -3.3244     0.0000     7.4227
    5.5089    -8.1239     0.0070
    5.5089     8.1239     0.0070
```

The density was found in r²SCAN without spin–orbit coupling, in VASP, with plane waves to 500 eV on a 4×3×3 mesh. rVV10, which serves the forces, is left out.

VASP printed these iterations, with the energy, its change and the residuals:

```
       N       E                     dE             d eps       ncg     rms          rms(c)
DAV:   1    -0.781344450532E+03   -0.78134E+03   -0.14622E+01  7096   0.232E+01    0.780E+01
DAV:   2    -0.780879947398E+03    0.46450E+00   -0.78792E+00  7760   0.316E+01    0.522E+01
DAV:   3    -0.782174011047E+03   -0.12941E+01   -0.11525E+01  7024   0.181E+01    0.220E+01
DAV:   4    -0.780637085172E+03    0.15369E+01   -0.37657E+00  7104   0.207E+01    0.232E+00
DAV:   5    -0.780690601073E+03   -0.53516E-01   -0.99844E-01  8976   0.370E+00    0.472E+00
DAV:   6    -0.780704029207E+03   -0.13428E-01   -0.14403E-01  8360   0.149E+00    0.338E+00
DAV:   7    -0.780704627704E+03   -0.59850E-03   -0.19190E-02  8928   0.626E-01    0.160E+00
DAV:   8    -0.780704317762E+03    0.30994E-03   -0.11284E-02  8256   0.673E-01    0.116E+00
DAV:   9    -0.780703811084E+03    0.50668E-03   -0.24001E-03  7616   0.322E-01    0.157E+00
DAV:  10    -0.780703715567E+03    0.95517E-04   -0.14834E-03  7800   0.139E-01    0.863E-01
DAV:  11    -0.780703593127E+03    0.12244E-03   -0.11278E-04  5224   0.663E-02    0.505E-01
DAV:  12    -0.780703489732E+03    0.10340E-03   -0.20402E-04  5608   0.111E-01    0.318E-01
DAV:  13    -0.780703499348E+03   -0.96165E-05   -0.12517E-04  4648   0.552E-02    0.165E-01
DAV:  14    -0.780703506582E+03   -0.72338E-05   -0.35872E-05  3976   0.403E-02
   1 F= -.78070351E+03 E0= -.78070351E+03  d E =-.230910E-26
```

Transport needs the bands' slopes within a few kT of each edge, which a uniform mesh smooths over where a valley is narrow. So the levels were found on a 6×6×6 mesh. No band bends sharply enough near an edge to need a finer spacing there. The mesh has 68 distinct k-points. 14 valence and 6 conduction bands come within 1.2 eV of the edges, and BoltzTraP2 fitted each by a Fourier series that reaches 95 Å in real space. The density, the levels and the fit took 8389 s on 16 CPUs (Intel Xeon).

These are the levels in eV that VASP returned at those k-points, beginning with the nearest to either edge. V1 is the highest valence level and C1 the lowest conduction level.

| k | V3 | V2 | V1 | C1 | C2 | C3 |
| --- | --- | --- | --- | --- | --- | --- |
| (0, 0, 0) | 2.8175 | 2.9273 | 3.0861 | 6.4109 | 7.1821 | 7.2617 |
| (0.167, 0, 0) | 2.8169 | 2.9275 | 3.0856 | 6.4387 | 7.1187 | 7.2694 |
| (0.333, 0, 0) | 2.8184 | 2.9283 | 3.0850 | 6.5005 | 7.0168 | 7.2684 |
| (0.5, 0, 0) | 2.8208 | 2.9290 | 3.0848 | 6.5366 | 6.9647 | 7.2745 |
| (0.5, 0.167, 0.333) | 2.7961 | 2.9453 | 3.0681 | 6.3647 | 7.0337 | 7.2428 |
| (0.5, 0, 0.5) | 2.7921 | 2.9468 | 3.0673 | 6.3673 | 7.0176 | 7.2441 |
| (0, 0, 0.167) | 2.8169 | 2.9318 | 3.0815 | 6.4227 | 7.1516 | 7.1997 |
| (0.167, 0, 0.167) | 2.8208 | 2.9322 | 3.0811 | 6.4773 | 7.0725 | 7.1750 |
| (0.167, 0, −0.167) | 2.8108 | 2.9321 | 3.0808 | 6.4038 | 7.1134 | 7.2797 |
| (0.333, 0, 0.167) | 2.8201 | 2.9334 | 3.0802 | 6.5152 | 6.9922 | 7.1749 |
| (0.333, 0, −0.167) | 2.8080 | 2.9330 | 3.0799 | 6.4341 | 7.0469 | 7.2866 |
| (0.5, 0, 0.167) | 2.8135 | 2.9340 | 3.0798 | 6.4896 | 6.9938 | 7.1997 |
| (0.167, 0.167, 0.167) | 2.8251 | 2.9351 | 3.0783 | 6.4634 | 7.0412 | 7.1452 |
| (0, 0.167, −0.167) | 2.8081 | 2.9389 | 3.0778 | 6.4214 | 7.1394 | 7.2690 |
| (0.333, 0.167, 0.167) | 2.8207 | 2.9370 | 3.0777 | 6.4505 | 7.0296 | 7.1218 |
| (0, 0.167, 0.167) | 2.8202 | 2.9337 | 3.0776 | 6.4321 | 7.0785 | 7.1791 |
| (0.167, 0.167, −0.167) | 2.8072 | 2.9388 | 3.0764 | 6.4441 | 7.1037 | 7.2585 |
| (0.5, 0.167, 0.167) | 2.8093 | 2.9373 | 3.0764 | 6.4088 | 7.0242 | 7.1894 |
| (0.167, −0.167, −0.167) | 2.8109 | 2.9339 | 3.0760 | 6.3921 | 7.1056 | 7.1894 |
| (0.333, −0.167, −0.167) | 2.8046 | 2.9356 | 3.0754 | 6.3816 | 7.0554 | 7.2476 |
| (0.333, 0.167, −0.167) | 2.8051 | 2.9394 | 3.0741 | 6.4939 | 7.0278 | 7.2587 |
| (0.5, 0.167, −0.167) | 2.8039 | 2.9399 | 3.0733 | 6.5221 | 6.9862 | 7.2680 |
| (0, 0, 0.333) | 2.8133 | 2.9398 | 3.0731 | 6.4300 | 7.0861 | 7.1583 |
| (0.333, −0.333, −0.167) | 2.7958 | 2.9436 | 3.0665 | 6.3765 | 7.0673 | 7.1617 |
| (0.167, 0, 0.333) | 2.8143 | 2.9403 | 3.0726 | 6.4570 | 7.0596 | 7.1241 |
| (0.167, 0, −0.333) | 2.8061 | 2.9409 | 3.0725 | 6.3932 | 7.0842 | 7.1976 |
| (0.167, 0.167, 0.333) | 2.8126 | 2.9429 | 3.0722 | 6.4112 | 7.0663 | 7.1648 |
| (0.333, 0, 0.333) | 2.8074 | 2.9421 | 3.0717 | 6.4435 | 7.0416 | 7.1123 |
| (0.333, 0, −0.333) | 2.7990 | 2.9422 | 3.0713 | 6.3822 | 7.0405 | 7.2595 |
| (0.333, 0.333, 0.333) | 2.7901 | 2.9515 | 3.0659 | 6.3782 | 7.0590 | 7.2697 |
| (0, 0.167, −0.333) | 2.8018 | 2.9468 | 3.0710 | 6.4324 | 7.1055 | 7.2225 |
| (0.5, 0, 0.333) | 2.7992 | 2.9429 | 3.0710 | 6.4057 | 7.0207 | 7.1881 |
| (0, 0.167, 0.333) | 2.8112 | 2.9410 | 3.0709 | 6.4239 | 7.0648 | 7.1740 |
| (0.333, 0.167, 0.333) | 2.8053 | 2.9451 | 3.0709 | 6.3818 | 7.0510 | 7.1785 |
| (0.167, 0.167, −0.333) | 2.7984 | 2.9478 | 3.0702 | 6.4148 | 7.0811 | 7.2773 |
| (0, 0, 0.5) | 2.8097 | 2.9427 | 3.0695 | 6.4245 | 7.0680 | 7.1489 |
| (0.167, 0.333, 0.333) | 2.7978 | 2.9495 | 3.0693 | 6.3972 | 7.0676 | 7.2486 |
| (0.167, 0.167, 0.5) | 2.7999 | 2.9487 | 3.0691 | 6.3959 | 7.0654 | 7.2281 |
| (0.167, 0, 0.5) | 2.8056 | 2.9441 | 3.0690 | 6.4093 | 7.0753 | 7.1363 |
| (0.333, 0.167, 0.5) | 2.7920 | 2.9502 | 3.0663 | 6.3807 | 7.0425 | 7.2699 |
| (0.333, 0, 0.5) | 2.7969 | 2.9461 | 3.0680 | 6.3808 | 7.0442 | 7.1710 |
| (0, 0.5, 0.5) | 2.7848 | 2.9554 | 3.0684 | 6.4616 | 7.0809 | 7.2703 |
| (0, 0.167, 0.5) | 2.8015 | 2.9465 | 3.0683 | 6.4264 | 7.0777 | 7.1864 |
| (0, 0.333, 0.333) | 2.7962 | 2.9473 | 3.0682 | 6.4251 | 7.0757 | 7.2178 |
| (0.167, 0.333, −0.167) | 2.8005 | 2.9462 | 3.0681 | 6.4711 | 7.0892 | 7.1675 |
| (0, 0.333, −0.333) | 2.7909 | 2.9542 | 3.0680 | 6.4464 | 7.0943 | 7.2684 |
| (0.167, −0.333, −0.167) | 2.8035 | 2.9414 | 3.0679 | 6.4062 | 7.0843 | 7.1450 |
| (0, 0.333, 0.5) | 2.7883 | 2.9531 | 3.0676 | 6.4451 | 7.0820 | 7.2524 |
| (0.167, 0.333, 0.5) | 2.7873 | 2.9545 | 3.0669 | 6.4272 | 7.0735 | 7.2766 |
| (0.333, 0.167, −0.333) | 2.7921 | 2.9483 | 3.0669 | 6.4325 | 7.0474 | 7.2601 |
| (0.167, 0.5, 0.5) | 2.7777 | 2.9550 | 3.0653 | 6.4648 | 7.0850 | 7.2679 |
| (0.167, 0.333, −0.333) | 2.7873 | 2.9538 | 3.0652 | 6.4570 | 7.0890 | 7.2547 |
| (0.333, 0.333, −0.167) | 2.7936 | 2.9471 | 3.0650 | 6.4930 | 7.0309 | 7.1729 |
| (0.167, 0.5, −0.167) | 2.7961 | 2.9464 | 3.0647 | 6.4436 | 7.0780 | 7.1371 |
| (0.5, 0.167, −0.333) | 2.7885 | 2.9482 | 3.0646 | 6.4713 | 7.0223 | 7.1978 |
| (0.167, −0.333, −0.333) | 2.7889 | 2.9469 | 3.0632 | 6.4366 | 7.0773 | 7.1736 |
| (0.167, 0.5, −0.333) | 2.7803 | 2.9519 | 3.0630 | 6.4664 | 7.0872 | 7.2133 |
| (0.5, 0.167, 0.5) | 2.7848 | 2.9502 | 3.0630 | 6.3949 | 7.0379 | 7.1924 |
| (0.333, 0.5, −0.167) | 2.7874 | 2.9486 | 3.0622 | 6.4272 | 7.0681 | 7.1202 |
| (0.5, 0.333, 0.333) | 2.7810 | 2.9511 | 3.0611 | 6.3874 | 7.0610 | 7.1967 |
| (0.333, 0.333, 0.5) | 2.7762 | 2.9548 | 3.0617 | 6.4287 | 7.0713 | 7.2504 |
| (0.333, 0.333, −0.333) | 2.7775 | 2.9536 | 3.0599 | 6.4801 | 7.0618 | 7.2501 |
| (0.333, −0.333, −0.333) | 2.7815 | 2.9488 | 3.0595 | 6.4178 | 7.0815 | 7.1401 |
| (0.333, 0.5, 0.5) | 2.7631 | 2.9544 | 3.0590 | 6.4731 | 7.0825 | 7.2545 |
| (0.333, 0.5, −0.333) | 2.7697 | 2.9526 | 3.0576 | 6.4709 | 7.0681 | 7.1988 |
| (0.5, 0.333, −0.333) | 2.7711 | 2.9538 | 3.0575 | 6.4929 | 7.0385 | 7.2603 |
| (0.5, 0.333, 0.5) | 2.7665 | 2.9541 | 3.0572 | 6.4508 | 7.0643 | 7.2058 |
| (0.5, 0.5, 0.5) | 2.7553 | 2.9542 | 3.0560 | 6.4783 | 7.0692 | 7.2584 |

BoltzTraP2 returned 3.0861 eV for the valence band's top and 6.3632 eV for the conduction band's bottom. Their difference is a gap of 3.277 eV, against 3.249 eV in the run that relaxed the cell, which had rVV10 and other settings. A semilocal gap is too narrow, and a hybrid functional widens it by mixing in exact exchange. In separate runs in our DFT code, the dielectric-dependent hybrid of r²SCAN made this state's gap 1.755 eV wider than r²SCAN did, so for transport the two sides were moved that much further apart. That matters only for carriers that heat excites across it, and leaves the masses as they are.

A series can swing between its points, so 40 further k-points beside the edges were calculated and kept out of the fit:

| k | V1 calculated | V1 fitted | C1 calculated | C1 fitted |
| --- | --- | --- | --- | --- |
| (0.005, −0.012, −0.007) | 3.0861 | 3.0861 | 6.4109 | 6.4109 |
| (−0.026, −0.009, 0.019) | 3.0860 | 3.0860 | 6.4112 | 6.4113 |
| (−0.016, 0.032, −0.047) | 3.0855 | 3.0855 | 6.4123 | 6.4124 |
| (−0.068, 0.059, 0.038) | 3.0850 | 3.0850 | 6.4079 | 6.4080 |
| (0.005, −0.012, 0.159) | 3.0819 | 3.0818 | 6.4223 | 6.4223 |
| (−0.026, −0.009, 0.185) | 3.0806 | 3.0805 | 6.4177 | 6.4176 |
| (−0.016, 0.032, 0.12) | 3.0834 | 3.0834 | 6.4166 | 6.4166 |
| (−0.068, 0.059, 0.205) | 3.0787 | 3.0787 | 6.4112 | 6.4111 |
| (0.171, −0.012, −0.007) | 3.0856 | 3.0855 | 6.4349 | 6.4349 |
| (0.14, −0.009, 0.019) | 3.0857 | 3.0856 | 6.4335 | 6.4336 |
| (0.15, 0.032, −0.047) | 3.0851 | 3.0850 | 6.4303 | 6.4304 |
| (0.099, 0.059, 0.038) | 3.0851 | 3.0851 | 6.4402 | 6.4405 |
| (0.338, −0.012, −0.007) | 3.0849 | 3.0849 | 6.4957 | 6.4958 |
| (0.307, −0.009, 0.019) | 3.0850 | 3.0850 | 6.4941 | 6.4941 |
| (0.317, 0.032, −0.047) | 3.0843 | 3.0843 | 6.4888 | 6.4890 |
| (0.265, 0.059, 0.038) | 3.0845 | 3.0845 | 6.5022 | 6.5019 |
| (0.338, −0.012, 0.493) | 3.0678 | 3.0678 | 6.3838 | 6.3838 |
| (0.307, −0.009, −0.481) | 3.0681 | 3.0680 | 6.3827 | 6.3827 |
| (0.317, 0.032, 0.453) | 3.0689 | 3.0689 | 6.3874 | 6.3875 |
| (0.265, 0.059, −0.462) | 3.0690 | 3.0690 | 6.3802 | 6.3803 |
| (0.338, 0.322, 0.326) | 3.0663 | 3.0663 | 6.3749 | 6.3748 |
| (0.307, 0.325, 0.352) | 3.0663 | 3.0664 | 6.3814 | 6.3814 |
| (0.317, 0.365, 0.286) | 3.0667 | 3.0668 | 6.3768 | 6.3768 |
| (0.265, 0.392, 0.371) | 3.0656 | 3.0656 | 6.4042 | 6.4043 |
| (0.338, −0.345, −0.174) | 3.0656 | 3.0656 | 6.3787 | 6.3787 |
| (0.307, −0.342, −0.148) | 3.0670 | 3.0670 | 6.3794 | 6.3794 |
| (0.317, −0.302, −0.214) | 3.0657 | 3.0657 | 6.3807 | 6.3807 |
| (0.265, −0.274, −0.129) | 3.0713 | 3.0713 | 6.3786 | 6.3786 |
| (−0.495, −0.012, −0.007) | 3.0847 | 3.0848 | 6.5362 | 6.5362 |
| (0.474, −0.009, 0.019) | 3.0847 | 3.0847 | 6.5360 | 6.5360 |
| (0.484, 0.032, −0.047) | 3.0840 | 3.0840 | 6.5342 | 6.5342 |
| (0.432, 0.059, 0.038) | 3.0841 | 3.0841 | 6.5307 | 6.5302 |
| (−0.495, −0.012, 0.493) | 3.0673 | 3.0673 | 6.3676 | 6.3677 |
| (0.474, −0.009, −0.481) | 3.0674 | 3.0673 | 6.3674 | 6.3674 |
| (0.484, 0.032, 0.453) | 3.0677 | 3.0676 | 6.3682 | 6.3682 |
| (0.432, 0.059, −0.462) | 3.0672 | 3.0671 | 6.3731 | 6.3731 |
| (−0.495, 0.155, 0.326) | 3.0688 | 3.0688 | 6.3661 | 6.3660 |
| (0.474, 0.158, 0.352) | 3.0680 | 3.0680 | 6.3651 | 6.3651 |
| (0.484, 0.199, 0.286) | 3.0693 | 3.0693 | 6.3662 | 6.3662 |
| (0.432, 0.226, 0.371) | 3.0655 | 3.0656 | 6.3675 | 6.3676 |

Over all the bands, weighted by how near each level is to its edge, the root mean square miss is 0.1 meV. The series overshoots the calculated edges by 2 meV at most.

### Valleys and band edges

A valley is a minimum of a band's distance from the gap. Minima with a barrier of under 15 meV between them count as one valley, which is placed at a point of symmetry if it holds one, and its depth is that of its lowest point. These lie within 0.3 eV of their edge. Copies are those that symmetry makes, less any that are joined in that way, and more copies or bands hold more carriers at the same energy.

| Carriers | k | Depth (eV) | Copies | Bands |
| --- | --- | --- | --- | --- |
| holes | (0, 0, 0) | 0.000 | 1 | 1 |
| holes | (0, 0.5, 0.5) | 0.130 | 1 | 1 |
| holes | (0.5, 0, 0) | 0.260 | 1 | 1 |
| electrons | (0.5, 0.5, 0) | 0.000 | 1 | 1 |

The highest valence band is 0.03 eV wide among the calculated points, and the lowest conduction band 0.17 eV.

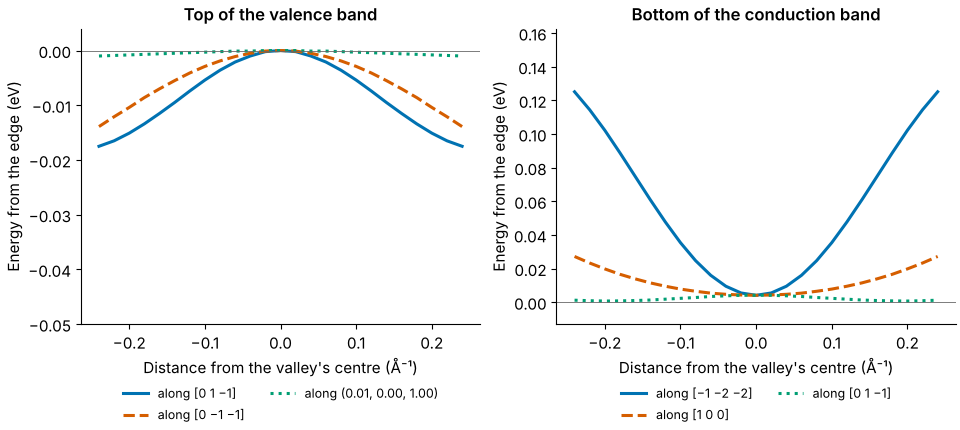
The interpolated bands of K2NaCa6Ta6Tl2CuO24 (F1) near each edge, in r²SCAN, along the three principal axes of that side's conductivity. Thick lines are the band at the edge, and thin ones any of the next three that come into view. The two panels have their own scales.

The band at the holes' edge, in eV from that edge, through k = (0, 0, 0):

| Distance (Å⁻¹) | Along [0 1 −1] | Along [0 −1 −1] | Along (0.01, 0.00, 1.00) |
| --- | --- | --- | --- |
| −0.24 | −0.0175 | −0.0139 | −0.0010 |
| −0.22 | −0.0165 | −0.0121 | −0.0009 |
| −0.20 | −0.0151 | −0.0104 | −0.0008 |
| −0.18 | −0.0134 | −0.0086 | −0.0007 |
| −0.16 | −0.0115 | −0.0070 | −0.0006 |
| −0.14 | −0.0095 | −0.0055 | −0.0005 |
| −0.12 | −0.0074 | −0.0041 | −0.0004 |
| −0.10 | −0.0054 | −0.0029 | −0.0003 |
| −0.08 | −0.0036 | −0.0019 | −0.0002 |
| −0.06 | −0.0021 | −0.0011 | −0.0001 |
| −0.04 | −0.0010 | −0.0005 | −0.0001 |
| −0.02 | −0.0002 | −0.0001 | 0.0000 |
| 0.00 | 0.0000 | 0.0000 | 0.0000 |
| 0.02 | −0.0002 | −0.0001 | 0.0000 |
| 0.04 | −0.0010 | −0.0005 | −0.0001 |
| 0.06 | −0.0021 | −0.0011 | −0.0001 |
| 0.08 | −0.0036 | −0.0019 | −0.0002 |
| 0.10 | −0.0054 | −0.0029 | −0.0003 |
| 0.12 | −0.0074 | −0.0041 | −0.0004 |
| 0.14 | −0.0095 | −0.0055 | −0.0005 |
| 0.16 | −0.0115 | −0.0070 | −0.0006 |
| 0.18 | −0.0134 | −0.0086 | −0.0007 |
| 0.20 | −0.0151 | −0.0104 | −0.0008 |
| 0.22 | −0.0165 | −0.0121 | −0.0009 |
| 0.24 | −0.0175 | −0.0139 | −0.0010 |

Its rise is its mean move away from the gap at ±0.04 Å⁻¹, and a parabola has m/mₑ = 3.81 eV Å² × k² over that rise. These masses are the fitted series' at this one point, and the next section's average over all the warm carriers.

| Along | Rise (meV) | Mass (mₑ) |
| --- | --- | --- |
| [0 1 −1] | 1.00 | 6.1 |
| [0 −1 −1] | 0.50 | 12 |
| (0.01, 0.00, 1.00) | 0.10 | flat |

The band at the electrons' edge, in eV from that edge, through k = (0.5, 0.5, 0):

| Distance (Å⁻¹) | Along [−1 −2 −2] | Along [1 0 0] | Along [0 1 −1] |
| --- | --- | --- | --- |
| −0.24 | 0.1251 | 0.0272 | 0.0012 |
| −0.22 | 0.1144 | 0.0233 | 0.0009 |
| −0.20 | 0.1022 | 0.0198 | 0.0007 |
| −0.18 | 0.0888 | 0.0166 | 0.0008 |
| −0.16 | 0.0749 | 0.0139 | 0.0010 |
| −0.14 | 0.0610 | 0.0115 | 0.0013 |
| −0.12 | 0.0477 | 0.0095 | 0.0018 |
| −0.10 | 0.0354 | 0.0078 | 0.0023 |
| −0.08 | 0.0247 | 0.0065 | 0.0028 |
| −0.06 | 0.0160 | 0.0054 | 0.0034 |
| −0.04 | 0.0095 | 0.0047 | 0.0038 |
| −0.02 | 0.0055 | 0.0043 | 0.0041 |
| 0.00 | 0.0041 | 0.0041 | 0.0041 |
| 0.02 | 0.0055 | 0.0043 | 0.0041 |
| 0.04 | 0.0095 | 0.0047 | 0.0038 |
| 0.06 | 0.0160 | 0.0054 | 0.0034 |
| 0.08 | 0.0247 | 0.0065 | 0.0028 |
| 0.10 | 0.0354 | 0.0078 | 0.0023 |
| 0.12 | 0.0477 | 0.0095 | 0.0018 |
| 0.14 | 0.0610 | 0.0115 | 0.0013 |
| 0.16 | 0.0749 | 0.0139 | 0.0010 |
| 0.18 | 0.0888 | 0.0166 | 0.0008 |
| 0.20 | 0.1022 | 0.0198 | 0.0007 |
| 0.22 | 0.1144 | 0.0233 | 0.0009 |
| 0.24 | 0.1251 | 0.0272 | 0.0012 |

Its rises and masses are found in the same way.

| Along | Rise (meV) | Mass (mₑ) |
| --- | --- | --- |
| [−1 −2 −2] | 5.40 | 1.1 |
| [1 0 0] | 0.60 | 10 |
| [0 1 −1] | −0.30 | bends towards the gap |

### Effective masses

The mass that counts for conduction averages over every valley and band that the carriers occupy. With one time τ between collisions, σ = ne²τ/m, so the calculated σ/τ and n give the tensor 1/m without any knowledge of τ.

For holes at 300 K, BoltzTraP2 returned these densities and conductivities, with σ/τ in 10¹⁶ S/(m s):

| Fermi level into the band (eV) | Holes per cm³ | xx | xy | xz | yy | yz | zz |
| --- | --- | --- | --- | --- | --- | --- | --- |
| −0.310 | 1.04×10¹⁶ | 0.0002 | 0.0000 | 0.0000 | 0.0005 | 0.0000 | 0.0000 |
| −0.290 | 2.25×10¹⁶ | 0.0004 | 0.0000 | 0.0000 | 0.0011 | 0.0000 | 0.0001 |
| −0.270 | 4.87×10¹⁶ | 0.0010 | 0.0000 | 0.0000 | 0.0024 | 0.0000 | 0.0002 |
| −0.250 | 1.06×10¹⁷ | 0.0021 | 0.0000 | 0.0000 | 0.0052 | 0.0000 | 0.0004 |
| −0.230 | 2.29×10¹⁷ | 0.0045 | 0.0000 | 0.0000 | 0.0112 | 0.0000 | 0.0009 |
| −0.210 | 4.96×10¹⁷ | 0.0097 | 0.0000 | 0.0000 | 0.0243 | 0.0000 | 0.0019 |
| −0.190 | 1.07×10¹⁸ | 0.0211 | 0.0000 | −0.0001 | 0.0527 | 0.0000 | 0.0041 |
| −0.170 | 2.33×10¹⁸ | 0.0457 | 0.0000 | −0.0002 | 0.1142 | 0.0000 | 0.0089 |
| −0.150 | 5.04×10¹⁸ | 0.0989 | 0.0000 | −0.0004 | 0.2470 | 0.0000 | 0.0193 |
| −0.130 | 1.09×10¹⁹ | 0.2135 | 0.0000 | −0.0009 | 0.5331 | 0.0000 | 0.0418 |
| −0.110 | 2.35×10¹⁹ | 0.4585 | 0.0000 | −0.0019 | 1.1446 | 0.0000 | 0.0900 |
| −0.090 | 5.05×10¹⁹ | 0.9741 | 0.0000 | −0.0039 | 2.4312 | 0.0000 | 0.1921 |

Between those rows, the 1.0×10¹⁷ holes per cm³ of a net doping of 10¹⁷ have this σ/τ, in the same unit:

```
    0.001965     0.000000    -0.000008
    0.000000     0.004908     0.000000
   -0.000008     0.000000     0.000384
```

Dividing by ne²/mₑ = 0.2818, also in that unit, gives 1/m in 1/mₑ:

```
    0.00697     0.00000    -0.00003
    0.00000     0.01742     0.00000
   -0.00003     0.00000     0.00136
```

Its principal masses are over 30 along [0 −1 1], over 30 along [0 1 1] and over 30 along (0.01, 0.00, 1.00). The conductivity mass of grains side by side is their harmonic mean, 116 mₑ, which says only that the band is flat and its carriers are localised. The Fermi level lies 0.251 eV from the edge, inside the gap, where one parabolic band of free electrons would hold 1.50×10¹⁵ per cm³. The density-of-states mass is therefore (1.00×10¹⁷/1.50×10¹⁵)^(2/3) = 16.4 mₑ.

With four different tenths of the k-points left out of the fit, though never the two at the edges, the conductivity mass is 117.6, 117.1, 116.6 and 116.7. Its largest change, 1.1 mₑ, is taken as the error from the sampling.

For electrons at 300 K, BoltzTraP2 returned these densities and conductivities, with σ/τ in 10¹⁶ S/(m s):

| Fermi level into the band (eV) | Electrons per cm³ | xx | xy | xz | yy | yz | zz |
| --- | --- | --- | --- | --- | --- | --- | --- |
| −0.270 | 1.39×10¹⁶ | 0.0182 | 0.0000 | 0.0052 | 0.0004 | 0.0000 | 0.0050 |
| −0.250 | 3.01×10¹⁶ | 0.0396 | 0.0000 | 0.0113 | 0.0008 | 0.0000 | 0.0109 |
| −0.230 | 6.53×10¹⁶ | 0.0857 | 0.0000 | 0.0245 | 0.0017 | 0.0000 | 0.0237 |
| −0.210 | 1.42×10¹⁷ | 0.1858 | 0.0000 | 0.0532 | 0.0038 | 0.0000 | 0.0513 |
| −0.190 | 3.07×10¹⁷ | 0.4027 | 0.0000 | 0.1153 | 0.0082 | 0.0000 | 0.1112 |
| −0.170 | 6.65×10¹⁷ | 0.8726 | 0.0000 | 0.2498 | 0.0177 | 0.0000 | 0.2410 |
| −0.150 | 1.44×10¹⁸ | 1.8896 | 0.0000 | 0.5409 | 0.0384 | 0.0000 | 0.5220 |
| −0.130 | 3.12×10¹⁸ | 4.0879 | 0.0000 | 1.1701 | 0.0832 | 0.0000 | 1.1293 |
| −0.110 | 6.74×10¹⁸ | 8.8230 | 0.0000 | 2.5250 | 0.1798 | 0.0000 | 2.4376 |
| −0.090 | 1.45×10¹⁹ | 18.9487 | 0.0000 | 5.4210 | 0.3872 | 0.0000 | 5.2365 |
| −0.070 | 3.10×10¹⁹ | 40.2732 | 0.0000 | 11.5130 | 0.8278 | 0.0000 | 11.1353 |
| −0.050 | 6.52×10¹⁹ | 83.7868 | 0.0000 | 23.9152 | 1.7442 | 0.0000 | 23.1915 |

Between those rows, the 1.0×10¹⁷ electrons per cm³ of a net doping of 10¹⁷ have this σ/τ, in the same unit:

```
    0.131255     0.000000     0.037575
    0.000000     0.002668     0.000000
    0.037575     0.000000     0.036256
```

Dividing by ne²/mₑ = 0.2818, also in that unit, gives 1/m in 1/mₑ:

```
    0.46578     0.00000     0.13334
    0.00000     0.00947     0.00000
    0.13334     0.00000     0.12866
```

Its principal masses are 2.0 along [1 2 2], 12 along [1 0 0] and over 30 along [0 −1 1]. The conductivity mass of grains side by side is their harmonic mean, 4.97 mₑ. The Fermi level lies 0.219 eV from the edge, inside the gap, where one parabolic band of free electrons would hold 5.26×10¹⁵ per cm³. The density-of-states mass is therefore (1.00×10¹⁷/5.26×10¹⁵)^(2/3) = 7.13 mₑ.

With four different tenths of the k-points left out of the fit, though never the two at the edges, the conductivity mass is 4.998, 4.968, 4.970 and 4.966. Its largest change, 0.030 mₑ, is taken as the error from the sampling. BoltzTraP2's four fits and sums, for both carriers, took 8 s on 4 CPUs (AMD EPYC).

Hotter carriers reach further from the edge, where a band is no longer a parabola and other valleys begin:

| Carriers | T (K) | Lightest | Middle | Heaviest | Conductivity mass | Density-of-states mass |
| --- | --- | --- | --- | --- | --- | --- |
| holes | 300 | over 30 | over 30 | over 30 | over 30 | 16.4 |
| holes | 600 | over 30 | over 30 | over 30 | over 30 | 10.5 |
| holes | 900 | over 30 | over 30 | over 30 | over 30 | 8.11 |
| electrons | 300 | 1.95 | 12.2 | over 30 | 4.97 | 7.13 |
| electrons | 600 | 3.20 | 18.8 | over 30 | 8.03 | 5.80 |
| electrons | 900 | 4.54 | 26.0 | over 30 | 11.3 | 4.79 |

### The undoped crystal

A band holds carriers as N = 2(m kT/2πħ²)^(3/2) levels at its edge would, with m the density-of-states mass above. Heat then excites nᵢ = √(N_c N_v) exp(−E_g/2kT) of each kind. The gap is 3.277 + 1.755 = 5.032 eV, with the correction from the dielectric-dependent hybrid of r²SCAN, and is kept at its value for atoms at rest. Hybrids differ in how much exact exchange they mix in, and so in the gap. In the calculation of this polymorph's optics, HSE06 widens it by 4.287 − 3.272 = 1.015 eV. That would multiply nᵢ at 300 K by exp((1.755 − 1.015) eV/2kT), which is about 1.6×10⁶, and shows how uncertain nᵢ is.

| T (K) | N_c (per cm³) | N_v (per cm³) | E_g/2kT | nᵢ (per cm³) | Fermi level above the valence top (eV) |
| --- | --- | --- | --- | --- | --- |
| 300 | 4.77×10²⁰ | 1.67×10²¹ | 97.32 | 4.83×10⁻²² | 2.532 |
| 600 | 9.92×10²⁰ | 2.42×10²¹ | 48.66 | 1.14 | 2.539 |
| 900 | 1.37×10²¹ | 3.01×10²¹ | 32.44 | 1.65×10⁷ | 2.547 |

### Limits

A mass's error bar is its largest change when a tenth of the k-points is left out of the fit. That covers the sampling alone, and not the functional or the model. Spin–orbit coupling is left out of F1-1, though heavy elements make up much of a band edge in the run that relaxed the cell, so that side's mass is uncertain. No Boltzmann mobility is given for holes. The holes' conductivity mass is over 3 electron masses, so they would go only about an atomic spacing between collisions, and band transport doesn't describe them. No Boltzmann mobility is given for electrons. The electrons' conductivity mass is over 3 electron masses, so they would go only about an atomic spacing between collisions, and band transport doesn't describe them. Whether the crystal can be doped is a question for its defects.

## Thermoelectric transport in K2NaCa6Ta6Tl2CuO24 (F1)

The bands are VASP's, in r²SCAN, with a Hubbard U where the polymorph has one.

The values are those of one ordering, F1-1, which stands for 80% of the polymorph at 300 K. The other orderings are left out, and so is the scattering by disorder. The bands, and any rates of scattering, are those of the calculation of the carriers.

### From the bands alone

The Seebeck coefficient S is the mean entropy that a carrier takes with it, over its charge. It depends on how the time between collisions changes with energy, and not on its size, so with few carriers, all of one kind, the bands nearly settle it. Rigid bands are filled to each doping. Two simple models show how much it hangs on the scattering: one time for all carriers, and a rate in proportion to the density of states, as sound waves give. σ/τ is the conductivity for each second of that one time. A mean S is tr(σS)/tr σ, in which each direction counts by its conductivity, so off-diagonal terms can put it outside the three entries shown. The second model's rate can turn the sign of S, which is that model's doing and no prediction. Where heat excites about as many carriers as the doping gives, electrons and holes cancel in S, which then hangs on the gap and on the ratio of their times.

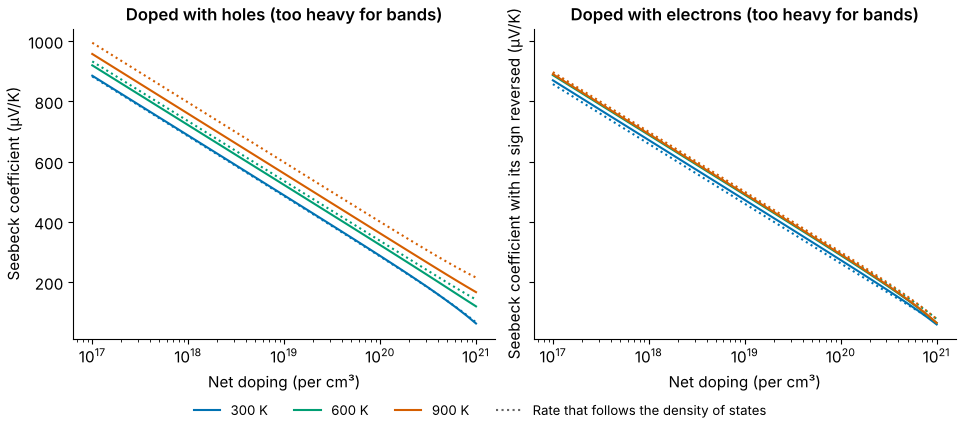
The Seebeck coefficient of K2NaCa6Ta6Tl2CuO24 (F1) from its bands alone, for grains side by side. Solid lines give every carrier the same time between collisions, and dotted ones a rate of scattering in proportion to the density of states. Where the carriers are too heavy for bands, the values are only formal.

With holes, which are too heavy for band transport, so that these are formal values, BoltzTraP2's sums give the following, with S in μV/K:

| T (K) | Net doping per cm³ | Fermi level into the band (eV) | S xx | S yy | S zz | Mean S | Mean S in the second model | σ/τ (S/(m s)) |
| --- | --- | --- | --- | --- | --- | --- | --- | --- |
| 300 | 10¹⁷ | −0.251 | +885 | +884 | +907 | +885 | +883 | 2.42×10¹³ |
| 300 | 3×10¹⁷ | −0.223 | +791 | +789 | +812 | +791 | +788 | 7.26×10¹³ |
| 300 | 10¹⁸ | −0.192 | +687 | +685 | +709 | +687 | +684 | 2.42×10¹⁴ |
| 300 | 3×10¹⁸ | −0.163 | +592 | +590 | +614 | +592 | +590 | 7.25×10¹⁴ |
| 300 | 10¹⁹ | −0.132 | +488 | +487 | +510 | +488 | +486 | 2.41×10¹⁵ |
| 300 | 3×10¹⁹ | −0.104 | +393 | +391 | +415 | +393 | +391 | 7.17×10¹⁵ |
| 300 | 10²⁰ | −0.072 | +288 | +286 | +309 | +288 | +286 | 2.33×10¹⁶ |
| 300 | 3×10²⁰ | −0.042 | +188 | +186 | +208 | +188 | +187 | 6.44×10¹⁶ |
| 300 | 10²¹ | −0.002 | +64 | +62 | +79 | +63 | +67 | 1.55×10¹⁷ |
| 600 | 10¹⁷ | −0.522 | +922 | +919 | +924 | +920 | +933 | 1.20×10¹³ |
| 600 | 3×10¹⁷ | −0.465 | +827 | +824 | +830 | +825 | +838 | 3.60×10¹³ |
| 600 | 10¹⁸ | −0.403 | +723 | +720 | +726 | +721 | +734 | 1.20×10¹⁴ |
| 600 | 3×10¹⁸ | −0.346 | +629 | +626 | +631 | +627 | +640 | 3.60×10¹⁴ |
| 600 | 10¹⁹ | −0.284 | +525 | +522 | +527 | +523 | +536 | 1.20×10¹⁵ |
| 600 | 3×10¹⁹ | −0.227 | +430 | +427 | +432 | +428 | +441 | 3.57×10¹⁵ |
| 600 | 10²⁰ | −0.163 | +326 | +322 | +328 | +324 | +337 | 1.17×10¹⁶ |
| 600 | 3×10²⁰ | −0.103 | +230 | +226 | +230 | +227 | +243 | 3.30×10¹⁶ |
| 600 | 10²¹ | −0.029 | +123 | +119 | +119 | +120 | +143 | 8.82×10¹⁶ |
| 900 | 10¹⁷ | −0.800 | +960 | +954 | +982 | +958 | +995 | 8.49×10¹² |
| 900 | 3×10¹⁷ | −0.715 | +866 | +859 | +887 | +863 | +900 | 2.55×10¹³ |
| 900 | 10¹⁸ | −0.621 | +762 | +756 | +783 | +759 | +796 | 8.49×10¹³ |
| 900 | 3×10¹⁸ | −0.536 | +667 | +661 | +689 | +664 | +702 | 2.54×10¹⁴ |
| 900 | 10¹⁹ | −0.442 | +564 | +557 | +585 | +561 | +598 | 8.47×10¹⁴ |
| 900 | 3×10¹⁹ | −0.357 | +469 | +463 | +491 | +466 | +504 | 2.53×10¹⁵ |
| 900 | 10²⁰ | −0.262 | +365 | +359 | +387 | +362 | +401 | 8.32×10¹⁵ |
| 900 | 3×10²⁰ | −0.173 | +271 | +264 | +295 | +268 | +309 | 2.40×10¹⁶ |
| 900 | 10²¹ | −0.066 | +171 | +163 | +201 | +167 | +216 | 6.96×10¹⁶ |

With four different tenths of the k-points left out of the fit, the mean S at 300 K and 10¹⁹ holes per cm³ is +488.4, +488.2, +488.2 and +488.3.

With electrons, which are too heavy for band transport, so that these are formal values, BoltzTraP2's sums give the following, with S in μV/K:

| T (K) | Net doping per cm³ | Fermi level into the band (eV) | S xx | S yy | S zz | Mean S | Mean S in the second model | σ/τ (S/(m s)) |
| --- | --- | --- | --- | --- | --- | --- | --- | --- |
| 300 | 10¹⁷ | −0.219 | −870 | −921 | −875 | −870 | −857 | 5.67×10¹⁴ |
| 300 | 3×10¹⁷ | −0.191 | −775 | −826 | −781 | −775 | −763 | 1.70×10¹⁵ |
| 300 | 10¹⁸ | −0.159 | −672 | −722 | −677 | −672 | −659 | 5.67×10¹⁵ |
| 300 | 3×10¹⁸ | −0.131 | −577 | −628 | −582 | −577 | −564 | 1.70×10¹⁶ |
| 300 | 10¹⁹ | −0.100 | −473 | −524 | −478 | −473 | −461 | 5.66×10¹⁶ |
| 300 | 3×10¹⁹ | −0.071 | −378 | −429 | −383 | −378 | −366 | 1.69×10¹⁷ |
| 300 | 10²⁰ | −0.038 | −273 | −325 | −279 | −274 | −263 | 5.50×10¹⁷ |
| 300 | 3×10²⁰ | −0.005 | −176 | −229 | −181 | −176 | −169 | 1.55×10¹⁸ |
| 300 | 10²¹ | +0.044 | −58 | −109 | −65 | −60 | −67 | 3.94×10¹⁸ |
| 600 | 10¹⁷ | −0.476 | −886 | −922 | −891 | −887 | −891 | 3.51×10¹⁴ |
| 600 | 3×10¹⁷ | −0.419 | −791 | −827 | −796 | −793 | −796 | 1.05×10¹⁵ |
| 600 | 10¹⁸ | −0.357 | −687 | −724 | −693 | −689 | −693 | 3.51×10¹⁵ |
| 600 | 3×10¹⁸ | −0.300 | −592 | −629 | −598 | −594 | −598 | 1.05×10¹⁶ |
| 600 | 10¹⁹ | −0.237 | −488 | −525 | −494 | −490 | −494 | 3.50×10¹⁶ |
| 600 | 3×10¹⁹ | −0.180 | −393 | −430 | −399 | −395 | −399 | 1.04×10¹⁷ |
| 600 | 10²⁰ | −0.116 | −288 | −324 | −294 | −290 | −294 | 3.41×10¹⁷ |
| 600 | 3×10²⁰ | −0.054 | −188 | −225 | −194 | −190 | −196 | 9.58×10¹⁷ |
| 600 | 10²¹ | +0.029 | −62 | −99 | −69 | −65 | −78 | 2.44×10¹⁸ |
| 900 | 10¹⁷ | −0.738 | −888 | −916 | −894 | −890 | −897 | 2.50×10¹⁴ |
| 900 | 3×10¹⁷ | −0.653 | −794 | −822 | −799 | −796 | −803 | 7.49×10¹⁴ |
| 900 | 10¹⁸ | −0.560 | −690 | −718 | −695 | −692 | −699 | 2.49×10¹⁵ |
| 900 | 3×10¹⁸ | −0.475 | −595 | −623 | −601 | −597 | −604 | 7.48×10¹⁵ |
| 900 | 10¹⁹ | −0.381 | −491 | −519 | −497 | −493 | −500 | 2.49×10¹⁶ |
| 900 | 3×10¹⁹ | −0.295 | −396 | −424 | −402 | −398 | −405 | 7.42×10¹⁶ |
| 900 | 10²⁰ | −0.200 | −291 | −319 | −296 | −292 | −300 | 2.42×10¹⁷ |
| 900 | 3×10²⁰ | −0.108 | −190 | −219 | −196 | −192 | −201 | 6.80×10¹⁷ |
| 900 | 10²¹ | +0.013 | −62 | −92 | −70 | −65 | −78 | 1.73×10¹⁸ |

With four different tenths of the k-points left out of the fit, the mean S at 300 K and 10¹⁹ electrons per cm³ is −472.6, −473.0, −473.1 and −473.2.

### Limits

The error bar on a Seebeck coefficient from the bands alone is its largest change when a tenth of the k-points is left out of the fit. That covers the sampling alone, and not the functional or the model. Spin–orbit coupling is left out of F1-1, though heavy elements make up much of a band edge in the run that relaxed the cell, so that side's mass is uncertain. No power factor is given for holes. The holes' conductivity mass is over 3 electron masses, so they would go only about an atomic spacing between collisions, and band transport doesn't describe them. No power factor is given for electrons. The electrons' conductivity mass is over 3 electron masses, so they would go only about an atomic spacing between collisions, and band transport doesn't describe them. The holes are so heavy that they may hop, and the Seebeck coefficient of a band then doesn't apply. The electrons are so heavy that they may hop, and the Seebeck coefficient of a band then doesn't apply. The bands are taken as rigid, and as they are at 0 K. Whether the crystal can be doped so far, or survives these temperatures, isn't decided here.
